# Simulated properties of NaCr3Cl8O, polymorph F1 (part 2 of 2)

The nominal charges in NaCr3Cl8O are Na +1, Cr +3, Cl -1 and O -2. A structure search gave the polymorphs and their orderings their names. “The learned potential” is the interatomic potential of that search. PET-MAD and PET-OMat are open learned potentials, and are named wherever they're used. These logs supplement a report on the compound, whose other calculations supply the inputs that aren't derived here.

S1, one ordering of polymorph F1, as relaxed in r²SCAN+rVV10 with no U, in fractional coordinates:
P-1; a 5.989, b 6.013, c 15.310, α 101.3, β 91.8, γ 95.7
Na 2i 0.393 0.858 0.835
Cr 2i 0.021 0.458 0.387
Cr 2i 0.960 0.100 0.733
Cr 2i 0.980 0.215 0.936
Cl 2i 0.243 0.115 0.039
Cl 2i 0.206 0.896 0.638
Cl 2i 0.756 0.200 0.608
Cl 2i 0.193 0.440 0.726
Cl 2i 0.739 0.743 0.714
Cl 2i 0.779 0.623 0.491
Cl 2i 0.703 0.279 0.832
Cl 2i 0.208 0.562 0.944
O 2i 0.891 0.933 0.164
Na has 6 Cl/O at 2.21–2.99 Å; Cr has 6 Cl/O at 1.84–2.45 Å.
By those neighbours, no two Na share an anion; the Cr polyhedra share edges with one another and form sheets. All the bonds between cations and anions together form a three-dimensional network.

A calculation below may use another cell or other axes, or relax the structure again.

## Native point defects in polymorph F1 of NaCr₃Cl₈O

### The set-up

The host is state S1, which belongs to polymorph F1. Its space group is P-1, with 26 atoms in its smallest cell.

Each defect is put in a supercell of 104 atoms, whose edges are 12.03, 12.85 and 15.31 Å and whose angles are 96.9°, 78.7° and 112.0°. A defect lies 12.03 Å from its nearest image. The supercell's vectors are the rows (0, −2, 0), (2, 1, 0) and (0, 0, 1) in the small cell's. The cell is held at the perfect crystal's size and shape, as suits a dilute defect, and all the atoms move, with no symmetry imposed.

The energies are from VASP in r²SCAN+rVV10, with plane waves to 420 eV and lighter PAW datasets than the crystal's own relaxation had, as is usual for supercells. The supercell has one k-point, (0.230, −0.272, −0.375), chosen so that the waves of the shortest lattice vectors are small there, which is meant to average a defect level's dispersion. A second point, (0.188, −0.355, −0.208), is used to measure the error of that choice. VASP's output for the small cell, with these settings, ended as follows.

```
       N       E                     dE             d eps       ncg     rms          rms(c)
...
DAV:  11    -0.235971724986E+03   -0.20276E+00   -0.37258E-01 18430   0.395E+00    0.163E+00
DAV:  12    -0.235983222476E+03   -0.11497E-01   -0.53242E-02 18230   0.936E-01    0.109E+00
DAV:  13    -0.235988406960E+03   -0.51845E-02   -0.11384E-02 20600   0.544E-01    0.402E-01
DAV:  14    -0.235988938628E+03   -0.53167E-03   -0.23194E-03 18980   0.211E-01    0.212E-01
DAV:  15    -0.235989384699E+03   -0.44607E-03   -0.64080E-04 20180   0.117E-01    0.129E-01
DAV:  16    -0.235989461001E+03   -0.76302E-04   -0.20068E-04 18450   0.618E-02    0.766E-02
DAV:  17    -0.235989488494E+03   -0.27493E-04   -0.34511E-05 10605   0.345E-02    0.465E-02
DAV:  18    -0.235989481897E+03    0.65967E-05   -0.69229E-05 14590   0.455E-02
   1 F= -.23598948E+03 E0= -.23598948E+03  d E =-.295123E-28  mag=    18.0000

  free  energy   TOTEN  =      -235.98948190 eV
  energy  without entropy=     -235.98948190  energy(sigma->0) =     -235.98948190
```

The perfect supercell's runs took 19 min of wall time on 60 CPU cores. VASP's last iterations for it, and its energy in eV, were these.

```
       N       E                     dE             d eps       ncg     rms          rms(c)
...
DAV:   9    -0.944013016949E+03    0.53448E-02   -0.14678E-02  3180   0.404E-01    0.291E-01
DAV:  10    -0.944011581701E+03    0.14352E-02   -0.75084E-03  2790   0.184E-01    0.220E-01
DAV:  11    -0.944010720739E+03    0.86096E-03   -0.18892E-03  2610   0.126E-01    0.149E-01
DAV:  12    -0.944008770947E+03    0.19498E-02   -0.34191E-03  2385   0.267E-01    0.135E-01
DAV:  13    -0.944008841387E+03   -0.70440E-04   -0.37361E-03  2715   0.136E-01    0.934E-02
DAV:  14    -0.944008828032E+03    0.13355E-04   -0.36041E-04  1305   0.685E-02
   1 F= -.94400883E+03 E0= -.94400883E+03  d E =-.100846E-31  mag=    72.0000

  free  energy   TOTEN  =      -944.00882803 eV
  energy  without entropy=     -944.00882803  energy(sigma->0) =     -944.00882803
```

With the second sampling of k, which measures the error of the first, it gave this.

```
   1 F= -.94400677E+03 E0= -.94400677E+03  d E =-.145151E-63  mag=    71.9998
```

Its levels round the gap, in eV, were these.

```
 spin component 1
 k-point     1 :       0.2300   -0.2720   -0.3750
  band No.  band energies     occupation
    475       2.4629      1.00000
    476       2.4635      1.00000
    477       2.4896      1.00000
    478       2.5231      1.00000
    479       2.5308      1.00000
    480       2.5590      1.00000
    481       4.3705      0.00000
    482       4.4162      0.00000
    483       4.4237      0.00000
    484       4.4468      0.00000
    485       4.4589      0.00000
    486       4.4654      0.00000
 spin component 2
 k-point     1 :       0.2300   -0.2720   -0.3750
  band No.  band energies     occupation
    403       1.3037      1.00000
    404       1.3113      1.00000
    405       1.3236      1.00000
    406       1.3371      1.00000
    407       1.3435      1.00000
    408       1.3555      1.00000
    409       5.4912      0.00000
    410       5.4930      0.00000
    411       5.5219      0.00000
    412       5.5497      0.00000
    413       5.5565      0.00000
    414       5.5568      0.00000
```

It printed this electrostatic potential at each atom, as an electron's energy in eV. Its atoms are O 1 to 8, Na 9 to 16, Cl 17 to 80 and Cr 81 to 104.

```
       1 -74.6918       2 -74.6908       3 -74.6912       4 -74.6907       5 -74.6909
       6 -74.6902       7 -74.6912       8 -74.6914       9 -50.0244      10 -50.0241
      11 -50.0239      12 -50.0250      13 -50.0244      14 -50.0241      15 -50.0238
      16 -50.0246      17 -95.8307      18 -95.7417      19 -95.4399      20 -95.9178
      21 -95.9127      22 -95.8153      23 -95.8149      24 -95.8367      25 -95.5789
      26 -95.8308      27 -95.7417      28 -95.4397      29 -95.5793      30 -95.8364
      31 -95.9126      32 -95.9188      33 -95.8300      34 -95.7409      35 -95.4404
      36 -95.9176      37 -95.9124      38 -95.8150      39 -95.8148      40 -95.8367
      41 -95.5786      42 -95.8306      43 -95.7425      44 -95.4398      45 -95.5792
      46 -95.8368      47 -95.9130      48 -95.9185      49 -95.8299      50 -95.7417
      51 -95.4398      52 -95.9185      53 -95.9120      54 -95.8151      55 -95.8148
      56 -95.8365      57 -95.5783      58 -95.8303      59 -95.7419      60 -95.4397
      61 -95.5782      62 -95.8369      63 -95.9130      64 -95.9187      65 -95.8313
      66 -95.7415      67 -95.4403      68 -95.9186      69 -95.9126      70 -95.8152
      71 -95.8148      72 -95.8369      73 -95.5789      74 -95.8307      75 -95.7418
      76 -95.4397      77 -95.5791      78 -95.8371      79 -95.9134      80 -95.9185
      81-159.2221      82-158.6885      83-159.2219      84-158.6994      85-158.6890
      86-158.7000      87-159.2217      88-158.6895      89-159.2221      90-158.7003
      91-158.6888      92-158.6996      93-159.2219      94-158.6887      95-159.2215
      96-158.6997      97-158.6898      98-158.7006      99-159.2223     100-158.6888
     101-159.2219     102-158.6997     103-158.6891     104-158.6999
```

With these settings the largest force in the small cell was 0.258 eV/Å, so its atoms were relaxed again, which left 0.015 eV/Å on a 4×4×2 mesh. All the work on the small cell took 29 min of wall time on 60 CPU cores. The perfect supercell's energy is −944.0088 eV, or −9.0770 eV per atom, against −235.9895/26 = −9.0765 from the small cell on that mesh. Defects are compared with the perfect supercell, and the second sampling shows how much of that difference cancels. The ions' moments start parallel. A Hubbard term is added, with U − J = 2.2 eV on the d shell of Cr (fitted so that the shell has HSE06's moment), in the crystal and in every phase that holds that element.

A defect's formation energy is

E_f = E_defect − E_perfect + E_corr − Σ n_i μ_i + q (E_v + E_F),

where n_i atoms of element i are added from a reservoir at the chemical potential μ_i, q is the defect's charge, E_v is the top of the valence band, E_F is the Fermi level above it, and E_corr removes what the charge owes to the cell's finite size. The sections that follow find each term.

### The band edges and the screening

These are the small cell's levels, in eV, at the k-points that hold the valence band's top and the conduction band's bottom.

```
 spin component 1
 k-point     1 :       0.0000    0.0000    0.5000
  band No.  band energies     occupation
    117       1.6764      1.00000
    118       1.6836      1.00000
    119       2.4747      1.00000
    120       2.5745      1.00000
    121       4.4059      0.00000
    122       4.4607      0.00000
    123       4.5176      0.00000

 spin component 1
 k-point     2 :       0.5000    0.5000    0.5000
  band No.  band energies     occupation
    118       1.7646      1.00000
    119       2.4574      1.00000
    120       2.5102      1.00000
    121       4.3616      0.00000
    122       4.4687      0.00000
    123       4.4794      0.00000
    124       4.4884      0.00000
```

In the small cell the valence band's top is at 2.575 eV and the conduction band's bottom at 4.362 eV, from the cell's mean electrostatic potential. That is a gap of 1.79 eV with the Hubbard term, against 1.26 eV with the fuller PAW datasets and cutoff of the crystal's own relaxation and no such term.

The edges aren't shifted to a hybrid functional's here, so E_v = 2.575 eV and the gap of 1.79 eV are those of r²SCAN+rVV10+U. The calculation of the optical properties, which has its error bar, gave this polymorph an HSE06 gap of 2.86 eV, 1.07 eV wider than the one used here. So a level's distance from an edge may be off by about that much, and the free carriers are probably overcounted.

A charged defect is screened by both the electrons and the relaxed ions, so its correction needs the static permittivity.

The tensor is the one that DFT gave for this polymorph's dielectric response, and its principal values are 4.2, 6.5 and 7.0.

| Static permittivity | x | y | z |
|---|---|---|---|
| x | 4.28 | 0.34 | −0.19 |
| y | 0.34 | 6.41 | −0.03 |
| z | −0.19 | −0.03 | 6.96 |

### The chemical potentials

The potentials must add up to the crystal's energy, and mustn't be so high that another phase would grow instead. From the competing phases that the structure search had relaxed in its learned potential, those that bound this region were picked, with the pure elements, and calculated with the supercells' settings. Each takes the form that that potential puts lowest at 0 K, or a nearly equal one, so molecular elements are solids or lone molecules with no thermal energy. A U suits ions and not metals, so the pure metals that have one, and their alloys, may be far too high, the more so if they ran without moments. That shifts their Δμ and every value against the pure elements, but cancels under any condition that those phases don't bound. A phase whose cell had already been relaxed in DFT, for the crystal's stability, keeps that cell, and only its atoms move.

VASP's last line for each phase is this, with the cell that it's for.

```
Cl4             1 F= -.23804712E+02 E0= -.23804712E+02  d E =-.734658E-20
Cr1Cl2          1 F= -.29647730E+02 E0= -.29647730E+02  d E =-.134251E-44  mag=     4.0000
Cl6Cr2          1 F= -.74300712E+02 E0= -.74300712E+02  d E =-.987555E-53  mag=     6.0000
Cr2O4           1 F= -.62899578E+02 E0= -.62898349E+02  d E =-.245914E-02  mag=     4.0001
O6Cr4           1 F= -.11383127E+03 E0= -.11383127E+03  d E =-.192150E-61  mag=    12.0000
Na1Cl1          1 F= -.13320857E+02 E0= -.13320857E+02  d E =-.386893E-21
Cr1             1 F= -.12113198E+02 E0= -.12112510E+02  d E =-.137441E-02
Na8             1 F= -.26238242E+02 E0= -.26223713E+02  d E =-.290588E-01
O2              1 F= -.11352063E+02 E0= -.11352063E+02  d E =-.307837E-23  mag=     2.0000
```

A phase's energy is its E0 over its atoms, and its formation energy is that less the pure elements' in the same proportions. For the crystal that is −9.0765 − (0.0769 × (−3.2780) + 0.2308 × (−12.1125) + 0.6154 × (−5.9512) + 0.0769 × (−5.6760)) = −1.930 eV per atom.

| Phase | Space group | Energy (eV/atom) | Formation energy (eV/atom) | In the learned potential | Source | Wall time |
|---|---|---|---|---|---|---|
| Cl | Cmce | −5.9512 | 0.000 | 0.000 | DFT | 2 min on 16 CPU cores, with the cell's relaxation |
| CrCl₂ | C2/m | −9.8826 | −1.878 | −1.268 | DFT | 6 min on 16 CPU cores, with the cell's relaxation |
| CrCl₃ | R-3 | −9.2876 | −1.796 | −1.297 | DFT | 4 min on 16 CPU cores, with the cell held |
| CrO₂ | P4_2/mnm | −10.4831 | −2.662 | −1.962 | DFT | 15 min on 16 CPU cores, with the cell's relaxation |
| Cr₂O₃ | R-3c | −11.3831 | −3.133 | −2.282 | DFT | 7 min on 16 CPU cores, with the cell held |
| NaCl | Fm-3m | −6.6604 | −2.046 | −2.053 | DFT | 51 s on 16 CPU cores, with the cell held |
| Cr | Im-3m | −12.1125 | 0.000 | 0.000 | DFT | 5 min on 16 CPU cores, with the cell's relaxation |
| Na | I-43d | −3.2780 | 0.000 | 0.000 | DFT | 17 min on 16 CPU cores, with the cell's relaxation |
| O | a lone molecule | −5.6760 | 0.000 | 0.000 | DFT | 9 min on 16 CPU cores, with the cell held |
| NaCr₃Cl₈O | P-1 | −9.0765 | −1.930 |  | DFT |  |

With these settings the crystal lies 76 meV per atom above a mixture of CrCl₃, Cr₂O₃ and NaCl, so no chemical potentials make it stable. A choice has to be made, and the one made here is to raise every other phase by those 76 meV per atom. The crystal then just touches that mixture, and the potentials can move only as far as the mixture's own can. This describes a metastable crystal that is kept from splitting, and a potential can exceed its pure element's by that much.

Writing Δμ for a potential less the pure element's, the crystal requires 0.0769 Δμ(Na) + 0.2308 Δμ(Cr) + 0.6154 Δμ(Cl) + 0.0769 Δμ(O) = −1.930 eV. The region's corners are these, in eV.

| Δμ(Na) | Δμ(Cr) | Δμ(Cl) | Δμ(O) | Phases that it touches |
|---|---|---|---|---|
| −4.02 | −7.11 | 0.08 | −0.36 | Cl, CrCl₃, Cr₂O₃, NaCl |
| −2.46 | −2.45 | −1.48 | −3.46 | CrCl₂, CrCl₃, Cr₂O₃, NaCl |

Two conditions are followed in full, each the mean of the corners at one extreme. O-rich, where the crystal touches Cl, CrCl₃, Cr₂O₃ and NaCl, has Δμ = −4.02 eV for Na, −7.11 eV for Cr, 0.08 eV for Cl and −0.36 eV for O. O-poor, where the crystal touches CrCl₂, CrCl₃, Cr₂O₃ and NaCl, has Δμ = −2.46 eV for Na, −2.45 eV for Cr, −1.48 eV for Cl and −3.46 eV for O.

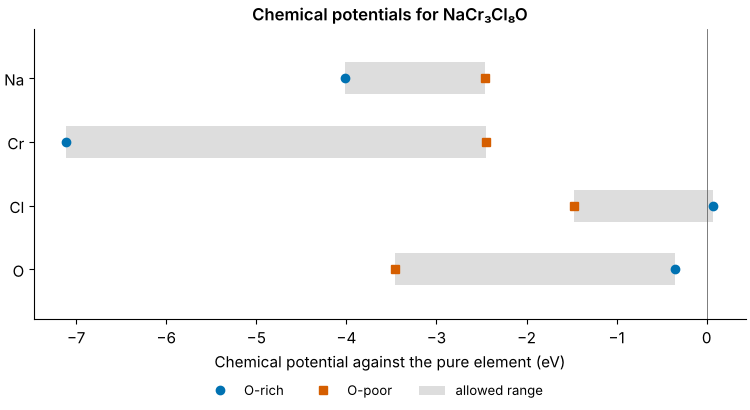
The range over which each element's chemical potential can vary, and its values under the two conditions that are used. The ranges aren't independent, since the potentials must add up to the crystal's own energy.

### Choosing each defect's site

The small cell has 13 distinct sites, and the widest corners of the atoms' Voronoi cells give 8 distinct voids. Its vectors are (5.989, −0.015, −0.009), (−0.587, 5.985, −0.001) and (−0.454, −3.051, 14.996) Å.

| Site | Fractional coordinates | In the small cell | Nearest atom (Å) |
|---|---|---|---|
| Na1 | 0.393 0.858 0.835 | 2 |  |
| Cr1 | 0.021 0.458 0.387 | 2 |  |
| Cr2 | 0.960 0.100 0.733 | 2 |  |
| Cr3 | 0.980 0.215 0.936 | 2 |  |
| Cl1 | 0.243 0.115 0.039 | 2 |  |
| Cl2 | 0.206 0.896 0.638 | 2 |  |
| Cl3 | 0.756 0.200 0.608 | 2 |  |
| Cl4 | 0.193 0.440 0.726 | 2 |  |
| Cl5 | 0.739 0.743 0.714 | 2 |  |
| Cl6 | 0.779 0.623 0.491 | 2 |  |
| Cl7 | 0.703 0.279 0.832 | 2 |  |
| Cl8 | 0.208 0.562 0.944 | 2 |  |
| O1 | 0.891 0.933 0.164 | 2 |  |
| void 1 | 0.981 0.000 0.491 | 2 | 2.46 |
| void 2 | 0.493 0.884 0.527 | 2 | 2.44 |
| void 3 | 0.925 0.643 0.841 | 2 | 2.42 |
| void 4 | 0.407 0.051 0.526 | 2 | 2.4 |
| void 5 | 0.486 0.661 0.589 | 2 | 2.34 |
| void 6 | 0.578 0.264 0.478 | 2 | 2.34 |
| void 7 | 0.481 0.317 0.956 | 2 | 2.34 |
| void 8 | 0.485 0.456 0.629 | 2 | 2.34 |

Every vacancy, interstitial and antisite was first relaxed, shaken and neutral, in the potential PET-MAD, with the far atoms held, and the lowest site of each kind went on to DFT. Cations and anions were put on one another's sites only where their electronegativities are close. Such a potential knows no charge states, so a charged defect may prefer another site. The table gives the energy that it returned for each, in eV, with a star where the relaxation hadn't ended. The perfect supercell's was −547.131.

| Defect | Sites | Chosen |
|---|---|---|
| Na vacancy | Na1 −542.841 | Na1 |
| Na interstitial | void 1 −550.608; void 2 −550.707; void 3 −550.607; void 4 −550.693; void 5 −550.286; void 6 −550.705; void 7 −550.467; void 8 −550.563 | void 2 |
| Na-on-Cr antisite | Cr1 −539.912; Cr2 −540.340; Cr3 −540.665 | Cr3 |
| Cr vacancy | Cr1 −535.349; Cr2 −535.541; Cr3 −535.986 | Cr3 |
| Cr interstitial | void 1 −556.639; void 2 −554.978; void 3 −555.644; void 4 −554.991; void 5 −555.249; void 6 −555.494; void 7 −555.298; void 8 −555.258 | void 1 |
| Cr-on-Na antisite | Na1 −552.116 | Na1 |
| Cl vacancy | Cl1 −542.306; Cl2 −542.414; Cl3 −542.732; Cl4 −542.756; Cl5 −542.693; Cl6 −542.631; Cl7 −542.811; Cl8 −542.683 | Cl7 |
| Cl interstitial | void 1 −547.908*; void 2 −547.100; void 3 −548.342*; void 4 −547.089; void 5 −547.151; void 6 −547.074; void 7 −548.128*; void 8 −547.746* | void 3 |
| Cl-on-O antisite | O1 −541.785 | O1 |
| O vacancy | O1 −536.997* | O1 |
| O interstitial | void 1 −553.037*; void 2 −550.874; void 3 −550.944; void 4 −549.025*; void 5 −550.965; void 6 −550.784; void 7 −551.000; void 8 −550.868 | void 1 |
| O-on-Cl antisite | Cl1 −551.995; Cl2 −551.839; Cl3 −551.548; Cl4 −551.747; Cl5 −551.641; Cl6 −552.112; Cl7 −551.642; Cl8 −551.768 | Cl6 |

Together these 58 relaxations took 2 min of wall time on 60 CPU cores.

As a check on that choice, the same relaxations were made in PET-OMat. The two potentials move the perfect crystal's atoms from DFT's places by 0.19 and 0.03 Å (root mean square). Where the second prefers another site, that one went to DFT too, and the lower energy counts.

| Defect | Sites |
|---|---|
| Na vacancy | Na1 −475.781 |
| Na interstitial | void 1 −483.834; void 2 −483.756; void 3 −483.766; void 4 −483.758; void 5 −483.443; void 6 −483.773; void 7 −483.356; void 8 −483.386 |
| Na-on-Cr antisite | Cr1 −472.422; Cr2 −472.260; Cr3 −472.283 |
| Cr vacancy | Cr1 −467.178; Cr2 −467.208; Cr3 −467.318 |
| Cr interstitial | void 1 −489.608; void 2 −489.274; void 3 −488.485; void 4 −489.274; void 5 −489.185; void 6 −489.278; void 7 −487.874; void 8 −489.184 |
| Cr-on-Na antisite | Na1 −485.292 |
| Cl vacancy | Cl1 −476.705; Cl2 −476.636; Cl3 −476.763; Cl4 −476.775; Cl5 −476.629; Cl6 −476.677; Cl7 −476.469; Cl8 −476.847 |
| Cl interstitial | void 1 −478.935; void 2 −479.714; void 3 −479.493; void 4 −479.708; void 5 −479.594*; void 6 −479.291; void 7 −480.796*; void 8 −479.711 |
| Cl-on-O antisite | O1 −480.348 |
| O vacancy | O1 −476.723 |
| O interstitial | void 1 −481.885; void 2 −482.096; void 3 −482.347; void 4 −482.095; void 5 −481.997; void 6 −482.092; void 7 −482.360; void 8 −481.983 |
| O-on-Cl antisite | Cl1 −483.264; Cl2 −483.218; Cl3 −482.960; Cl4 −483.523; Cl5 −483.482; Cl6 −483.220; Cl7 −483.053; Cl8 −483.265 |

Together these 58 relaxations took 2 min of wall time on 60 CPU cores.

### How a charged supercell is read

A charged supercell has a neutralising background, and its charge meets its own images. The correction is that of Kumagai and Oba: the energy of a point charge's lattice in the permittivity above is taken away, and so is q times the constant by which the potential at the far atoms differs from that point charge's. The scatter about that constant, to which strain, shifted layers and any carrier held far from the defect also add, goes into the error bar. One thing is added to their method. A host atom whose potential misses the far atoms' median by over 1.5 V, and five times their median miss, has usually changed its charge or its bonds. So it and its nearest neighbours aren't counted among the far atoms.

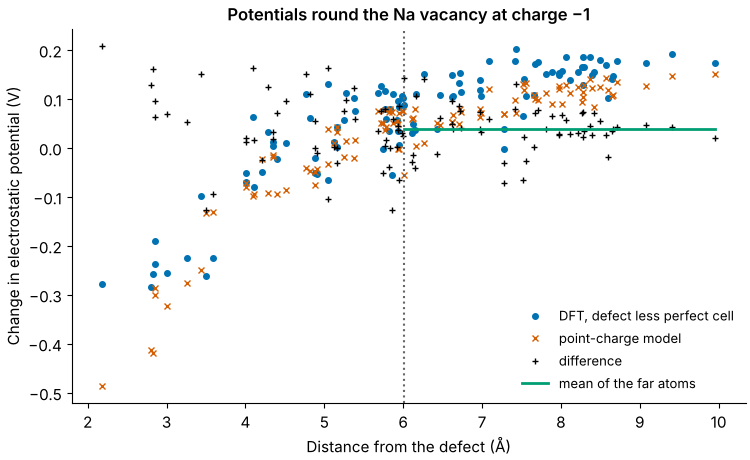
The change in potential at each atom round the Na vacancy at charge −1, against that of a screened point charge. Beyond the dotted line, at 6.01 Å, the difference averages 0.039 V and scatters by 0.044 V.

Each defect's orbitals are measured from the perfect supercell's highest filled level, 2.559 eV, after aligning the two cells' mean potentials. Those well inside its gap, which ends at 1.81 eV on this scale, are listed, with the last filled and first empty ones. That highest level isn't E_v, since the supercell's one k-point misses the true band edges. In the same functional those lie at 0.02 and 1.80 eV on this scale. Atoms are numbered as in each supercell.

An orbital spans 1/Σw² atoms, where w are its shares in the atoms' spheres. The perfect supercell's highest filled and lowest empty orbitals span 22.9 and 14.8. A carrier counts as gone to a band if its orbital spans over 40% as many atoms as that band's, and lies no more than 0.35 eV into the gap from it. If the orbital closely resembles the band's own, twice that depth is allowed. An orbital that spans at most 12 atoms, and is centred within 3.2 Å of the defect, always counts as the defect's own. So does one that is mostly on a single ion, or whose band's edge is itself a level of single ions.

### The defects, one by one

Each energy's error bar adds these in quadrature, in this order: its change with the second sampling of k, the charge times the scatter of the far atoms' potentials, and the energy that the optimiser still expected to gain, or that of the last three steps where a large force was left. The sum goes up to the next 0.01 eV, unless it's within 0.003 eV of the one below, and is never under 0.01 eV. In VASP's lines F is the free energy and E0 the energy without smearing, which is the one used, and the count of steps starts again whenever the program did. Each defect's first charges were guessed from its ions' nominal charges or valence electrons, and go up to three steps towards neutral or just past it. The cheaper defects at least got a further charge where the last was stable and wouldn't repel another carrier, or lost a carrier to a band, and some a second start where two charges had relaxed to different structures. A transition level's error bar is found in the same way, from the difference of its two states' changes with k and from their other parts, over the change of charge.

The nominal charges, +1 for Na, +3 for Cr, −1 for Cl and −2 for O, balance the formula and choose the charges and dopants that are tried. They needn't be the ions' real ones.

#### The Na vacancy, on site Na1

##### Charge 0

VASP printed this energy after each step of the relaxation, in eV, and then these last iterations.

```
   1 F= -.93642138E+03 E0= -.93641717E+03  d E =-.842040E-02  mag=    70.9998
   1 F= -.93658796E+03 E0= -.93658404E+03  d E =-.936588E+03  mag=    71.0000
   2 F= -.93661777E+03 E0= -.93661409E+03  d E =-.936618E+03  mag=    71.0000
   3 F= -.93662909E+03 E0= -.93662532E+03  d E =-.936629E+03  mag=    71.0000
   4 F= -.93663240E+03 E0= -.93662864E+03  d E =-.936632E+03  mag=    71.0000
   5 F= -.93663331E+03 E0= -.93662949E+03  d E =-.936633E+03  mag=    71.0000
   6 F= -.93663268E+03 E0= -.93662885E+03  d E =-.936633E+03  mag=    71.0000
   7 F= -.93663365E+03 E0= -.93662992E+03  d E =-.936634E+03  mag=    71.0000
   1 F= -.93663356E+03 E0= -.93662966E+03  d E =-.780967E-02  mag=    71.0000

       N       E                     dE             d eps       ncg     rms          rms(c)
...
DAV:  15    -0.936633555173E+03   -0.22410E-03   -0.20022E-03  1935   0.106E-01    0.513E-01
DAV:  16    -0.936633498293E+03    0.56879E-04   -0.55552E-03  2460   0.116E-01    0.351E-01
DAV:  17    -0.936634056415E+03   -0.55812E-03   -0.20531E-03  1950   0.120E-01    0.479E-01
DAV:  18    -0.936633757496E+03    0.29892E-03   -0.63635E-04  1575   0.747E-02    0.438E-01
DAV:  19    -0.936633521685E+03    0.23581E-03   -0.58141E-04  1440   0.739E-02    0.243E-01
DAV:  20    -0.936633560127E+03   -0.38442E-04   -0.11826E-03  1485   0.659E-02
   1 F= -.93663356E+03 E0= -.93662966E+03  d E =-.780967E-02  mag=    71.0000

  free  energy   TOTEN  =      -936.63356013 eV
  energy  without entropy=     -936.62575046  energy(sigma->0) =     -936.62965529
```

It started from PET-MAD's structure, with the bonds round one or two ions bent to hold the extra charge, slightly shaken. In 9 steps F fell by 0.21 eV, E0 ended at −936.6297 eV, and the largest force ended at 0.021 eV/Å. The cell's moment is 71.00 μB, against 72.00 without the defect. The relaxation and the second sampling of k took 34 min of wall time on 60 CPU cores.

Its atoms are O 1 to 8, Na 9 to 15, Cl 16 to 79 and Cr 80 to 103. These are the relaxed atoms nearest to the defect, and any others that moved far, with the moments that VASP found in their spheres.

| Atom | From the defect (Å) | Offset x, y, z (Å) | Moved (Å) | Moment (μB) |
|---|---|---|---|---|
| O2 | 2.20 | −1.79 1.28 0.04 | 0.04 | −0.22 |
| Cl35 | 2.81 | −0.91 −2.14 −1.57 | 0.05 | −0.03 |
| Cl40 | 2.83 | −1.00 −2.08 1.64 | 0.04 | −0.02 |
| Cl36 | 2.85 | 2.18 −0.32 −1.81 | 0.01 | −0.03 |
| Cl41 | 2.85 | 2.10 −0.23 1.92 | 0.02 | −0.04 |
| Cl23 | 3.02 | 1.63 2.54 −0.02 | 0.02 | −0.03 |
| Cl33 | 3.24 | −1.03 0.85 −2.96 | 0.01 | −0.03 |
| Cl16 | 3.41 | −1.12 0.92 3.08 | 0.01 | −0.03 |
| Cr99 | 3.51 | −2.64 1.76 −1.51 | 0.05 | 2.67 |
| Cr101 | 3.58 | −2.68 1.82 1.53 | 0.05 | 2.65 |
| Cr81 | 4.00 | 3.28 1.74 −1.51 | 0.04 | 2.71 |
| Cr83 | 4.01 | 3.24 1.81 1.53 | 0.04 | 2.70 |
| Cl39 | 4.09 | 2.21 −3.45 −0.02 | 0.01 | −0.03 |
| Cr94 | 4.12 | −2.17 −1.20 −3.29 | 0.03 | 2.76 |

VASP's levels round the last filled one were these, in eV.

```
 spin component 1
 k-point     1 :       0.2300   -0.2720   -0.3750
  band No.  band energies     occupation
    471       2.3550      1.00000
    472       2.3715      1.00000
    473       2.3795      1.00000
    474       2.4259      0.99998
    475       2.4537      0.98424
    476       2.4703      0.83432
    477       2.4969      0.18146
    478       4.2491      0.00000
    479       4.2993      0.00000
    480       4.3336      0.00000
    481       4.3389      0.00000
    482       4.3678      0.00000
 spin component 2
 k-point     1 :       0.2300   -0.2720   -0.3750
  band No.  band energies     occupation
    400       1.0826      1.00000
    401       1.1067      1.00000
    402       1.1334      1.00000
    403       1.1477      1.00000
    404       1.1704      1.00000
    405       1.1751      1.00000
    406       5.3986      0.00000
    407       5.4288      0.00000
    408       5.4539      0.00000
    409       5.4596      0.00000
    410       5.4853      0.00000
    411       5.5053      0.00000
```

The mean potential at the atoms differs from the perfect cell's so that +0.106 eV is added to each, and the perfect cell's highest filled level, 2.559 eV, is taken away. The shares are from VASP's projections on the atoms.

| Spin | Band | Level (eV) | Filling | Atoms spanned | Largest shares |
|---|---|---|---|---|---|
| up | 476 | 0.02 | 0.83 | 11.3 | O6 19%, O2 13%, Cr83 9% |
| up | 477 | 0.04 | 0.18 | 8.1 | O2 29%, Cr101 13%, Cr99 11% |
| down | 405 | −1.28 | 1.00 | 6.1 | O5 37%, O8 11%, Cl16 6% |
| down | 406 | 2.95 | 0.00 | 4.1 | Cr100 36%, Cr80 32%, Cr99 9% |

The orbital that holds the hole, or part of it, spans 11.3 atoms and lies near the valence band's edge, so the hole has gone to the band. From this start the defect doesn't localise that carrier, so this isn't counted as a charge state of its own. The carrier is taken as free, which leaves out any weaker binding.

##### Charge −1

VASP printed this energy after each step of the relaxation, in eV, and then these last iterations.

```
   1 F= -.93389972E+03 E0= -.93389972E+03  d E =-.663491E-29  mag=    72.0000
   1 F= -.93399567E+03 E0= -.93399567E+03  d E =-.933996E+03  mag=    72.0000
   2 F= -.93400648E+03 E0= -.93400648E+03  d E =-.934006E+03  mag=    72.0000
   3 F= -.93400862E+03 E0= -.93400862E+03  d E =-.934009E+03  mag=    72.0000
   4 F= -.93400969E+03 E0= -.93400969E+03  d E =-.934010E+03  mag=    72.0000
   1 F= -.93401011E+03 E0= -.93401011E+03  d E =-.111879E-31  mag=    72.0000
   1 F= -.93400923E+03 E0= -.93400923E+03  d E =-.635125E-32  mag=    72.0000
   1 F= -.93400031E+03 E0= -.93400031E+03  d E =-.102608E-30  mag=    72.0000
   1 F= -.93400825E+03 E0= -.93400825E+03  d E =-.304912E-27  mag=    72.0000
   1 F= -.93390038E+03 E0= -.93390038E+03  d E =-.254956E-24  mag=    72.0000
   1 F= -.93400685E+03 E0= -.93400685E+03  d E =-.132217E-33  mag=    72.0000
   1 F= -.93400859E+03 E0= -.93400859E+03  d E =-.104138E-27  mag=    72.0000
   1 F= -.93400950E+03 E0= -.93400950E+03  d E =-.832071E-30  mag=    72.0000

       N       E                     dE             d eps       ncg     rms          rms(c)
...
DAV:   9    -0.934026154244E+03    0.15254E-01   -0.90407E-02  3315   0.654E-01    0.761E-01
DAV:  10    -0.934021823350E+03    0.43309E-02   -0.24820E-02  2985   0.313E-01    0.606E-01
DAV:  11    -0.934012825779E+03    0.89976E-02   -0.14112E-02  2910   0.334E-01    0.447E-01
DAV:  12    -0.934009195047E+03    0.36307E-02   -0.20669E-02  3390   0.486E-01    0.424E-01
DAV:  13    -0.934009448251E+03   -0.25320E-03   -0.10590E-02  3045   0.208E-01    0.251E-01
DAV:  14    -0.934009502641E+03   -0.54391E-04   -0.13405E-03  2130   0.936E-02
   1 F= -.93400950E+03 E0= -.93400950E+03  d E =-.832071E-30  mag=    72.0000

  free  energy   TOTEN  =      -934.00950264 eV
  energy  without entropy=     -934.00950264  energy(sigma->0) =     -934.00950264
```

At this charge every ion could keep its nominal one. It started from the perfect crystal's positions, slightly shaken. In 13 steps F fell by 0.11 eV, E0 ended at −934.0095 eV, and the largest force ended at 0.052 eV/Å. The cell's moment is 72.00 μB, against 72.00 without the defect. The relaxation and the second sampling of k took 43 min of wall time on 60 CPU cores.

Its atoms are O 1 to 8, Na 9 to 15, Cl 16 to 79 and Cr 80 to 103. These are the relaxed atoms nearest to the defect, and any others that moved far, with the moments that VASP found in their spheres.

| Atom | From the defect (Å) | Offset x, y, z (Å) | Moved (Å) | Moment (μB) |
|---|---|---|---|---|
| O2 | 2.18 | −1.79 1.25 0.05 | 0.02 | 0.07 |
| Cl35 | 2.80 | −0.91 −2.13 −1.56 | 0.06 | −0.03 |
| Cl40 | 2.82 | −1.00 −2.07 1.64 | 0.04 | −0.01 |
| Cl41 | 2.85 | 2.09 −0.23 1.93 | 0.02 | −0.03 |
| Cl36 | 2.86 | 2.19 −0.33 −1.80 | 0.01 | −0.03 |
| Cl23 | 3.01 | 1.63 2.53 −0.02 | 0.02 | −0.02 |
| Cl33 | 3.25 | −1.04 0.84 −2.97 | 0.02 | −0.03 |
| Cl16 | 3.44 | −1.13 0.93 3.11 | 0.04 | −0.03 |
| Cr99 | 3.50 | −2.65 1.75 −1.49 | 0.05 | 2.71 |
| Cr101 | 3.59 | −2.69 1.82 1.53 | 0.03 | 2.71 |
| Cr81 | 4.00 | 3.28 1.74 −1.50 | 0.04 | 2.72 |
| Cr83 | 4.01 | 3.24 1.81 1.53 | 0.04 | 2.71 |
| Cl39 | 4.10 | 2.21 −3.45 −0.02 | 0.01 | −0.03 |
| Cr94 | 4.11 | −2.17 −1.20 −3.28 | 0.03 | 2.76 |

VASP's levels round the last filled one were these, in eV.

```
 spin component 1
 k-point     1 :       0.2300   -0.2720   -0.3750
  band No.  band energies     occupation
    472       2.3530      1.00000
    473       2.4006      1.00000
    474       2.4075      1.00000
    475       2.5171      1.00000
    476       2.5396      1.00000
    477       2.9325      1.00000
    478       4.2440      0.00000
    479       4.2738      0.00000
    480       4.3115      0.00000
    481       4.3212      0.00000
    482       4.3397      0.00000
    483       4.3520      0.00000
 spin component 2
 k-point     1 :       0.2300   -0.2720   -0.3750
  band No.  band energies     occupation
    400       1.1973      1.00000
    401       1.2325      1.00000
    402       1.2852      1.00000
    403       1.3412      1.00000
    404       1.3664      1.00000
    405       1.5778      1.00000
    406       5.3736      0.00000
    407       5.4151      0.00000
    408       5.4237      0.00000
    409       5.4553      0.00000
    410       5.4710      0.00000
    411       5.4911      0.00000
```

The mean potential at the atoms differs from the perfect cell's so that +0.059 eV is added to each, and the perfect cell's highest filled level, 2.559 eV, is taken away. The shares are from VASP's projections on the atoms.

| Spin | Band | Level (eV) | Filling | Atoms spanned | Largest shares |
|---|---|---|---|---|---|
| up | 477 | 0.43 | 1.00 | 2.7 | O2 53%, Cr101 21%, Cr99 20% |
| up | 478 | 1.74 | 0.00 | 8.5 | Cr98 22%, Cr92 20%, Cr80 11% |
| down | 405 | −0.92 | 1.00 | 2.2 | O2 67%, Cl52 6%, Cr101 5% |
| down | 406 | 2.87 | 0.00 | 3.3 | Cr92 43%, Cr82 33%, Cr98 7% |

VASP's potentials at the atoms were these, in eV.

```
       1 -74.8624       2 -74.4131       3 -74.8171       4 -74.6702       5 -74.7478
       6 -74.6934       7 -74.8189       8 -74.8060       9 -50.1118      10 -50.1546
      11 -50.2269      12 -50.1311      13 -50.2036      14 -50.1250      15 -50.2029
      16 -95.7321      17 -95.7756      18 -95.5014      19 -95.8950      20 -96.0225
      21 -95.9702      22 -95.9231      23 -95.5819      24 -95.5894      25 -95.9823
      26 -95.8992      27 -95.6043      28 -95.6889      29 -95.9858      30 -96.0506
      31 -96.0958      32 -95.9137      33 -95.5169      34 -95.5151      35 -95.6330
      36 -95.6747      37 -95.9322      38 -95.8708      39 -95.9004      40 -95.3210
      41 -95.6404      42 -95.9290      43 -95.5727      44 -95.6914      45 -95.9393
      46 -96.0672      47 -96.0943      48 -95.9098      49 -95.8504      50 -95.4384
      51 -95.9483      52 -95.8636      53 -95.8527      54 -95.9640      55 -95.8476
      56 -95.6263      57 -95.8430      58 -95.8970      59 -95.6311      60 -95.6373
      61 -96.0225      62 -96.0981      63 -96.0584      64 -95.9813      65 -95.7756
      66 -95.3859      67 -95.9981      68 -95.9103      69 -95.9163      70 -95.8799
      71 -95.7705      72 -95.6902      73 -95.8695      74 -95.8906      75 -95.6086
      76 -95.5843      77 -95.9439      78 -96.0865      79 -96.0833      80-159.3629
      81-158.6198      82-159.3286      83-158.6486      84-158.8349      85-158.8030
      86-159.3393      87-158.7844      88-159.2244      89-158.8106      90-158.7939
      91-158.7322      92-159.3950      93-158.6360      94-159.1425      95-158.6492
      96-158.8667      97-158.8540      98-159.3757      99-158.4282     100-159.2613
     101-158.4739     102-158.8292     103-158.7421
```

The point-charge model gives +0.273 eV for the images. Beyond 6.01 Å the 51 far atoms' potentials differ from the model's by +0.039 V, with a scatter of 0.044 V. So E_corr = 0.273 − (−1)(0.039) = +0.312 eV.

E_defect − E_perfect = −934.0095 − (−944.0088) = 9.999 eV.

With the second sampling of k the same atoms gave this.

```
   1 F= -.93400705E+03 E0= -.93400705E+03  d E =-.143382E-28  mag=    71.9999
```

There the difference is −934.0071 − (−944.0068) = 10.000 eV. The error bar is √(0.000² + 0.044² + 0.002²), which is rounded to 0.05 eV.

Against the pure elements, with E_F = 0, E_f = 9.999 + (0.312) + (−3.278) + (−1)(2.575) = 4.46 ± 0.05 eV. It becomes 4.46 + (−4.02) = 0.44 eV when O-rich and 4.46 + (−2.46) = 1.99 eV when O-poor.

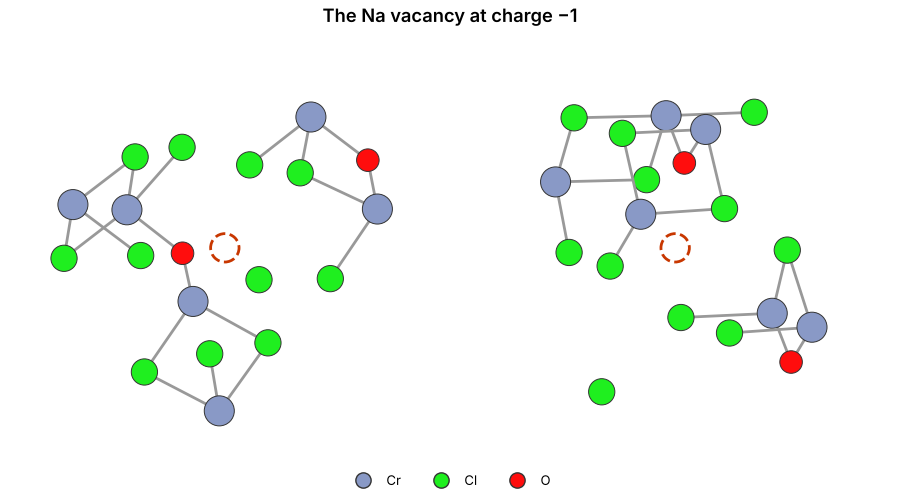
The relaxed atoms within 4.4 Å of the Na vacancy at charge −1, in two views. The dashed ring is the site that was emptied. No atom here has moved over 0.1 Å.

##### Its transition levels

Only charge −1 counts as a state of its own, so no level is found.

#### The Na interstitial, from void 2

##### Charge +1

VASP printed this energy after each step of the relaxation, in eV, and then these last iterations.

```
   1 F= -.95297562E+03 E0= -.95297562E+03  d E =-.133400E-27  mag=    72.0000
   1 F= -.95313515E+03 E0= -.95313515E+03  d E =-.953135E+03  mag=    72.0000
   2 F= -.95316946E+03 E0= -.95316946E+03  d E =-.953169E+03  mag=    72.0000
   3 F= -.95318386E+03 E0= -.95318386E+03  d E =-.953184E+03  mag=    72.0000
   4 F= -.95319077E+03 E0= -.95319077E+03  d E =-.953191E+03  mag=    72.0000
   5 F= -.95320653E+03 E0= -.95320653E+03  d E =-.953207E+03  mag=    72.0000
   6 F= -.95321312E+03 E0= -.95321312E+03  d E =-.953213E+03  mag=    72.0000
   7 F= -.95322133E+03 E0= -.95322133E+03  d E =-.953221E+03  mag=    72.0000
   8 F= -.95322642E+03 E0= -.95322642E+03  d E =-.953226E+03  mag=    72.0000
   9 F= -.95322967E+03 E0= -.95322967E+03  d E =-.953230E+03  mag=    72.0000
  10 F= -.95323148E+03 E0= -.95323148E+03  d E =-.953231E+03  mag=    72.0000
   1 F= -.95323267E+03 E0= -.95323267E+03  d E =-.124080E-25  mag=    72.0000
   1 F= -.95306027E+03 E0= -.95306027E+03  d E =-.589634E-26  mag=    72.0000
   1 F= -.95322882E+03 E0= -.95322882E+03  d E =-.195203E-26  mag=    72.0000

       N       E                     dE             d eps       ncg     rms          rms(c)
...
DAV:  13    -0.953232847431E+03    0.32866E-02   -0.12952E-02  3465   0.314E-01    0.306E-01
DAV:  14    -0.953230883055E+03    0.19644E-02   -0.55020E-03  3270   0.236E-01    0.225E-01
DAV:  15    -0.953229664494E+03    0.12186E-02   -0.25560E-03  2700   0.176E-01    0.158E-01
DAV:  16    -0.953228909547E+03    0.75495E-03   -0.20661E-03  2505   0.151E-01    0.113E-01
DAV:  17    -0.953228831968E+03    0.77579E-04   -0.23614E-03  2580   0.109E-01    0.123E-01
DAV:  18    -0.953228822709E+03    0.92584E-05   -0.30917E-04  1305   0.645E-02
   1 F= -.95322882E+03 E0= -.95322882E+03  d E =-.195203E-26  mag=    72.0000

  free  energy   TOTEN  =      -953.22882271 eV
  energy  without entropy=     -953.22882271  energy(sigma->0) =     -953.22882271
```

At this charge every ion could keep its nominal one. It started from PET-MAD's structure, slightly shaken. In 14 steps F fell by 0.25 eV, E0 ended at −953.2288 eV, and the largest force ended at 0.086 eV/Å. The cell's moment is 72.00 μB, against 72.00 without the defect. The relaxation and the second sampling of k took 37 min of wall time on 60 CPU cores.

Its atoms are O 1 to 8, Na 9 to 17, Cl 18 to 81 and Cr 82 to 105. These are the relaxed atoms nearest to the defect, and any others that moved far, with the moments that VASP found in their spheres.

| Atom | From the defect (Å) | Offset x, y, z (Å) | Moved (Å) | Moment (μB) |
|---|---|---|---|---|
| Na17 (the defect's) | 0.00 | 0.00 0.00 0.00 |  | 0.00 |
| Cl45 | 2.51 | −1.42 −0.96 −1.84 | 0.27 | −0.02 |
| Cl20 | 2.52 | 1.40 1.02 1.82 | 0.27 | −0.02 |
| Cl35 | 2.80 | −1.72 −1.05 1.94 | 0.12 | −0.03 |
| Cl28 | 2.82 | 1.71 1.11 −1.95 | 0.12 | −0.03 |
| Cl39 | 2.85 | 1.85 −2.17 −0.03 | 0.12 | −0.03 |
| Cl24 | 2.89 | −1.85 2.22 0.02 | 0.12 | −0.03 |
| Cl40 | 4.03 | −1.34 −3.80 0.00 | 0.15 | −0.03 |
| Cl23 | 4.08 | 1.33 3.86 −0.01 | 0.15 | −0.03 |
| Cl38 | 4.19 | 1.50 −2.09 3.31 | 0.15 | −0.03 |
| Cl32 | 4.23 | −1.51 2.15 −3.32 | 0.14 | −0.03 |
| Cr88 | 4.36 | −2.59 −3.00 −1.82 | 0.20 | 2.76 |
| Cr84 | 4.38 | 2.57 3.06 1.80 | 0.20 | 2.76 |
| Cl49 | 4.39 | 2.15 −1.91 −3.31 | 0.10 | −0.03 |

VASP's levels round the last filled one were these, in eV.

```
 spin component 1
 k-point     1 :       0.2300   -0.2720   -0.3750
  band No.  band energies     occupation
    478       2.5651      1.00000
    479       2.5763      1.00000
    480       2.6138      1.00000
    481       2.6409      1.00000
    482       2.6502      1.00000
    483       2.6759      1.00000
    484       4.3662      0.00000
    485       4.3912      0.00000
    486       4.4176      0.00000
    487       4.4344      0.00000
    488       4.4442      0.00000
    489       4.4557      0.00000
 spin component 2
 k-point     1 :       0.2300   -0.2720   -0.3750
  band No.  band energies     occupation
    406       1.4078      1.00000
    407       1.4162      1.00000
    408       1.4267      1.00000
    409       1.4517      1.00000
    410       1.4549      1.00000
    411       1.4687      1.00000
    412       5.4979      0.00000
    413       5.5122      0.00000
    414       5.5316      0.00000
    415       5.5564      0.00000
    416       5.5675      0.00000
    417       5.5793      0.00000
```

The mean potential at the atoms differs from the perfect cell's so that −0.064 eV is added to each, and the perfect cell's highest filled level, 2.559 eV, is taken away. The shares are from VASP's projections on the atoms.

| Spin | Band | Level (eV) | Filling | Atoms spanned | Largest shares |
|---|---|---|---|---|---|
| up | 483 | 0.05 | 1.00 | 16.3 | O4 15%, O7 9%, O1 8% |
| up | 484 | 1.74 | 0.00 | 10.9 | Cr84 19%, Cr100 15%, Cr88 13% |
| down | 411 | −1.15 | 1.00 | 9.5 | O4 27%, O2 10%, O1 9% |
| down | 412 | 2.87 | 0.00 | 8 | Cr90 20%, Cr100 17%, Cr84 17% |

VASP's potentials at the atoms were these, in eV.

```
       1 -74.5515       2 -74.5887       3 -74.5966       4 -74.5417       5 -74.6661
       6 -74.6815       7 -74.5750       8 -74.5792       9 -49.8566      10 -49.9181
      11 -49.9118      12 -49.8758      13 -49.8319      14 -49.8524      15 -49.8502
      16 -49.8620      17 -50.4454      18 -95.7202      19 -95.6111      20 -95.9224
      21 -95.8391      22 -95.8969      23 -95.8283      24 -96.0220      25 -95.7561
      26 -95.4329      27 -95.6678      28 -95.9493      29 -95.3818      30 -95.4634
      31 -95.7115      32 -95.9255      33 -95.7929      34 -95.6693      35 -95.9512
      36 -95.3926      37 -95.7760      38 -95.9352      39 -96.0524      40 -95.8252
      41 -95.7033      42 -95.4510      43 -95.7288      44 -95.6225      45 -95.9187
      46 -95.4379      47 -95.7375      48 -95.8957      49 -95.8406      50 -95.7286
      51 -95.7623      52 -95.3721      53 -95.8725      54 -95.7751      55 -95.7935
      56 -95.7991      57 -95.6887      58 -95.4196      59 -95.7105      60 -95.7542
      61 -95.3833      62 -95.4178      63 -95.6988      64 -95.7786      65 -95.8601
      66 -95.7073      67 -95.7199      68 -95.3752      69 -95.9022      70 -95.7965
      71 -95.7443      72 -95.7556      73 -95.7496      74 -95.4166      75 -95.7107
      76 -95.7123      77 -95.3846      78 -95.4088      79 -95.7606      80 -95.8117
      81 -95.8946      82-159.2235      83-158.6565      84-159.2860      85-158.6093
      86-158.5831      87-158.5566      88-159.2812      89-158.5834      90-159.2322
      91-158.5593      92-158.6490      93-158.6007      94-159.2021      95-158.5480
      96-159.1935      97-158.5517      98-158.5603      99-158.5571     100-159.2074
     101-158.6370     102-159.1912     103-158.5733     104-158.6478     105-158.5891
```

The point-charge model gives +0.273 eV for the images. Beyond 6.01 Å the 54 far atoms' potentials differ from the model's by −0.015 V, with a scatter of 0.045 V. So E_corr = 0.273 − (+1)(−0.015) = +0.288 eV.

E_defect − E_perfect = −953.2288 − (−944.0088) = −9.220 eV.

With the second sampling of k the same atoms gave this.

```
   1 F= -.95322696E+03 E0= -.95322696E+03  d E =-.345108E-30  mag=    71.9997
```

There the difference is −953.2270 − (−944.0068) = −9.220 eV. The error bar is √(0.000² + 0.045² + 0.008²), which is rounded to 0.05 eV.

Against the pure elements, with E_F = 0, E_f = −9.220 + (0.288) − (−3.278) + (+1)(2.575) = −3.08 ± 0.05 eV. It becomes −3.08 − (−4.02) = 0.94 eV when O-rich and −3.08 − (−2.46) = −0.61 eV when O-poor.

##### Charge +1, another start, from void 1

VASP printed this energy after each step of the relaxation, in eV, and then these last iterations.

```
   1 F= -.95303101E+03 E0= -.95303101E+03  d E =-.218867E-17  mag=    72.0000
   1 F= -.95309726E+03 E0= -.95309726E+03  d E =-.953097E+03  mag=    72.0000
   2 F= -.95311006E+03 E0= -.95311006E+03  d E =-.953110E+03  mag=    72.0000
   3 F= -.95311301E+03 E0= -.95311301E+03  d E =-.953113E+03  mag=    72.0000
   4 F= -.95311400E+03 E0= -.95311400E+03  d E =-.953114E+03  mag=    72.0000
   1 F= -.95311400E+03 E0= -.95311400E+03  d E =-.172691E-11  mag=    72.0000

       N       E                     dE             d eps       ncg     rms          rms(c)
...
DAV:   8    -0.953116148190E+03    0.33414E-02   -0.50305E-03  2700   0.218E-01    0.273E-01
DAV:   9    -0.953115231968E+03    0.91622E-03   -0.31341E-03  2820   0.141E-01    0.191E-01
DAV:  10    -0.953114749910E+03    0.48206E-03   -0.12662E-03  2100   0.993E-02    0.133E-01
DAV:  11    -0.953114330870E+03    0.41904E-03   -0.22485E-04  1305   0.100E-01    0.101E-01
DAV:  12    -0.953114033180E+03    0.29769E-03   -0.15255E-03  1980   0.108E-01    0.623E-02
DAV:  13    -0.953114002170E+03    0.31011E-04   -0.70642E-04  1560   0.887E-02
   1 F= -.95311400E+03 E0= -.95311400E+03  d E =-.172691E-11  mag=    72.0000

  free  energy   TOTEN  =      -953.11400217 eV
  energy  without entropy=     -953.11400217  energy(sigma->0) =     -953.11400217
```

At this charge every ion could keep its nominal one. It started from PET-OMat's structure, slightly shaken. In 6 steps F fell by 0.08 eV, E0 ended at −953.1140 eV, and the largest force ended at 0.049 eV/Å. The cell's moment is 72.00 μB, against 72.00 without the defect. The relaxation and the second sampling of k took 15 min of wall time on 60 CPU cores.

Its atoms are O 1 to 8, Na 9 to 17, Cl 18 to 81 and Cr 82 to 105. These are the relaxed atoms nearest to the defect, and any others that moved far, with the moments that VASP found in their spheres.

| Atom | From the defect (Å) | Offset x, y, z (Å) | Moved (Å) | Moment (μB) |
|---|---|---|---|---|
| Na17 (the defect's) | 0.00 | 0.00 0.00 0.00 |  | 0.00 |
| Cl36 | 2.58 | −1.71 0.95 1.68 | 0.14 | −0.02 |
| Cl61 | 2.59 | 1.75 −0.93 −1.67 | 0.13 | −0.02 |
| Cl23 | 2.61 | −1.13 −2.34 −0.15 | 0.15 | −0.03 |
| Cl72 | 2.62 | 1.17 2.34 0.16 | 0.12 | −0.03 |
| Cl44 | 2.64 | −1.23 1.07 −2.08 | 0.04 | −0.03 |
| Cl51 | 2.65 | 1.27 −1.05 2.07 | 0.03 | −0.03 |
| Cr94 | 3.48 | 0.54 −2.98 −1.72 | 0.09 | 2.76 |
| Cr90 | 3.49 | −0.49 2.99 1.73 | 0.09 | 2.76 |
| Cr89 | 3.56 | −0.40 −0.10 3.54 | 0.05 | 2.71 |
| Cr98 | 3.56 | 0.45 0.12 −3.53 | 0.05 | 2.71 |
| Cr84 | 3.57 | 0.11 −3.13 1.72 | 0.06 | 2.76 |
| Cr100 | 3.58 | −0.06 3.14 −1.71 | 0.06 | 2.76 |
| Cl33 | 3.99 | −0.75 −1.95 −3.39 | 0.03 | −0.03 |

VASP's levels round the last filled one were these, in eV.

```
 spin component 1
 k-point     1 :       0.2300   -0.2720   -0.3750
  band No.  band energies     occupation
    478       2.5528      1.00000
    479       2.5821      1.00000
    480       2.6557      1.00000
    481       2.6695      1.00000
    482       2.7135      1.00000
    483       2.7510      1.00000
    484       4.1782      0.00000
    485       4.2013      0.00000
    486       4.2301      0.00000
    487       4.2592      0.00000
    488       4.2847      0.00000
    489       4.3131      0.00000
 spin component 2
 k-point     1 :       0.2300   -0.2720   -0.3750
  band No.  band energies     occupation
    406       1.3429      1.00000
    407       1.3680      1.00000
    408       1.4956      1.00000
    409       1.5074      1.00000
    410       1.5145      1.00000
    411       1.5381      1.00000
    412       5.3265      0.00000
    413       5.3486      0.00000
    414       5.3823      0.00000
    415       5.4210      0.00000
    416       5.4376      0.00000
    417       5.5381      0.00000
```

The mean potential at the atoms differs from the perfect cell's so that −0.056 eV is added to each, and the perfect cell's highest filled level, 2.559 eV, is taken away. The shares are from VASP's projections on the atoms.

| Spin | Band | Level (eV) | Filling | Atoms spanned | Largest shares |
|---|---|---|---|---|---|
| up | 483 | 0.14 | 1.00 | 11.4 | O4 13%, O5 13%, O2 13% |
| up | 484 | 1.56 | 0.00 | 4 | Cr94 36%, Cr90 34%, Cl23 4% |
| up | 485 | 1.59 | 0.00 | 5.3 | Cr100 30%, Cr84 29%, Cr90 8% |
| up | 486 | 1.61 | 0.00 | 5.5 | Cr90 29%, Cr94 28%, Cr100 9% |
| up | 487 | 1.64 | 0.00 | 5.4 | Cr84 29%, Cr100 28%, Cr90 9% |
| up | 488 | 1.67 | 0.00 | 4.6 | Cr90 32%, Cr94 32%, Cr100 4% |
| up | 489 | 1.70 | 0.00 | 4.4 | Cr100 34%, Cr84 32%, Cl77 4% |
| down | 411 | −1.08 | 1.00 | 9.3 | O4 18%, O5 18%, O2 15% |
| down | 412 | 2.71 | 0.00 | 5.1 | Cr94 23%, Cr90 23%, Cr84 21% |

VASP's potentials at the atoms were these, in eV.

```
       1 -74.7847       2 -74.4914       3 -74.6458       4 -74.4880       5 -74.4888
       6 -74.6450       7 -74.4915       8 -74.7864       9 -49.8433      10 -49.8898
      11 -49.8267      12 -49.9485      13 -49.9440      14 -49.8293      15 -49.8876
      16 -49.8474      17 -50.1843      18 -95.6298      19 -95.5644      20 -95.5588
      21 -95.7217      22 -95.9961      23 -96.3123      24 -95.6411      25 -95.7536
      26 -95.3687      27 -95.7871      28 -95.8602      29 -95.2764      30 -95.4837
      31 -95.6435      32 -95.7203      33 -96.0042      34 -95.6468      35 -95.5419
      36 -95.9298      37 -95.7314      38 -96.0246      39 -95.9450      40 -95.6325
      41 -95.8764      42 -95.3672      43 -95.7244      44 -96.1887      45 -95.2413
      46 -95.4985      47 -95.6410      48 -95.7210      49 -96.0038      50 -95.7234
      51 -96.1828      52 -95.2424      53 -96.0001      54 -95.7198      55 -95.6309
      56 -95.9467      57 -95.6399      58 -95.4987      59 -95.6477      60 -95.5442
      61 -95.9266      62 -95.3648      63 -95.8760      64 -96.0247      65 -95.7302
      66 -95.7887      67 -95.8576      68 -95.2710      69 -96.0056      70 -95.7237
      71 -95.6401      72 -96.3069      73 -95.6428      74 -95.4796      75 -95.6267
      76 -95.5644      77 -95.5610      78 -95.3677      79 -95.7552      80 -96.0007
      81 -95.7247      82-159.0524      83-158.6539      84-159.4245      85-158.6027
      86-158.4940      87-158.4994      88-159.0392      89-158.8116      90-159.4629
      91-158.6903      92-158.4945      93-158.4937      94-159.4635      95-158.4942
      96-159.0387      97-158.4932      98-158.8130      99-158.6907     100-159.4266
     101-158.4906     102-159.0496     103-158.4984     104-158.6565     105-158.6034
```

The point-charge model gives +0.273 eV for the images. Beyond 6.01 Å the 62 far atoms' potentials differ from the model's by −0.057 V, with a scatter of 0.042 V. So E_corr = 0.273 − (+1)(−0.057) = +0.330 eV.

E_defect − E_perfect = −953.1140 − (−944.0088) = −9.105 eV.

With the second sampling of k the same atoms gave this.

```
   1 F= -.95311275E+03 E0= -.95311275E+03  d E =-.309794E-18  mag=    71.9991
```

There the difference is −953.1128 − (−944.0068) = −9.106 eV. The error bar is √(0.001² + 0.042² + 0.001²), which is rounded to 0.04 eV.

Against the pure elements, with E_F = 0, E_f = −9.105 + (0.330) − (−3.278) + (+1)(2.575) = −2.92 ± 0.04 eV. It becomes −2.92 − (−4.02) = 1.09 eV when O-rich and −2.92 − (−2.46) = −0.46 eV when O-poor. The first start shown for this charge has a formation energy lower by 0.156 eV, and that one counts.

##### Charge 0, from void 1

VASP printed this energy after each step of the relaxation, in eV, and then these last iterations.

```
   1 F= -.94853048E+03 E0= -.94852539E+03  d E =-.101652E-01  mag=    73.0000
   1 F= -.94878244E+03 E0= -.94878242E+03  d E =-.948782E+03  mag=    72.9877
   1 F= -.94899287E+03 E0= -.94899257E+03  d E =-.593535E-03  mag=    73.0000
   1 F= -.94906271E+03 E0= -.94906212E+03  d E =-.118185E-02  mag=    73.0000
   1 F= -.94907670E+03 E0= -.94907647E+03  d E =-.458220E-03  mag=    73.0000
   1 F= -.94907717E+03 E0= -.94907687E+03  d E =-.608277E-03  mag=    73.0000
   1 F= -.94910100E+03 E0= -.94910078E+03  d E =-.949101E+03  mag=    73.0000
   2 F= -.94910359E+03 E0= -.94910341E+03  d E =-.949104E+03  mag=    73.0000
   3 F= -.94911381E+03 E0= -.94911362E+03  d E =-.949114E+03  mag=    73.0000
   4 F= -.94911326E+03 E0= -.94911311E+03  d E =-.949113E+03  mag=    73.0000
   5 F= -.94909154E+03 E0= -.94909153E+03  d E =-.949092E+03  mag=    73.0000
   6 F= -.94910134E+03 E0= -.94910134E+03  d E =-.949101E+03  mag=    73.0000
   7 F= -.94912830E+03 E0= -.94912830E+03  d E =-.949128E+03  mag=    73.0000
   8 F= -.94912841E+03 E0= -.94912841E+03  d E =-.949128E+03  mag=    73.0000
   9 F= -.94916674E+03 E0= -.94916674E+03  d E =-.949167E+03  mag=    73.0000
  10 F= -.94918128E+03 E0= -.94918128E+03  d E =-.949181E+03  mag=    73.0000
  11 F= -.94919074E+03 E0= -.94919074E+03  d E =-.949191E+03  mag=    73.0000
  12 F= -.94919144E+03 E0= -.94919144E+03  d E =-.949191E+03  mag=    73.0000
  13 F= -.94920227E+03 E0= -.94920227E+03  d E =-.949202E+03  mag=    73.0000
  14 F= -.94920537E+03 E0= -.94920537E+03  d E =-.949205E+03  mag=    73.0000
  15 F= -.94920703E+03 E0= -.94920703E+03  d E =-.949207E+03  mag=    73.0000
  16 F= -.94920982E+03 E0= -.94920982E+03  d E =-.949210E+03  mag=    73.0000
  17 F= -.94921003E+03 E0= -.94921003E+03  d E =-.949210E+03  mag=    73.0000
  18 F= -.94921064E+03 E0= -.94921064E+03  d E =-.949211E+03  mag=    73.0000
   1 F= -.94921207E+03 E0= -.94921207E+03  d E =-.131872E-14  mag=    73.0000

       N       E                     dE             d eps       ncg     rms          rms(c)
...
DAV:   5    -0.949217839969E+03   -0.92514E-02   -0.11111E-01  2985   0.873E-01    0.832E-01
DAV:   6    -0.949217943267E+03   -0.10330E-03   -0.13308E-02  3840   0.274E-01    0.623E-01
DAV:   7    -0.949215005055E+03    0.29382E-02   -0.54019E-03  3495   0.315E-01    0.364E-01
DAV:   8    -0.949212643971E+03    0.23611E-02   -0.40957E-03  3045   0.215E-01    0.166E-01
DAV:   9    -0.949212110566E+03    0.53341E-03   -0.35732E-03  2985   0.166E-01    0.168E-01
DAV:  10    -0.949212065012E+03    0.45553E-04   -0.63337E-04  1665   0.606E-02
   1 F= -.94921207E+03 E0= -.94921207E+03  d E =-.131872E-14  mag=    73.0000

  free  energy   TOTEN  =      -949.21206501 eV
  energy  without entropy=     -949.21206501  energy(sigma->0) =     -949.21206501
```

It has 1 electron more than the nominal charges would give. It started from PET-OMat's structure, with the bonds round one or two ions bent to hold the extra charge, slightly shaken. In 25 steps F fell by 0.68 eV, E0 ended at −949.2121 eV, and the largest force ended at 0.045 eV/Å. The cell's moment is 73.00 μB, against 72.00 without the defect. The last 20 of those steps, a run of their own, and the second sampling of k took 284 min of wall time on 60 CPU cores.

Its atoms are O 1 to 8, Na 9 to 17, Cl 18 to 81 and Cr 82 to 105. These are the relaxed atoms nearest to the defect, and any others that moved far, with the moments that VASP found in their spheres.

| Atom | From the defect (Å) | Offset x, y, z (Å) | Moved (Å) | Moment (μB) |
|---|---|---|---|---|
| Na17 (the defect's) | 0.00 | 0.00 0.00 0.00 |  | 0.00 |
| Cl36 | 2.58 | −1.79 0.80 1.67 | 0.17 | −0.01 |
| Cl72 | 2.59 | 1.33 2.22 −0.09 | 0.30 | 0.01 |
| Cl61 | 2.62 | 1.71 −0.99 −1.72 | 0.15 | −0.02 |
| Cl51 | 2.64 | 1.22 −1.13 2.05 | 0.07 | −0.03 |
| Cl23 | 2.65 | −1.15 −2.38 −0.19 | 0.12 | −0.03 |
| Cl44 | 2.66 | −1.24 1.00 −2.13 | 0.05 | −0.03 |
| Cr90 | 3.41 | −0.55 2.90 1.72 | 0.08 | 3.44 |
| Cr89 | 3.53 | −0.46 −0.15 3.50 | 0.06 | 2.71 |
| Cr100 | 3.53 | −0.04 3.07 −1.75 | 0.09 | 2.76 |
| Cr94 | 3.54 | 0.51 −3.04 −1.75 | 0.10 | 2.77 |
| Cr98 | 3.60 | 0.41 0.06 −3.58 | 0.06 | 2.71 |
| Cr84 | 3.62 | 0.05 −3.20 1.69 | 0.09 | 2.76 |
| Cl69 | 3.91 | 0.81 1.82 3.37 | 0.09 | −0.02 |

VASP's levels round the last filled one were these, in eV.

```
 spin component 1
 k-point     1 :       0.2300   -0.2720   -0.3750
  band No.  band energies     occupation
    479       2.5403      1.00000
    480       2.5508      1.00000
    481       2.5754      1.00000
    482       2.5993      1.00000
    483       2.7216      1.00000
    484       3.7827      1.00000
    485       4.2441      0.00000
    486       4.3209      0.00000
    487       4.3715      0.00000
    488       4.4386      0.00000
    489       4.4869      0.00000
    490       4.4960      0.00000
 spin component 2
 k-point     1 :       0.2300   -0.2720   -0.3750
  band No.  band energies     occupation
    406       1.3445      1.00000
    407       1.3510      1.00000
    408       1.3655      1.00000
    409       1.3795      1.00000
    410       1.4030      1.00000
    411       1.5444      1.00000
    412       5.4336      0.00000
    413       5.4651      0.00000
    414       5.5648      0.00000
    415       5.5783      0.00000
    416       5.6148      0.00000
    417       5.6387      0.00000
```

The mean potential at the atoms differs from the perfect cell's so that −0.092 eV is added to each, and the perfect cell's highest filled level, 2.559 eV, is taken away. The shares are from VASP's projections on the atoms.

| Spin | Band | Level (eV) | Filling | Atoms spanned | Largest shares |
|---|---|---|---|---|---|
| up | 484 | 1.13 | 1.00 | 1.7 | Cr90 76%, Cl38 8%, Cl72 8% |
| up | 485 | 1.59 | 0.00 | 1.9 | Cr94 72%, Cl23 8%, Cl64 7% |
| up | 486 | 1.67 | 0.00 | 3.9 | Cr84 41%, Cr94 28%, Cl56 6% |
| down | 411 | −1.11 | 1.00 | 2.8 | O6 55%, Cl38 21%, Cr85 4% |
| down | 412 | 2.78 | 0.00 | 2.5 | Cr94 53%, Cr84 34% |

E_defect − E_perfect = −949.2121 − (−944.0088) = −5.203 eV.

With the second sampling of k the same atoms gave this.

```
   1 F= -.94921057E+03 E0= -.94921057E+03  d E =-.677844E-19  mag=    73.0000
```

There the difference is −949.2106 − (−944.0068) = −5.204 eV. The error bar is √(0.001² + 0.002²), which is rounded to 0.01 eV.

Against the pure elements, with E_F = 0, E_f = −5.203 − (−3.278) = −1.93 ± 0.01 eV. It becomes −1.93 − (−4.02) = 2.09 eV when O-rich and −1.93 − (−2.46) = 0.54 eV when O-poor.

##### Charge 0, another start

VASP printed this energy after each step of the relaxation, in eV, and then these last iterations.

```
   1 F= -.94840662E+03 E0= -.94840426E+03  d E =-.471557E-02  mag=    73.0000
   1 F= -.94887511E+03 E0= -.94887303E+03  d E =-.416452E-02  mag=    73.0000
   1 F= -.94892793E+03 E0= -.94892583E+03  d E =-.421207E-02  mag=    73.0000
   1 F= -.94895673E+03 E0= -.94895433E+03  d E =-.478613E-02  mag=    73.0000
   1 F= -.94900166E+03 E0= -.94899877E+03  d E =-.578320E-02  mag=    73.0000
   1 F= -.94891846E+03 E0= -.94891838E+03  d E =-.161619E-03  mag=    73.0015
   1 F= -.94900145E+03 E0= -.94899845E+03  d E =-.599648E-02  mag=    73.0000
   1 F= -.94903781E+03 E0= -.94903466E+03  d E =-.949038E+03  mag=    73.0000
   2 F= -.94904595E+03 E0= -.94904595E+03  d E =-.949046E+03  mag=    73.0000
   3 F= -.94894840E+03 E0= -.94894840E+03  d E =-.948948E+03  mag=    73.0000
   4 F= -.94908808E+03 E0= -.94908808E+03  d E =-.949088E+03  mag=    73.0000
   5 F= -.94910696E+03 E0= -.94910696E+03  d E =-.949107E+03  mag=    73.0000
   6 F= -.94911262E+03 E0= -.94911262E+03  d E =-.949113E+03  mag=    73.0000
   7 F= -.94911594E+03 E0= -.94911594E+03  d E =-.949116E+03  mag=    73.0000
   8 F= -.94911798E+03 E0= -.94911798E+03  d E =-.949118E+03  mag=    73.0000
   9 F= -.94911925E+03 E0= -.94911925E+03  d E =-.949119E+03  mag=    73.0000
  10 F= -.94911315E+03 E0= -.94911315E+03  d E =-.949113E+03  mag=    73.0000
  11 F= -.94912023E+03 E0= -.94912023E+03  d E =-.949120E+03  mag=    73.0000
  12 F= -.94911495E+03 E0= -.94911495E+03  d E =-.949115E+03  mag=    73.0000
  13 F= -.94912184E+03 E0= -.94912184E+03  d E =-.949122E+03  mag=    73.0000
  14 F= -.94912158E+03 E0= -.94912158E+03  d E =-.949122E+03  mag=    73.0000
   1 F= -.94912275E+03 E0= -.94912275E+03  d E =-.477958E-19  mag=    73.0000

       N       E                     dE             d eps       ncg     rms          rms(c)
...
DAV:   4    -0.949118588611E+03    0.35730E-01   -0.24294E-01  3540   0.212E+00    0.813E-01
DAV:   5    -0.949124000957E+03   -0.54123E-02   -0.59647E-02  3240   0.647E-01    0.756E-01
DAV:   6    -0.949124294384E+03   -0.29343E-03   -0.89342E-03  3450   0.282E-01    0.464E-01
DAV:   7    -0.949123342199E+03    0.95218E-03   -0.65897E-03  3420   0.296E-01    0.258E-01
DAV:   8    -0.949122835861E+03    0.50634E-03   -0.14801E-03  2520   0.144E-01    0.122E-01
DAV:   9    -0.949122752120E+03    0.83740E-04   -0.63324E-04  1545   0.914E-02
   1 F= -.94912275E+03 E0= -.94912275E+03  d E =-.477958E-19  mag=    73.0000

  free  energy   TOTEN  =      -949.12275212 eV
  energy  without entropy=     -949.12275212  energy(sigma->0) =     -949.12275212
```

It has 1 electron more than the nominal charges would give. It started from PET-MAD's structure, with the bonds round one or two ions bent to hold the extra charge, slightly shaken. In 22 steps F fell by 0.72 eV, E0 ended at −949.1227 eV, and the largest force ended at 0.017 eV/Å. The cell's moment is 73.00 μB, against 72.00 without the defect. The last 16 of those steps, a run of their own, and the second sampling of k took 94 min of wall time on 60 CPU cores.

Its atoms are O 1 to 8, Na 9 to 17, Cl 18 to 81 and Cr 82 to 105. These are the relaxed atoms nearest to the defect, and any others that moved far, with the moments that VASP found in their spheres.

| Atom | From the defect (Å) | Offset x, y, z (Å) | Moved (Å) | Moment (μB) |
|---|---|---|---|---|
| Na17 (the defect's) | 0.00 | 0.00 0.00 0.00 |  | 0.00 |
| Cl45 | 2.50 | −1.31 −1.04 −1.86 | 0.30 | −0.02 |
| Cl20 | 2.51 | 1.49 0.97 1.78 | 0.24 | −0.02 |
| Cl24 | 2.67 | −1.58 2.14 −0.16 | 0.38 | 0.01 |
| Cl35 | 2.79 | −1.63 −1.14 1.95 | 0.14 | −0.03 |
| Cl28 | 2.87 | 1.79 1.06 −1.98 | 0.10 | −0.03 |
| Cl39 | 2.93 | 1.91 −2.22 −0.08 | 0.08 | −0.03 |
| Cl40 | 4.08 | −1.26 −3.88 0.01 | 0.15 | −0.03 |
| Cl23 | 4.09 | 1.43 3.84 −0.04 | 0.16 | −0.03 |
| Cl38 | 4.21 | 1.56 −2.14 3.27 | 0.12 | −0.03 |
| Cl32 | 4.26 | −1.44 2.10 −3.42 | 0.23 | −0.03 |
| Cl21 | 4.27 | −2.00 1.82 3.31 | 0.20 | −0.02 |
| Cr88 | 4.34 | −2.50 −3.06 −1.81 | 0.20 | 2.76 |
| Cr84 | 4.39 | 2.66 3.01 1.77 | 0.19 | 2.76 |
| Cr102 | 4.72 | −3.40 2.83 1.64 | 0.08 | 3.43 |

VASP's levels round the last filled one were these, in eV.

```
 spin component 1
 k-point     1 :       0.2300   -0.2720   -0.3750
  band No.  band energies     occupation
    479       2.5992      1.00000
    480       2.6979      1.00000
    481       2.7302      1.00000
    482       2.7884      1.00000
    483       2.8142      1.00000
    484       3.9866      1.00000
    485       4.2808      0.00000
    486       4.3189      0.00000
    487       4.3539      0.00000
    488       4.3719      0.00000
    489       4.3842      0.00000
    490       4.4104      0.00000
 spin component 2
 k-point     1 :       0.2300   -0.2720   -0.3750
  band No.  band energies     occupation
    406       1.2977      1.00000
    407       1.3340      1.00000
    408       1.3842      1.00000
    409       1.4475      1.00000
    410       1.5607      1.00000
    411       1.6495      1.00000
    412       5.3975      0.00000
    413       5.4428      0.00000
    414       5.4632      0.00000
    415       5.5224      0.00000
    416       5.5497      0.00000
    417       5.5812      0.00000
```

The mean potential at the atoms differs from the perfect cell's so that −0.100 eV is added to each, and the perfect cell's highest filled level, 2.559 eV, is taken away. The shares are from VASP's projections on the atoms.

| Spin | Band | Level (eV) | Filling | Atoms spanned | Largest shares |
|---|---|---|---|---|---|
| up | 482 | 0.13 | 1.00 | 2.1 | Cr102 67%, O4 12%, Cr97 5% |
| up | 483 | 0.16 | 1.00 | 4.7 | O4 32%, Cr102 26%, Cr95 17% |
| up | 484 | 1.33 | 1.00 | 1.7 | Cr102 77%, Cl70 8%, Cl24 7% |
| up | 485 | 1.62 | 0.00 | 2.9 | Cr100 55%, Cr84 19%, Cl80 5% |
| up | 486 | 1.66 | 0.00 | 4.2 | Cr94 41%, Cr90 25%, Cr88 5% |
| up | 487 | 1.70 | 0.00 | 4.8 | Cr84 39%, Cr100 18%, Cr90 13% |
| down | 411 | −1.01 | 1.00 | 2.9 | O4 53%, Cl70 23%, Cr97 4% |
| down | 412 | 2.74 | 0.00 | 5.2 | Cr90 24%, Cr100 24%, Cr84 21% |

E_defect − E_perfect = −949.1227 − (−944.0088) = −5.114 eV.

With the second sampling of k the same atoms gave this.

```
   1 F= -.94912194E+03 E0= -.94912194E+03  d E =-.182389E-17  mag=    72.9999
```

There the difference is −949.1219 − (−944.0068) = −5.115 eV. The error bar is √(0.001² + 0.001²), which is rounded to 0.01 eV.

Against the pure elements, with E_F = 0, E_f = −5.114 − (−3.278) = −1.84 ± 0.01 eV. It becomes −1.84 − (−4.02) = 2.18 eV when O-rich and −1.84 − (−2.46) = 0.63 eV when O-poor. The first start shown for this charge has a formation energy lower by 0.089 eV, and that one counts.

##### Its transition levels

Its lowest states cross where E_F = (−1.93 − (−3.08))/1 = 1.15 eV, from +1 to 0. This leaves out charge −1, for which no run reached a usable energy, and which could add a level or replace one.

#### The Na-on-Cr antisite, on site Cr3

##### Charge 0

VASP printed this energy after each step of the relaxation, in eV, and then these last iterations.

```
   1 F= -.93077889E+03 E0= -.93077529E+03  d E =-.720174E-02  mag=    67.0000
   1 F= -.93107332E+03 E0= -.93106937E+03  d E =-.931073E+03  mag=    67.0000
   2 F= -.93061038E+03 E0= -.93060643E+03  d E =-.930610E+03  mag=    67.0000
   3 F= -.93111513E+03 E0= -.93111130E+03  d E =-.931115E+03  mag=    67.0000
   4 F= -.93106530E+03 E0= -.93106129E+03  d E =-.931065E+03  mag=    67.0000
   5 F= -.93113927E+03 E0= -.93113561E+03  d E =-.931139E+03  mag=    67.0000
   6 F= -.93089439E+03 E0= -.93089014E+03  d E =-.930894E+03  mag=    67.0000
   7 F= -.92989881E+03 E0= -.92989446E+03  d E =-.929899E+03  mag=    67.0000
   1 F= -.93106051E+03 E0= -.93105615E+03  d E =-.872302E-02  mag=    67.0000
   1 F= -.93118133E+03 E0= -.93117722E+03  d E =-.822038E-02  mag=    67.0000
   1 F= -.93117948E+03 E0= -.93117579E+03  d E =-.737119E-02  mag=    67.0000
   1 F= -.93120102E+03 E0= -.93119709E+03  d E =-.931201E+03  mag=    67.0000
   2 F= -.93099945E+03 E0= -.93099523E+03  d E =-.930999E+03  mag=    67.0000
   3 F= -.93119876E+03 E0= -.93119472E+03  d E =-.931199E+03  mag=    67.0000
   4 F= -.93102704E+03 E0= -.93102281E+03  d E =-.931027E+03  mag=    67.0000
   5 F= -.93117495E+03 E0= -.93117094E+03  d E =-.931175E+03  mag=    67.0000
   6 F= -.93120587E+03 E0= -.93120194E+03  d E =-.931206E+03  mag=    67.0000
   7 F= -.93117032E+03 E0= -.93116633E+03  d E =-.931170E+03  mag=    67.0000
   8 F= -.93091596E+03 E0= -.93091177E+03  d E =-.930916E+03  mag=    67.0000
   9 F= -.93114563E+03 E0= -.93114154E+03  d E =-.931146E+03  mag=    67.0000
  10 F= -.93109540E+03 E0= -.93109131E+03  d E =-.931095E+03  mag=    67.0000
  11 F= -.93115838E+03 E0= -.93115422E+03  d E =-.931158E+03  mag=    67.0000
  12 F= -.93109623E+03 E0= -.93109197E+03  d E =-.931096E+03  mag=    67.0000
   1 F= -.93116840E+03 E0= -.93116461E+03  d E =-.757183E-02  mag=    67.0000
   1 F= -.93121097E+03 E0= -.93120650E+03  d E =-.894460E-02  mag=    67.0000

       N       E                     dE             d eps       ncg     rms          rms(c)
DAV:   1    -0.931213582430E+03   -0.93121E+03   -0.74179E-02  3150   0.379E-01    0.211E+00
DAV:   2    -0.931212426853E+03    0.11556E-02   -0.42917E-03  1575   0.150E-01    0.204E+00
DAV:   3    -0.931210972050E+03    0.14548E-02   -0.35289E-03  1185   0.120E-01
   1 F= -.93121097E+03 E0= -.93120650E+03  d E =-.894460E-02  mag=    67.0000

  free  energy   TOTEN  =      -931.21097205 eV
  energy  without entropy=     -931.20202745  energy(sigma->0) =     -931.20649975
```

It started from PET-MAD's structure, with the bonds round one or two ions bent to hold the extra charge, slightly shaken. In 25 steps F fell by 0.43 eV, E0 ended at −931.2065 eV, and the largest force ended at 0.221 eV/Å. The cell's moment is 67.00 μB, against 72.00 without the defect. The last 15 of those steps, a run of their own, and the second sampling of k took 360 min of wall time on 60 CPU cores.

Its atoms are O 1 to 8, Na 9 to 17, Cl 18 to 81 and Cr 82 to 104. These are the relaxed atoms nearest to the defect, and any others that moved far, with the moments that VASP found in their spheres.

| Atom | From the defect (Å) | Offset x, y, z (Å) | Moved (Å) | Moment (μB) |
|---|---|---|---|---|
| Na13 (the defect's) | 0.00 | 0.00 0.00 0.00 | 0.12 | 0.00 |
| O8 | 2.25 | 0.96 −0.74 −1.90 | 0.33 | −0.34 |
| Cl74 | 2.57 | 1.31 2.20 0.12 | 0.26 | −0.01 |
| Cl46 | 2.57 | −1.47 1.11 1.79 | 0.31 | −0.01 |
| Cl66 | 2.62 | 1.73 −1.12 1.62 | 0.21 | −0.02 |
| Cl27 | 2.63 | −1.23 −2.27 0.48 | 0.23 | −0.02 |
| Cl41 | 2.67 | −1.77 0.54 −1.92 | 0.34 | −0.01 |
| Cr89 | 3.18 | 0.00 −0.20 −3.17 | 0.10 | 2.27 |
| Cr104 | 3.51 | −0.10 2.98 1.85 | 0.05 | 2.66 |
| Cr98 | 3.62 | 0.46 −3.06 1.88 | 0.04 | 2.69 |
| Na14 | 3.74 | 2.80 −1.95 −1.51 | 0.11 | 0.00 |
| Cl69 | 3.90 | 1.20 1.86 −3.21 | 0.09 | −0.04 |
| Na9 | 3.97 | −3.18 −1.84 −1.50 | 0.14 | 0.00 |
| Na12 | 4.00 | −2.18 −1.12 3.16 | 0.26 | 0.00 |

These pairs are much closer than any of their kind in the perfect crystal: Na–Na at 3.74 Å, Na–Na at 3.97 Å and Na–Na at 4.00 Å.

VASP's levels round the last filled one were these, in eV.

```
 spin component 1
 k-point     1 :       0.2300   -0.2720   -0.3750
  band No.  band energies     occupation
    469       2.3125      1.00000
    470       2.3340      1.00000
    471       2.3452      1.00000
    472       2.3840      0.99993
    473       2.4167      0.93543
    474       2.4228      0.86017
    475       2.4498      0.20446
    476       3.0712      0.00000
    477       4.2212      0.00000
    478       4.2705      0.00000
    479       4.3087      0.00000
    480       4.3228      0.00000
 spin component 2
 k-point     1 :       0.2300   -0.2720   -0.3750
  band No.  band energies     occupation
    402       1.1024      1.00000
    403       1.1290      1.00000
    404       1.1641      1.00000
    405       1.2154      1.00000
    406       1.2639      1.00000
    407       1.2912      1.00000
    408       5.2540      0.00000
    409       5.2676      0.00000
    410       5.3691      0.00000
    411       5.3750      0.00000
    412       5.4037      0.00000
    413       5.4236      0.00000
```

The mean potential at the atoms differs from the perfect cell's so that +0.113 eV is added to each, and the perfect cell's highest filled level, 2.559 eV, is taken away. The shares are from VASP's projections on the atoms.

| Spin | Band | Level (eV) | Filling | Atoms spanned | Largest shares |
|---|---|---|---|---|---|
| up | 474 | −0.02 | 0.86 | 13 | O7 19%, O3 9%, Cr87 8% |
| up | 475 | 0.00 | 0.20 | 13.2 | O3 19%, O1 10%, Cr104 9% |
| up | 476 | 0.63 | 0.00 | 2.3 | Cr89 48%, O8 45% |
| down | 407 | −1.15 | 1.00 | 5.9 | Cl46 30%, Cl74 25%, Cl27 8% |
| down | 408 | 2.81 | 0.00 | 2.1 | Cr89 68%, Cr84 8%, Cr90 7% |

The orbital that holds the hole, or part of it, spans 13.2 atoms and lies near the valence band's edge, so the hole has gone to the band. From this start the defect doesn't localise that carrier, so this isn't counted as a charge state of its own. The carrier is taken as free, which leaves out any weaker binding.

##### Charge 0, another start, from Cr1

VASP printed this energy after each step of the relaxation, in eV, and then these last iterations.

```
   1 F= -.93064552E+03 E0= -.93064126E+03  d E =-.851648E-02  mag=    67.0002
   1 F= -.93111880E+03 E0= -.93111450E+03  d E =-.931119E+03  mag=    66.9998
   2 F= -.93114558E+03 E0= -.93114151E+03  d E =-.931146E+03  mag=    67.0001
   3 F= -.93115492E+03 E0= -.93115088E+03  d E =-.931155E+03  mag=    66.9999
   4 F= -.93115755E+03 E0= -.93115363E+03  d E =-.931158E+03  mag=    67.0002
   5 F= -.93115905E+03 E0= -.93115492E+03  d E =-.931159E+03  mag=    66.9999
   6 F= -.93115939E+03 E0= -.93115532E+03  d E =-.931159E+03  mag=    67.0000
   7 F= -.93116039E+03 E0= -.93115628E+03  d E =-.931160E+03  mag=    67.0000
   8 F= -.93115982E+03 E0= -.93115577E+03  d E =-.931160E+03  mag=    66.9999
   9 F= -.93116104E+03 E0= -.93115687E+03  d E =-.931161E+03  mag=    67.0000
   1 F= -.93116152E+03 E0= -.93115719E+03  d E =-.866621E-02  mag=    67.0000

       N       E                     dE             d eps       ncg     rms          rms(c)
...
DAV:  11    -0.931160771584E+03    0.41409E-04   -0.92059E-03  3015   0.200E-01    0.932E-01
DAV:  12    -0.931160870047E+03   -0.98463E-04   -0.45421E-03  2055   0.115E-01    0.320E-01
DAV:  13    -0.931161988988E+03   -0.11189E-02   -0.55476E-03  2670   0.129E-01    0.816E-01
DAV:  14    -0.931160854205E+03    0.11348E-02   -0.33176E-03  1860   0.109E-01    0.197E-01
DAV:  15    -0.931161622536E+03   -0.76833E-03   -0.13949E-03  1725   0.823E-02    0.400E-01
DAV:  16    -0.931161519704E+03    0.10283E-03   -0.39412E-04  1305   0.644E-02
   1 F= -.93116152E+03 E0= -.93115719E+03  d E =-.866621E-02  mag=    67.0000

  free  energy   TOTEN  =      -931.16151970 eV
  energy  without entropy=     -931.15285350  energy(sigma->0) =     -931.15718660
```

It started from PET-OMat's structure, with the bonds round one or two ions bent to hold the extra charge, slightly shaken. In 11 steps F fell by 0.52 eV, E0 ended at −931.1572 eV, and the largest force ended at 0.048 eV/Å. The cell's moment is 67.00 μB, against 72.00 without the defect. The relaxation and the second sampling of k took 19 min of wall time on 60 CPU cores.

Its atoms are O 1 to 8, Na 9 to 17, Cl 18 to 81 and Cr 82 to 104. These are the relaxed atoms nearest to the defect, and any others that moved far, with the moments that VASP found in their spheres.

| Atom | From the defect (Å) | Offset x, y, z (Å) | Moved (Å) | Moment (μB) |
|---|---|---|---|---|
| Na13 (the defect's) | 0.00 | 0.00 0.00 0.00 | 0.09 | 0.00 |
| Cl40 | 2.55 | 1.24 −0.92 2.03 | 0.30 | −0.02 |
| Cl55 | 2.59 | −1.79 0.69 1.74 | 0.27 | −0.02 |
| Cl65 | 2.61 | −1.51 1.16 −1.79 | 0.26 | −0.01 |
| Cl48 | 2.62 | 1.64 −1.04 −1.75 | 0.24 | −0.02 |
| Cl45 | 2.62 | 1.13 2.36 −0.09 | 0.36 | −0.06 |
| Cl60 | 2.64 | −1.33 −2.18 −0.67 | 0.30 | −0.01 |
| Cr95 | 3.38 | −0.47 −0.20 3.34 | 0.03 | 2.74 |
| Cr91 | 3.54 | −0.18 3.02 −1.84 | 0.04 | 2.52 |
| Cr86 | 3.56 | 0.41 −2.97 −1.92 | 0.07 | 2.61 |
| Na15 | 3.98 | −2.17 −1.13 −3.14 | 0.25 | 0.00 |
| Cl29 | 4.23 | 1.62 −3.90 −0.03 | 0.09 | −0.02 |
| Cl35 | 4.23 | 0.69 1.86 3.74 | 0.07 | −0.04 |
| Cl47 | 4.29 | 1.51 2.21 −3.36 | 0.04 | −0.03 |

These pairs are much closer than any of their kind in the perfect crystal: Na–Na at 3.98 Å.

VASP's levels round the last filled one were these, in eV.

```
 spin component 1
 k-point     1 :       0.2300   -0.2720   -0.3750
  band No.  band energies     occupation
    469       2.2008      1.00000
    470       2.2208      1.00000
    471       2.2323      1.00000
    472       2.2586      0.99991
    473       2.2689      0.99872
    474       2.3011      0.77056
    475       2.3220      0.23056
    476       2.3608      0.00025
    477       4.0699      0.00000
    478       4.1734      0.00000
    479       4.2881      0.00000
    480       4.3055      0.00000
 spin component 2
 k-point     1 :       0.2300   -0.2720   -0.3750
  band No.  band energies     occupation
    402       1.2906      1.00000
    403       1.3762      1.00000
    404       1.4192      1.00000
    405       1.6092      1.00000
    406       1.6663      1.00000
    407       1.7309      1.00000
    408       5.3135      0.00000
    409       5.3903      0.00000
    410       5.4133      0.00000
    411       5.4222      0.00000
    412       5.4506      0.00000
    413       5.4600      0.00000
```

The mean potential at the atoms differs from the perfect cell's so that +0.142 eV is added to each, and the perfect cell's highest filled level, 2.559 eV, is taken away. The shares are from VASP's projections on the atoms.

| Spin | Band | Level (eV) | Filling | Atoms spanned | Largest shares |
|---|---|---|---|---|---|
| up | 474 | −0.12 | 0.77 | 14.6 | O3 13%, O6 11%, O1 10% |
| up | 475 | −0.09 | 0.23 | 9.4 | O7 23%, Cr86 16%, Cr87 9% |
| up | 477 | 1.65 | 0.00 | 2.3 | Cr92 65%, Cr102 6%, Cl18 5% |
| down | 407 | −0.69 | 1.00 | 3.3 | Cl55 42%, Cl40 35%, Cl54 5% |
| down | 408 | 2.90 | 0.00 | 3.7 | Cr92 46%, Cr102 16%, Cr87 14% |

The orbital that holds the hole, or part of it, spans 14.6 atoms and lies near the valence band's edge, so the hole has gone to the band. From this start the defect doesn't localise that carrier, so this isn't counted as a charge state of its own. The carrier is taken as free, which leaves out any weaker binding.

##### Charge −1

VASP printed this energy after each step of the relaxation, in eV, and then these last iterations.

```
   1 F= -.92711242E+03 E0= -.92711242E+03  d E =-.170393E-15  mag=    68.0001
   1 F= -.92837336E+03 E0= -.92837336E+03  d E =-.928373E+03  mag=    68.0044
   2 F= -.92858646E+03 E0= -.92858646E+03  d E =-.928586E+03  mag=    67.9993
   3 F= -.92865818E+03 E0= -.92865818E+03  d E =-.928658E+03  mag=    67.9994
   4 F= -.92868554E+03 E0= -.92868554E+03  d E =-.928686E+03  mag=    68.0002
   5 F= -.92870005E+03 E0= -.92870005E+03  d E =-.928700E+03  mag=    68.0002
   6 F= -.92870764E+03 E0= -.92870764E+03  d E =-.928708E+03  mag=    67.9998
   7 F= -.92871050E+03 E0= -.92871050E+03  d E =-.928711E+03  mag=    68.0000
   8 F= -.92871176E+03 E0= -.92871176E+03  d E =-.928712E+03  mag=    68.0001
   1 F= -.92871225E+03 E0= -.92871225E+03  d E =-.131858E-16  mag=    68.0000

       N       E                     dE             d eps       ncg     rms          rms(c)
...
DAV:   5    -0.928720239364E+03   -0.13657E-02   -0.16778E-01  3645   0.120E+00    0.101E+00
DAV:   6    -0.928719608599E+03    0.63077E-03   -0.23102E-02  3720   0.438E-01    0.721E-01
DAV:   7    -0.928716778298E+03    0.28303E-02   -0.84426E-03  3555   0.260E-01    0.465E-01
DAV:   8    -0.928713496498E+03    0.32818E-02   -0.51417E-03  3270   0.238E-01    0.202E-01
DAV:   9    -0.928712402384E+03    0.10941E-02   -0.39840E-03  3030   0.196E-01    0.160E-01
DAV:  10    -0.928712254261E+03    0.14812E-03   -0.12950E-03  2205   0.841E-02
   1 F= -.92871225E+03 E0= -.92871225E+03  d E =-.131858E-16  mag=    68.0000

  free  energy   TOTEN  =      -928.71225426 eV
  energy  without entropy=     -928.71225426  energy(sigma->0) =     -928.71225426
```

It has 1 hole more than the nominal charges would give. It started from the perfect crystal's positions, with the bonds round one or two ions bent to hold the extra charge, slightly shaken. In 10 steps F fell by 1.60 eV, E0 ended at −928.7123 eV, and the largest force ended at 0.040 eV/Å. The cell's moment is 68.00 μB, against 72.00 without the defect. The relaxation and the second sampling of k took 39 min of wall time on 60 CPU cores.

Its atoms are O 1 to 8, Na 9 to 17, Cl 18 to 81 and Cr 82 to 104. These are the relaxed atoms nearest to the defect, and any others that moved far, with the moments that VASP found in their spheres.

| Atom | From the defect (Å) | Offset x, y, z (Å) | Moved (Å) | Moment (μB) |
|---|---|---|---|---|
| Na13 (the defect's) | 0.00 | 0.00 0.00 0.00 | 0.13 | 0.00 |
| O8 | 2.26 | 0.96 −0.74 −1.91 | 0.34 | −0.37 |
| Cl74 | 2.56 | 1.36 2.17 0.10 | 0.23 | 0.00 |
| Cl46 | 2.56 | −1.46 1.12 1.78 | 0.33 | −0.01 |
| Cl27 | 2.61 | −1.18 −2.28 0.47 | 0.24 | −0.02 |
| Cl66 | 2.62 | 1.79 −1.10 1.57 | 0.19 | −0.01 |
| Cl41 | 2.66 | −1.74 0.54 −1.94 | 0.36 | −0.01 |
| Cr89 | 3.22 | 0.04 −0.20 −3.21 | 0.13 | 2.30 |
| Cr104 | 3.50 | −0.07 2.98 1.83 | 0.04 | 2.71 |
| Cr98 | 3.62 | 0.53 −3.05 1.89 | 0.04 | 2.72 |
| Na14 | 3.69 | 2.79 −1.93 −1.46 | 0.16 | 0.00 |
| Na9 | 3.90 | −3.13 −1.82 −1.46 | 0.18 | 0.00 |
| Cl69 | 3.92 | 1.22 1.87 −3.22 | 0.12 | −0.04 |
| Na12 | 3.94 | −2.09 −1.15 3.14 | 0.28 | 0.00 |

These pairs are much closer than any of their kind in the perfect crystal: Na–Na at 3.69 Å, Na–Na at 3.90 Å and Na–Na at 3.94 Å.

VASP's levels round the last filled one were these, in eV.

```
 spin component 1
 k-point     1 :       0.2300   -0.2720   -0.3750
  band No.  band energies     occupation
    470       2.3207      1.00000
    471       2.3703      1.00000
    472       2.4091      1.00000
    473       2.4752      1.00000
    474       2.6559      1.00000
    475       2.6788      1.00000
    476       3.0148      0.00000
    477       4.1787      0.00000
    478       4.2114      0.00000
    479       4.2495      0.00000
    480       4.2766      0.00000
    481       4.2905      0.00000
 spin component 2
 k-point     1 :       0.2300   -0.2720   -0.3750
  band No.  band energies     occupation
    402       1.2344      1.00000
    403       1.2957      1.00000
    404       1.3446      1.00000
    405       1.3957      1.00000
    406       1.4679      1.00000
    407       1.6761      1.00000
    408       5.2304      0.00000
    409       5.2421      0.00000
    410       5.3066      0.00000
    411       5.3469      0.00000
    412       5.3567      0.00000
    413       5.3751      0.00000
```

The mean potential at the atoms differs from the perfect cell's so that +0.063 eV is added to each, and the perfect cell's highest filled level, 2.559 eV, is taken away. The shares are from VASP's projections on the atoms.

| Spin | Band | Level (eV) | Filling | Atoms spanned | Largest shares |
|---|---|---|---|---|---|
| up | 474 | 0.16 | 1.00 | 5.6 | O1 31%, O3 18%, Cr98 15% |
| up | 475 | 0.18 | 1.00 | 5.4 | O3 33%, O1 17%, Cr104 13% |
| up | 476 | 0.52 | 0.00 | 2.3 | O8 47%, Cr89 46% |
| up | 477 | 1.68 | 0.00 | 5.2 | Cr89 40%, Cr101 15%, Cr95 6% |
| down | 407 | −0.82 | 1.00 | 3.1 | O3 50%, Cl46 25%, Cl64 5% |
| down | 408 | 2.73 | 0.00 | 2.2 | Cr89 65%, Cr84 11%, Cr90 8% |

VASP's potentials at the atoms were these, in eV.

```
       1 -74.5753       2 -74.8604       3 -74.5041       4 -74.8378       5 -74.8398
       6 -74.7053       7 -74.8203       8 -76.0333       9 -49.9981      10 -50.0541
      11 -50.1985      12 -49.8626      13 -48.8786      14 -50.3630      15 -50.1360
      16 -49.9186      17 -49.8817      18 -95.9915      19 -95.9084      20 -95.6075
      21 -96.0872      22 -96.2932      23 -95.9834      24 -96.0403      25 -95.8996
      26 -95.6940      27 -94.8321      28 -95.8256      29 -95.6443      30 -95.3694
      31 -95.9415      32 -96.1114      33 -95.9826      34 -95.9632      35 -95.9559
      36 -95.5352      37 -96.0846      38 -96.0239      39 -95.9546      40 -96.0130
      41 -95.0328      42 -95.6842      43 -95.7665      44 -95.7290      45 -95.6454
      46 -94.6295      47 -95.9913      48 -96.0155      49 -95.9204      50 -95.6316
      51 -95.7665      52 -95.6436      53 -96.0568      54 -96.1081      55 -96.0090
      56 -95.9790      57 -95.9986      58 -95.5621      59 -95.9818      60 -95.9040
      61 -95.5201      62 -95.7125      63 -95.6636      64 -95.9583      65 -96.0688
      66 -94.8501      67 -95.8731      68 -95.6638      69 -96.1839      70 -96.1017
      71 -96.0265      72 -95.9496      73 -96.0372      74 -94.4275      75 -95.9266
      76 -95.9325      77 -95.4966      78 -95.6430      79 -95.7523      80 -95.9488
      81 -96.0550      82-159.4210      83-158.7651      84-159.3356      85-158.6465
      86-158.8201      87-158.7981      88-159.3934      89-159.7521      90-159.3616
      91-158.8410      92-158.8376      93-159.3040      94-158.8522      95-159.4183
      96-158.8056      97-158.6036      98-158.3698      99-159.2680     100-158.8793
     101-159.4211     102-158.8488     103-158.6002     104-158.4384
```

The point-charge model gives +0.273 eV for the images. Beyond 6.01 Å the 55 far atoms' potentials differ from the model's by +0.047 V, with a scatter of 0.039 V. So E_corr = 0.273 − (−1)(0.047) = +0.320 eV.

E_defect − E_perfect = −928.7123 − (−944.0088) = 15.297 eV.

With the second sampling of k the same atoms gave this.

```
   1 F= -.92871158E+03 E0= -.92871158E+03  d E =-.121928E-31  mag=    68.0002
```

There the difference is −928.7116 − (−944.0068) = 15.295 eV. The error bar is √(0.001² + 0.039² + 0.002²), which is rounded to 0.04 eV.

Against the pure elements, with E_F = 0, E_f = 15.297 + (0.320) − (−3.278) + (−12.113) + (−1)(2.575) = 4.21 ± 0.04 eV. It becomes 4.21 − (−4.02) + (−7.11) = 1.12 eV when O-rich and 4.21 − (−2.46) + (−2.45) = 4.22 eV when O-poor.

##### Charge −2, from Cr1

VASP printed this energy after each step of the relaxation, in eV, and then these last iterations.

```
   1 F= -.92453706E+03 E0= -.92453706E+03  d E =-.331034E-33  mag=    69.0000
   1 F= -.92605941E+03 E0= -.92605941E+03  d E =-.926059E+03  mag=    69.0000
   2 F= -.92617773E+03 E0= -.92617773E+03  d E =-.926178E+03  mag=    69.0000
   3 F= -.92620892E+03 E0= -.92620892E+03  d E =-.926209E+03  mag=    69.0000
   4 F= -.92622046E+03 E0= -.92622046E+03  d E =-.926220E+03  mag=    69.0000
   5 F= -.92622841E+03 E0= -.92622841E+03  d E =-.926228E+03  mag=    69.0000
   6 F= -.92623176E+03 E0= -.92623176E+03  d E =-.926232E+03  mag=    69.0000
   7 F= -.92623344E+03 E0= -.92623344E+03  d E =-.926233E+03  mag=    69.0000
   8 F= -.92623358E+03 E0= -.92623358E+03  d E =-.926234E+03  mag=    69.0000
   1 F= -.92623358E+03 E0= -.92623358E+03  d E =-.105642E-12  mag=    69.0000
   1 F= -.92623398E+03 E0= -.92623398E+03  d E =-.531836E-16  mag=    69.0000

       N       E                     dE             d eps       ncg     rms          rms(c)
...
DAV:   8    -0.926235495535E+03    0.22921E-02   -0.30940E-03  2655   0.187E-01    0.164E-01
DAV:   9    -0.926234833035E+03    0.66250E-03   -0.21479E-03  2430   0.124E-01    0.112E-01
DAV:  10    -0.926234490878E+03    0.34216E-03   -0.88448E-04  1845   0.835E-02    0.892E-02
DAV:  11    -0.926234252509E+03    0.23837E-03   -0.33358E-04  1395   0.840E-02    0.620E-02
DAV:  12    -0.926234003921E+03    0.24859E-03   -0.10723E-03  1800   0.943E-02    0.460E-02
DAV:  13    -0.926233978067E+03    0.25854E-04   -0.61689E-04  1500   0.746E-02
   1 F= -.92623398E+03 E0= -.92623398E+03  d E =-.531836E-16  mag=    69.0000

  free  energy   TOTEN  =      -926.23397807 eV
  energy  without entropy=     -926.23397807  energy(sigma->0) =     -926.23397807
```

At this charge every ion could keep its nominal one. It started from the perfect crystal's positions, slightly shaken. In 11 steps F fell by 1.70 eV, E0 ended at −926.2340 eV, and the largest force ended at 0.012 eV/Å. The cell's moment is 69.00 μB, against 72.00 without the defect. The relaxation and the second sampling of k took 28 min of wall time on 60 CPU cores.

Its atoms are O 1 to 8, Na 9 to 17, Cl 18 to 81 and Cr 82 to 104. These are the relaxed atoms nearest to the defect, and any others that moved far, with the moments that VASP found in their spheres.

| Atom | From the defect (Å) | Offset x, y, z (Å) | Moved (Å) | Moment (μB) |
|---|---|---|---|---|
| Na13 (the defect's) | 0.00 | 0.00 0.00 0.00 | 0.08 | 0.00 |
| Cl40 | 2.57 | 1.24 −0.97 2.03 | 0.27 | −0.01 |
| Cl45 | 2.59 | 1.21 2.29 −0.05 | 0.33 | 0.01 |
| Cl55 | 2.60 | −1.80 0.66 1.76 | 0.29 | 0.00 |
| Cl65 | 2.60 | −1.52 1.13 −1.78 | 0.30 | −0.01 |
| Cl48 | 2.62 | 1.67 −1.05 −1.74 | 0.23 | −0.01 |
| Cl60 | 2.65 | −1.31 −2.23 −0.61 | 0.27 | −0.01 |
| Cr95 | 3.39 | −0.46 −0.23 3.35 | 0.02 | 2.74 |
| Cr91 | 3.50 | −0.14 2.98 −1.83 | 0.03 | 2.71 |
| Cr86 | 3.58 | 0.44 −3.01 −1.90 | 0.06 | 2.72 |
| Na15 | 3.90 | −2.07 −1.15 −3.10 | 0.31 | 0.00 |
| Cl35 | 4.21 | 0.70 1.83 3.73 | 0.04 | −0.04 |
| Cl29 | 4.29 | 1.66 −3.95 0.01 | 0.06 | −0.01 |
| Cl47 | 4.30 | 1.56 2.19 −3.36 | 0.02 | −0.03 |

These pairs are much closer than any of their kind in the perfect crystal: Na–Na at 3.90 Å.

VASP's levels round the last filled one were these, in eV.

```
 spin component 1
 k-point     1 :       0.2300   -0.2720   -0.3750
  band No.  band energies     occupation
    471       2.2191      1.00000
    472       2.2975      1.00000
    473       2.3633      1.00000
    474       2.4000      1.00000
    475       2.7187      1.00000
    476       2.7931      1.00000
    477       4.1083      0.00000
    478       4.1211      0.00000
    479       4.1870      0.00000
    480       4.1998      0.00000
    481       4.2332      0.00000
    482       4.2524      0.00000
 spin component 2
 k-point     1 :       0.2300   -0.2720   -0.3750
  band No.  band energies     occupation
    402       1.5909      1.00000
    403       1.6264      1.00000
    404       1.7315      1.00000
    405       1.8337      1.00000
    406       1.8963      1.00000
    407       1.9245      1.00000
    408       5.1971      0.00000
    409       5.2315      0.00000
    410       5.2667      0.00000
    411       5.3242      0.00000
    412       5.3292      0.00000
    413       5.4337      0.00000
```

The mean potential at the atoms differs from the perfect cell's so that +0.051 eV is added to each, and the perfect cell's highest filled level, 2.559 eV, is taken away. The shares are from VASP's projections on the atoms.

| Spin | Band | Level (eV) | Filling | Atoms spanned | Largest shares |
|---|---|---|---|---|---|
| up | 475 | 0.21 | 1.00 | 3.1 | O7 48%, Cr86 23%, Cr87 19% |
| up | 476 | 0.28 | 1.00 | 3.2 | O5 48%, Cr91 21%, Cr92 19% |
| up | 477 | 1.60 | 0.00 | 3 | Cr89 57%, Cr84 8%, Cl72 6% |
| up | 478 | 1.61 | 0.00 | 3 | Cr84 56%, Cr89 10%, Cl56 7% |
| up | 479 | 1.68 | 0.00 | 4.7 | Cr84 39%, Cr89 20%, Cr99 11% |
| up | 480 | 1.69 | 0.00 | 6.6 | Cr89 30%, Cr99 16%, Cr93 15% |
| down | 407 | −0.58 | 1.00 | 2.6 | Cl45 60%, Cl55 10%, O5 4% |
| down | 408 | 2.69 | 0.00 | 5 | Cr89 29%, Cr99 22%, Cr84 20% |

VASP's potentials at the atoms were these, in eV.

```
       1 -74.9985       2 -74.8156       3 -74.9888       4 -74.7603       5 -74.3728
       6 -75.0768       7 -74.5199       8 -75.0798       9 -50.3267      10 -50.2925
      11 -50.2823      12 -49.9650      13 -48.5331      14 -50.3351      15 -49.7621
      16 -50.3952      17 -50.1102      18 -95.9611      19 -95.8272      20 -95.8054
      21 -96.0228      22 -96.2975      23 -96.1250      24 -95.7944      25 -96.2272
      26 -95.7445      27 -96.2188      28 -95.9759      29 -95.2517      30 -95.9370
      31 -95.6247      32 -95.5869      33 -96.1858      34 -95.9479      35 -95.6063
      36 -95.7912      37 -95.6989      38 -96.2649      39 -96.0811      40 -94.2951
      41 -96.2381      42 -95.6690      43 -96.2106      44 -95.9783      45 -93.8163
      46 -95.9139      47 -95.7045      48 -94.5936      49 -96.1180      50 -96.1375
      51 -96.0981      52 -95.2894      53 -96.2793      54 -95.6901      55 -94.2267
      56 -96.0832      57 -95.9981      58 -95.9587      59 -95.9560      60 -94.3741
      61 -95.6742      62 -95.6190      63 -96.1302      64 -96.1210      65 -94.4254
      66 -96.2259      67 -96.1194      68 -95.5010      69 -96.2931      70 -96.0236
      71 -95.7981      72 -96.1406      73 -95.9904      74 -95.9604      75 -95.9308
      76 -95.5415      77 -95.6972      78 -95.7051      79 -96.0734      80 -96.1844
      81 -95.6657      82-159.0495      83-159.0668      84-159.5478      85-159.0721
      86-158.1773      87-158.5952      88-159.0687      89-159.5533      90-159.0859
      91-158.2188      92-158.5682      93-159.4402      94-158.7300      95-158.5494
      96-158.7874      97-158.9641      98-159.0123      99-159.4579     100-158.7214
     101-159.2555     102-158.8209     103-158.9319     104-159.0032
```

The point-charge model gives +1.093 eV for the images. Beyond 6.01 Å the 59 far atoms' potentials differ from the model's by +0.070 V, with a scatter of 0.068 V. So E_corr = 1.093 − (−2)(0.070) = +1.232 eV.

E_defect − E_perfect = −926.2340 − (−944.0088) = 17.775 eV.

With the second sampling of k the same atoms gave this.

```
   1 F= -.92623469E+03 E0= -.92623469E+03  d E =-.914243E-25  mag=    69.0000
```

There the difference is −926.2347 − (−944.0068) = 17.772 eV. The error bar is √(0.003² + 0.136² + 0.001²), which is rounded to 0.14 eV.

Against the pure elements, with E_F = 0, E_f = 17.775 + (1.232) − (−3.278) + (−12.113) + (−2)(2.575) = 5.02 ± 0.14 eV. It becomes 5.02 − (−4.02) + (−7.11) = 1.93 eV when O-rich and 5.02 − (−2.46) + (−2.45) = 5.03 eV when O-poor.

##### Its transition levels

Its lowest states cross where E_F = (5.02 − (4.21))/1 = 0.82 eV, from −1 to −2.

#### The Cr vacancy, on site Cr3

##### Charge 0

VASP printed this energy after each step of the relaxation, in eV, and then these last iterations.

```
   1 F= -.92302890E+03 E0= -.92302521E+03  d E =-.738966E-02  mag=    66.0000
   1 F= -.92346408E+03 E0= -.92346102E+03  d E =-.923464E+03  mag=    66.0000
   2 F= -.92352741E+03 E0= -.92352418E+03  d E =-.923527E+03  mag=    66.0000
   3 F= -.92355119E+03 E0= -.92354781E+03  d E =-.923551E+03  mag=    66.0000
   4 F= -.92356504E+03 E0= -.92356149E+03  d E =-.923565E+03  mag=    66.0000
   5 F= -.92357301E+03 E0= -.92356939E+03  d E =-.923573E+03  mag=    66.0000
   6 F= -.92358140E+03 E0= -.92357769E+03  d E =-.923581E+03  mag=    66.0000
   7 F= -.92357381E+03 E0= -.92356973E+03  d E =-.923574E+03  mag=    66.0000
   8 F= -.92359068E+03 E0= -.92358674E+03  d E =-.923591E+03  mag=    66.0000
   9 F= -.92359368E+03 E0= -.92358969E+03  d E =-.923594E+03  mag=    66.0000
  10 F= -.92359487E+03 E0= -.92359089E+03  d E =-.923595E+03  mag=    66.0000
  11 F= -.92359758E+03 E0= -.92359370E+03  d E =-.923598E+03  mag=    66.0000
  12 F= -.92359752E+03 E0= -.92359367E+03  d E =-.923598E+03  mag=    66.0000
  13 F= -.92359920E+03 E0= -.92359523E+03  d E =-.923599E+03  mag=    66.0000
  14 F= -.92359874E+03 E0= -.92359475E+03  d E =-.923599E+03  mag=    66.0000
  15 F= -.92360017E+03 E0= -.92359619E+03  d E =-.923600E+03  mag=    66.0000
   1 F= -.92360085E+03 E0= -.92359692E+03  d E =-.785365E-02  mag=    66.0000
   1 F= -.92356512E+03 E0= -.92356121E+03  d E =-.781714E-02  mag=    66.0000
   1 F= -.92360084E+03 E0= -.92359728E+03  d E =-.711980E-02  mag=    66.0000

       N       E                     dE             d eps       ncg     rms          rms(c)
...
DAV:  17    -0.923598295404E+03    0.92865E-02   -0.60544E-02  3285   0.414E-01    0.857E-01
DAV:  18    -0.923601800854E+03   -0.35054E-02   -0.14415E-02  2760   0.243E-01    0.529E-01
DAV:  19    -0.923601706751E+03    0.94103E-04   -0.82974E-03  2925   0.171E-01    0.574E-01
DAV:  20    -0.923601129951E+03    0.57680E-03   -0.37608E-03  2250   0.141E-01    0.626E-01
DAV:  21    -0.923600747748E+03    0.38220E-03   -0.42515E-03  2805   0.136E-01    0.370E-01
DAV:  22    -0.923600839062E+03   -0.91315E-04   -0.12183E-03  1845   0.969E-02
   1 F= -.92360084E+03 E0= -.92359728E+03  d E =-.711980E-02  mag=    66.0000

  free  energy   TOTEN  =      -923.60083906 eV
  energy  without entropy=     -923.59371926  energy(sigma->0) =     -923.59727916
```

It started from PET-MAD's structure, with the bonds round one or two ions bent to hold the extra charge, slightly shaken. In 19 steps F fell by 0.57 eV, E0 ended at −923.5973 eV, and the largest force ended at 0.060 eV/Å. The cell's moment is 66.00 μB, against 72.00 without the defect. The relaxation and the second sampling of k took 81 min of wall time on 60 CPU cores.

Its atoms are O 1 to 8, Na 9 to 16, Cl 17 to 80 and Cr 81 to 103. These are the relaxed atoms nearest to the defect, and any others that moved far, with the moments that VASP found in their spheres.

| Atom | From the defect (Å) | Offset x, y, z (Å) | Moved (Å) | Moment (μB) |
|---|---|---|---|---|
| O8 | 2.03 | 0.88 −0.51 −1.76 | 0.28 | −0.38 |
| Cl45 | 2.45 | −1.41 1.05 1.72 | 0.16 | −0.02 |
| Cl73 | 2.46 | 1.24 2.12 0.17 | 0.11 | −0.08 |
| Cl26 | 2.51 | −1.18 −2.14 0.56 | 0.20 | −0.02 |
| Cl65 | 2.55 | 1.70 −1.03 1.60 | 0.15 | −0.03 |
| Cl40 | 2.69 | −1.84 0.71 −1.83 | 0.33 | −0.02 |
| Cr88 | 3.00 | −0.09 −0.03 −3.00 | 0.15 | 2.08 |
| Na13 | 3.29 | 2.61 −1.69 −1.10 | 0.49 | 0.00 |
| Cr103 | 3.42 | −0.14 2.88 1.84 | 0.15 | 2.48 |
| Cr97 | 3.55 | 0.47 −2.93 1.95 | 0.05 | 2.59 |
| Na9 | 3.80 | −3.16 −1.67 −1.29 | 0.31 | 0.00 |
| Cl68 | 3.89 | 1.11 2.04 −3.12 | 0.16 | −0.03 |
| Na12 | 3.98 | −2.18 −1.10 3.14 | 0.34 | 0.00 |
| Cl21 | 4.15 | −1.16 −2.09 −3.39 | 0.12 | −0.03 |

VASP's levels round the last filled one were these, in eV.

```
 spin component 1
 k-point     1 :       0.2300   -0.2720   -0.3750
  band No.  band energies     occupation
    465       2.2326      1.00000
    466       2.2545      1.00000
    467       2.2650      1.00000
    468       2.2884      1.00000
    469       2.3009      0.99991
    470       2.3403      0.83162
    471       2.3675      0.16847
    472       2.4627      0.00000
    473       3.2644      0.00000
    474       4.1252      0.00000
    475       4.1910      0.00000
    476       4.2125      0.00000
 spin component 2
 k-point     1 :       0.2300   -0.2720   -0.3750
  band No.  band energies     occupation
    399       1.0249      1.00000
    400       1.1621      1.00000
    401       1.2268      1.00000
    402       1.3121      1.00000
    403       1.4200      1.00000
    404       1.5908      1.00000
    405       5.1355      0.00000
    406       5.1546      0.00000
    407       5.2556      0.00000
    408       5.2929      0.00000
    409       5.3380      0.00000
    410       5.3530      0.00000
```

The mean potential at the atoms differs from the perfect cell's so that +0.205 eV is added to each, and the perfect cell's highest filled level, 2.559 eV, is taken away. The shares are from VASP's projections on the atoms.

| Spin | Band | Level (eV) | Filling | Atoms spanned | Largest shares |
|---|---|---|---|---|---|
| up | 470 | −0.01 | 0.83 | 12.6 | O4 18%, O2 12%, O7 9% |
| up | 471 | 0.01 | 0.17 | 7.2 | O1 26%, Cr97 21%, O6 11% |
| up | 472 | 0.11 | 0.00 | 5.7 | Cr103 28%, O3 23%, O8 13% |
| up | 473 | 0.91 | 0.00 | 2.3 | Cr88 54%, O8 37%, Cl50 3% |
| down | 404 | −0.76 | 1.00 | 4.1 | Cl26 38%, Cl45 27%, Cl73 14% |
| down | 405 | 2.78 | 0.00 | 1.6 | Cr88 78%, O8 6%, Cr83 3% |

The orbital that holds the hole, or part of it, spans 12.6 atoms and lies near the valence band's edge, so the hole has gone to the band. From this start the defect doesn't localise that carrier, so this isn't counted as a charge state of its own. The carrier is taken as free, which leaves out any weaker binding.

##### Charge −1

VASP printed this energy after each step of the relaxation, in eV, and then these last iterations.

```
   1 F= -.91994640E+03 E0= -.91994215E+03  d E =-.849367E-02  mag=    67.0000
   1 F= -.92087144E+03 E0= -.92086693E+03  d E =-.920871E+03  mag=    66.9999
   2 F= -.92100741E+03 E0= -.92100290E+03  d E =-.921007E+03  mag=    67.0001
   3 F= -.92109122E+03 E0= -.92108668E+03  d E =-.921091E+03  mag=    67.0000
   4 F= -.92113192E+03 E0= -.92112745E+03  d E =-.921132E+03  mag=    67.0001
   5 F= -.92115644E+03 E0= -.92115213E+03  d E =-.921156E+03  mag=    67.0000
   6 F= -.92116811E+03 E0= -.92116411E+03  d E =-.921168E+03  mag=    67.0000
   7 F= -.92117268E+03 E0= -.92116861E+03  d E =-.921173E+03  mag=    67.0000
   8 F= -.92117827E+03 E0= -.92117433E+03  d E =-.921178E+03  mag=    67.0000
   9 F= -.92114329E+03 E0= -.92113958E+03  d E =-.921143E+03  mag=    67.0000
  10 F= -.92118386E+03 E0= -.92117985E+03  d E =-.921184E+03  mag=    67.0000
  11 F= -.92117794E+03 E0= -.92117431E+03  d E =-.921178E+03  mag=    67.0000
  12 F= -.92119005E+03 E0= -.92118624E+03  d E =-.921190E+03  mag=    67.0000
  13 F= -.92119416E+03 E0= -.92119031E+03  d E =-.921194E+03  mag=    67.0000
  14 F= -.92119801E+03 E0= -.92119423E+03  d E =-.921198E+03  mag=    67.0000
  15 F= -.92119974E+03 E0= -.92119599E+03  d E =-.921200E+03  mag=    67.0000
  16 F= -.92119981E+03 E0= -.92119609E+03  d E =-.921200E+03  mag=    67.0000
  17 F= -.92119887E+03 E0= -.92119534E+03  d E =-.921199E+03  mag=    67.0000
  18 F= -.92120430E+03 E0= -.92120071E+03  d E =-.921204E+03  mag=    67.0000
  19 F= -.92120465E+03 E0= -.92120102E+03  d E =-.921205E+03  mag=    67.0000
  20 F= -.92120929E+03 E0= -.92120574E+03  d E =-.921209E+03  mag=    67.0000
  21 F= -.92120316E+03 E0= -.92119954E+03  d E =-.921203E+03  mag=    67.0000
  22 F= -.92120961E+03 E0= -.92120597E+03  d E =-.921210E+03  mag=    67.0000
   1 F= -.92120986E+03 E0= -.92120627E+03  d E =-.718338E-02  mag=    67.0000

       N       E                     dE             d eps       ncg     rms          rms(c)
...
DAV:  10    -0.921208591936E+03    0.36777E-03   -0.20094E-02  3315   0.230E-01    0.117E+00
DAV:  11    -0.921210115985E+03   -0.15240E-02   -0.12793E-02  3270   0.224E-01    0.101E+00
DAV:  12    -0.921210071306E+03    0.44678E-04   -0.12401E-02  2940   0.163E-01    0.989E-01
DAV:  13    -0.921210449363E+03   -0.37806E-03   -0.35665E-03  2505   0.134E-01    0.776E-01
DAV:  14    -0.921209793177E+03    0.65619E-03   -0.12123E-03  1725   0.711E-02    0.461E-01
DAV:  15    -0.921209860876E+03   -0.67699E-04   -0.11114E-03  1455   0.803E-02
   1 F= -.92120986E+03 E0= -.92120627E+03  d E =-.718338E-02  mag=    67.0000

  free  energy   TOTEN  =      -921.20986088 eV
  energy  without entropy=     -921.20267750  energy(sigma->0) =     -921.20626919
```

It has 2 holes more than the nominal charges would give. It started from the perfect crystal's positions, with the bonds round one or two ions bent to hold the extra charge, slightly shaken. In 24 steps F fell by 1.26 eV, E0 ended at −921.2063 eV, and the largest force ended at 0.029 eV/Å. The cell's moment is 67.00 μB, against 72.00 without the defect. The relaxation and the second sampling of k took 59 min of wall time on 60 CPU cores.

Its atoms are O 1 to 8, Na 9 to 16, Cl 17 to 80 and Cr 81 to 103. These are the relaxed atoms nearest to the defect, and any others that moved far, with the moments that VASP found in their spheres.

| Atom | From the defect (Å) | Offset x, y, z (Å) | Moved (Å) | Moment (μB) |
|---|---|---|---|---|
| O8 | 2.12 | 0.85 −0.60 −1.85 | 0.35 | −0.35 |
| Cl73 | 2.42 | 1.24 2.08 0.15 | 0.08 | −0.04 |
| Cl26 | 2.47 | −1.14 −2.13 0.53 | 0.17 | −0.02 |
| Cl45 | 2.49 | −1.44 1.09 1.71 | 0.21 | −0.01 |
| Cl65 | 2.61 | 1.69 −0.99 1.73 | 0.22 | −0.02 |
| Cl40 | 2.71 | −1.84 0.70 −1.86 | 0.36 | −0.02 |
| Na13 | 3.04 | 2.55 −1.45 −0.80 | 0.87 | 0.00 |
| Cr88 | 3.06 | −0.11 −0.05 −3.06 | 0.15 | 2.12 |
| Cr103 | 3.44 | −0.12 2.91 1.82 | 0.14 | 2.60 |
| Cr97 | 3.56 | 0.49 −2.94 1.95 | 0.06 | 2.67 |
| Na9 | 3.79 | −3.15 −1.66 −1.29 | 0.32 | 0.00 |
| Na12 | 3.87 | −2.10 −1.10 3.06 | 0.44 | 0.00 |
| Cl68 | 3.90 | 1.11 2.02 −3.14 | 0.15 | −0.03 |
| Cl21 | 4.22 | −1.20 −2.10 −3.46 | 0.18 | −0.03 |

VASP's levels round the last filled one were these, in eV.

```
 spin component 1
 k-point     1 :       0.2300   -0.2720   -0.3750
  band No.  band energies     occupation
    466       2.2544      1.00000
    467       2.3147      1.00000
    468       2.3372      1.00000
    469       2.3548      1.00000
    470       2.3686      1.00000
    471       2.4444      0.82904
    472       2.4713      0.17096
    473       3.3990      0.00000
    474       4.1344      0.00000
    475       4.1828      0.00000
    476       4.2045      0.00000
    477       4.2431      0.00000
 spin component 2
 k-point     1 :       0.2300   -0.2720   -0.3750
  band No.  band energies     occupation
    399       1.1533      1.00000
    400       1.3252      1.00000
    401       1.3515      1.00000
    402       1.4365      1.00000
    403       1.5193      1.00000
    404       1.7657      1.00000
    405       5.2415      0.00000
    406       5.2666      0.00000
    407       5.2900      0.00000
    408       5.2929      0.00000
    409       5.3121      0.00000
    410       5.3331      0.00000
```

The mean potential at the atoms differs from the perfect cell's so that +0.155 eV is added to each, and the perfect cell's highest filled level, 2.559 eV, is taken away. The shares are from VASP's projections on the atoms.

| Spin | Band | Level (eV) | Filling | Atoms spanned | Largest shares |
|---|---|---|---|---|---|
| up | 471 | 0.04 | 0.83 | 6.9 | O1 30%, Cr97 17%, Cr96 11% |
| up | 472 | 0.07 | 0.17 | 9.3 | O3 20%, Cr103 16%, O8 11% |
| up | 473 | 1.00 | 0.00 | 2.3 | Cr88 53%, O8 38%, Cl50 3% |
| down | 404 | −0.64 | 1.00 | 3.4 | Cl45 46%, Cl73 21%, Cl26 19% |
| down | 405 | 2.84 | 0.00 | 3.3 | Cr88 52%, Cr83 17%, Cr92 9% |

Some of these orbitals are only partly filled, so a further distortion or another spin state could lower the energy.

VASP's potentials at the atoms were these, in eV.

```
       1 -75.3300       2 -74.8966       3 -75.5648       4 -74.8846       5 -74.9428
       6 -75.0145       7 -74.9109       8 -76.1386       9 -49.9425      10 -50.4010
      11 -50.2362      12 -49.9410      13 -50.1276      14 -50.2953      15 -49.9631
      16 -49.9565      17 -96.1023      18 -95.8828      19 -95.6423      20 -96.0383
      21 -96.1031      22 -96.0492      23 -96.0587      24 -95.9487      25 -95.7453
      26 -94.5800      27 -96.0638      28 -95.7009      29 -95.5479      30 -96.0192
      31 -96.1658      32 -96.2005      33 -96.0549      34 -95.9469      35 -95.4622
      36 -96.0715      37 -96.0498      38 -96.0133      39 -96.0118      40 -94.9627
      41 -95.7457      42 -95.9191      43 -95.9002      44 -95.7093      45 -94.5121
      46 -96.1053      47 -96.0556      48 -96.1685      49 -95.8007      50 -95.7685
      51 -95.6320      52 -95.9404      53 -95.9605      54 -96.0196      55 -96.0406
      56 -95.9885      57 -95.6491      58 -96.0744      59 -95.9806      60 -95.7334
      61 -95.8017      62 -95.7980      63 -96.2245      64 -96.1421      65 -94.8289
      66 -95.8629      67 -95.6556      68 -96.0201      69 -96.0901      70 -96.0574
      71 -96.0231      72 -96.0812      73 -94.4435      74 -96.0119      75 -96.0128
      76 -95.7428      77 -95.7495      78 -95.9891      79 -96.1491      80 -96.1425
      81-159.4778      82-158.8895      83-159.3412      84-158.8672      85-158.9041
      86-158.8930      87-159.4344      88-159.8292      89-159.3493      90-158.9408
      91-158.9473      92-159.4907      93-158.8664      94-159.3827      95-158.8611
      96-159.0236      97-158.6840      98-159.4295      99-158.8687     100-159.4120
     101-158.9074     102-159.1855     103-158.9941
```

The point-charge model gives +0.273 eV for the images. Beyond 6.01 Å the 56 far atoms' potentials differ from the model's by +0.120 V, with a scatter of 0.062 V. So E_corr = 0.273 − (−1)(0.120) = +0.393 eV.

E_defect − E_perfect = −921.2063 − (−944.0088) = 22.803 eV.

With the second sampling of k the same atoms gave this.

```
   1 F= -.92120836E+03 E0= -.92120484E+03  d E =-.703023E-02  mag=    67.0001
```

There the difference is −921.2048 − (−944.0068) = 22.802 eV. The error bar is √(0.001² + 0.062² + 0.001²), which is rounded to 0.06 eV.

Against the pure elements, with E_F = 0, E_f = 22.803 + (0.393) + (−12.113) + (−1)(2.575) = 8.51 ± 0.06 eV. It becomes 8.51 + (−7.11) = 1.40 eV when O-rich and 8.51 + (−2.45) = 6.05 eV when O-poor.

##### Charge −1, another start, from the atoms of charge −2

VASP printed this energy after each step of the relaxation, in eV, and then these last iterations.

```
   1 F= -.92119196E+03 E0= -.92118809E+03  d E =-.774256E-02  mag=    67.0000
   1 F= -.92120397E+03 E0= -.92120044E+03  d E =-.921204E+03  mag=    67.0000
   2 F= -.92087220E+03 E0= -.92086952E+03  d E =-.920872E+03  mag=    67.0000
   3 F= -.92121054E+03 E0= -.92120732E+03  d E =-.921211E+03  mag=    67.0000
   4 F= -.92113322E+03 E0= -.92113020E+03  d E =-.921133E+03  mag=    67.0000
   5 F= -.92119601E+03 E0= -.92119301E+03  d E =-.921196E+03  mag=    67.0000
   6 F= -.92111099E+03 E0= -.92110810E+03  d E =-.921111E+03  mag=    67.0000
   7 F= -.92113197E+03 E0= -.92112893E+03  d E =-.921132E+03  mag=    67.0000
   8 F= -.92085714E+03 E0= -.92085425E+03  d E =-.920857E+03  mag=    67.0000
   9 F= -.92044982E+03 E0= -.92044564E+03  d E =-.920450E+03  mag=    67.0000
  10 F= -.92025482E+03 E0= -.92025265E+03  d E =-.920255E+03  mag=    67.0000
  11 F= -.92054311E+03 E0= -.92053978E+03  d E =-.920543E+03  mag=    67.0000
  12 F= -.92073613E+03 E0= -.92073277E+03  d E =-.920736E+03  mag=    67.0000
   1 F= -.92075966E+03 E0= -.92075651E+03  d E =-.629855E-02  mag=    67.0000
   1 F= -.92071219E+03 E0= -.92070871E+03  d E =-.694648E-02  mag=    67.0000
   1 F= -.92110382E+03 E0= -.92110041E+03  d E =-.921104E+03  mag=    60.9990
   2 F= -.92119308E+03 E0= -.92118973E+03  d E =-.921193E+03  mag=    60.9991
   3 F= -.92121622E+03 E0= -.92121289E+03  d E =-.921216E+03  mag=    60.9997
   4 F= -.92122248E+03 E0= -.92121915E+03  d E =-.921222E+03  mag=    61.0001
   5 F= -.92122454E+03 E0= -.92122121E+03  d E =-.921225E+03  mag=    61.0009
   1 F= -.92122544E+03 E0= -.92122214E+03  d E =-.659297E-02  mag=    61.0000

       N       E                     dE             d eps       ncg     rms          rms(c)
...
DAV:  19    -0.921224458154E+03    0.31275E-03   -0.41186E-03  2064   0.127E-01    0.126E+00
DAV:  20    -0.921223535945E+03    0.92221E-03   -0.35125E-03  1928   0.857E-02    0.556E-01
DAV:  21    -0.921225020121E+03   -0.14842E-02   -0.19322E-03  1496   0.731E-02    0.148E-01
DAV:  22    -0.921225952633E+03   -0.93251E-03   -0.22874E-03  1728   0.787E-02    0.647E-01
DAV:  23    -0.921225353020E+03    0.59961E-03   -0.87980E-04  1488   0.763E-02    0.387E-01
DAV:  24    -0.921225437544E+03   -0.84524E-04   -0.51730E-04  1224   0.543E-02
   1 F= -.92122544E+03 E0= -.92122214E+03  d E =-.659297E-02  mag=    61.0000

  free  energy   TOTEN  =      -921.22543754 eV
  energy  without entropy=     -921.21884457  energy(sigma->0) =     -921.22214106
```

It started from an earlier relaxed structure of charge −2, whose atoms had ended in other places. In 21 steps F fell by 0.03 eV, E0 ended at −921.2221 eV, and the largest force ended at 0.052 eV/Å. The cell's moment is 61.00 μB, against 72.00 without the defect. The last 7 of those steps, a run of their own, and the second sampling of k took 100 min of wall time on 16 CPU cores.

Its atoms are O 1 to 8, Na 9 to 16, Cl 17 to 80 and Cr 81 to 103. These are the relaxed atoms nearest to the defect, and any others that moved far, with the moments that VASP found in their spheres.

| Atom | From the defect (Å) | Offset x, y, z (Å) | Moved (Å) | Moment (μB) |
|---|---|---|---|---|
| O8 | 2.20 | 0.91 −0.76 −1.85 | 0.35 | −0.33 |
| Na13 | 2.39 | 2.36 −0.29 −0.28 | 2.07 | 0.00 |
| Cl26 | 2.48 | −1.19 −2.08 0.62 | 0.28 | −0.01 |
| Cl73 | 2.51 | 1.26 2.16 0.14 | 0.17 | −0.01 |
| Cl45 | 2.52 | −1.44 1.13 1.73 | 0.24 | −0.01 |
| Cl40 | 2.60 | −1.75 0.66 −1.81 | 0.25 | −0.02 |
| Cl65 | 2.73 | 1.56 −0.95 2.04 | 0.52 | −0.02 |
| Cr88 | 3.04 | −0.04 −0.13 −3.04 | 0.10 | 2.13 |
| Cr103 | 3.51 | −0.13 2.97 1.87 | 0.03 | 2.65 |
| Cr97 | 3.61 | 0.41 −2.95 2.03 | 0.15 | 2.66 |
| Na9 | 3.75 | −3.10 −1.67 −1.29 | 0.36 | 0.00 |
| Cl68 | 3.86 | 1.18 1.95 −3.12 | 0.10 | −0.02 |
| Na12 | 3.90 | −2.13 −1.05 3.10 | 0.38 | 0.00 |
| Cl57 | 4.19 | 1.71 −3.82 0.18 | 0.17 | −0.02 |

On the way, 1 of the magnetic ions' moments turned over, so this energy also has that change of spin order in it.

These pairs are much closer than any of their kind in the perfect crystal: Na–Na at 4.15 Å.

VASP's levels round the last filled one were these, in eV.

```
 spin component 1
 k-point     1 :       0.2300   -0.2720   -0.3750
  band No.  band energies     occupation
    463       2.2324      1.00000
    464       2.3023      1.00000
    465       2.3167      1.00000
    466       2.3479      1.00000
    467       2.3573      0.99994
    468       2.3969      0.85022
    469       2.4263      0.14984
    470       3.4785      0.00000
    471       4.1439      0.00000
    472       4.1856      0.00000
    473       4.2221      0.00000
    474       4.2461      0.00000
 spin component 2
 k-point     1 :       0.2300   -0.2720   -0.3750
  band No.  band energies     occupation
    402       1.1402      1.00000
    403       1.1520      1.00000
    404       1.2953      1.00000
    405       1.3735      1.00000
    406       1.5067      1.00000
    407       1.7263      1.00000
    408       4.3685      0.00000
    409       4.4893      0.00000
    410       5.2765      0.00000
    411       5.3097      0.00000
    412       5.3292      0.00000
    413       5.3411      0.00000
```

The mean potential at the atoms differs from the perfect cell's so that +0.156 eV is added to each, and the perfect cell's highest filled level, 2.559 eV, is taken away. The shares are from VASP's projections on the atoms.

| Spin | Band | Level (eV) | Filling | Atoms spanned | Largest shares |
|---|---|---|---|---|---|
| up | 468 | −0.01 | 0.85 | 11.5 | O3 16%, O1 15%, Cr103 10% |
| up | 469 | 0.02 | 0.15 | 11.3 | O1 16%, O3 15%, O6 10% |
| up | 470 | 1.08 | 0.00 | 2.3 | Cr88 53%, O8 39%, Cl50 3% |
| down | 407 | −0.68 | 1.00 | 3 | Cl45 54%, Cl26 17%, Cl73 12% |
| down | 408 | 1.97 | 0.00 | 1.7 | Cr83 75%, Cl55 8%, Cl21 7% |

The orbital that holds the hole, or part of it, spans 11.3 atoms and lies near the valence band's edge, so the hole has gone to the band. Another start for this charge left no carrier in a band, and that one counts as the defect's own state. Its cell's energy is 0.02 eV higher than this, so in this functional it is only metastable.

##### Charge −2

VASP printed this energy after each step of the relaxation, in eV, and then these last iterations.

```
   1 F= -.91723900E+03 E0= -.91723900E+03  d E =-.172868E-12  mag=    67.9999
   1 F= -.91817510E+03 E0= -.91817510E+03  d E =-.918175E+03  mag=    68.0002
   2 F= -.91835490E+03 E0= -.91835490E+03  d E =-.918355E+03  mag=    68.0000
   3 F= -.91844162E+03 E0= -.91844162E+03  d E =-.918442E+03  mag=    68.0000
   4 F= -.91850453E+03 E0= -.91850453E+03  d E =-.918505E+03  mag=    68.0000
   5 F= -.91854788E+03 E0= -.91854788E+03  d E =-.918548E+03  mag=    68.0000
   6 F= -.91857310E+03 E0= -.91857310E+03  d E =-.918573E+03  mag=    68.0000
   7 F= -.91859130E+03 E0= -.91859130E+03  d E =-.918591E+03  mag=    68.0000
   8 F= -.91860376E+03 E0= -.91860376E+03  d E =-.918604E+03  mag=    68.0000
   9 F= -.91861633E+03 E0= -.91861633E+03  d E =-.918616E+03  mag=    68.0000
  10 F= -.91862536E+03 E0= -.91862536E+03  d E =-.918625E+03  mag=    68.0000
  11 F= -.91863373E+03 E0= -.91863373E+03  d E =-.918634E+03  mag=    68.0000
  12 F= -.91864178E+03 E0= -.91864178E+03  d E =-.918642E+03  mag=    68.0000
  13 F= -.91864876E+03 E0= -.91864876E+03  d E =-.918649E+03  mag=    68.0000
  14 F= -.91865169E+03 E0= -.91865169E+03  d E =-.918652E+03  mag=    68.0000
  15 F= -.91865598E+03 E0= -.91865598E+03  d E =-.918656E+03  mag=    68.0000
  16 F= -.91865891E+03 E0= -.91865891E+03  d E =-.918659E+03  mag=    68.0000
  17 F= -.91866071E+03 E0= -.91866071E+03  d E =-.918661E+03  mag=    68.0000
  18 F= -.91866376E+03 E0= -.91866376E+03  d E =-.918664E+03  mag=    68.0000
  19 F= -.91866277E+03 E0= -.91866277E+03  d E =-.918663E+03  mag=    68.0000
  20 F= -.91866896E+03 E0= -.91866896E+03  d E =-.918669E+03  mag=    68.0000
  21 F= -.91867190E+03 E0= -.91867190E+03  d E =-.918672E+03  mag=    68.0000
  22 F= -.91867821E+03 E0= -.91867821E+03  d E =-.918678E+03  mag=    68.0000
  23 F= -.91868595E+03 E0= -.91868595E+03  d E =-.918686E+03  mag=    68.0000
  24 F= -.91869779E+03 E0= -.91869779E+03  d E =-.918698E+03  mag=    68.0000
  25 F= -.91869402E+03 E0= -.91869402E+03  d E =-.918694E+03  mag=    68.0000
  26 F= -.91870646E+03 E0= -.91870646E+03  d E =-.918706E+03  mag=    68.0000
  27 F= -.91870855E+03 E0= -.91870855E+03  d E =-.918709E+03  mag=    68.0000
   1 F= -.91871014E+03 E0= -.91871014E+03  d E =-.905800E-20  mag=    68.0000

       N       E                     dE             d eps       ncg     rms          rms(c)
...
DAV:   4    -0.918705632619E+03    0.44608E-01   -0.26148E-01  3435   0.225E+00    0.107E+00
DAV:   5    -0.918711547565E+03   -0.59149E-02   -0.65281E-02  3390   0.676E-01    0.862E-01
DAV:   6    -0.918712134572E+03   -0.58701E-03   -0.80575E-03  3645   0.319E-01    0.583E-01
DAV:   7    -0.918710839584E+03    0.12950E-02   -0.81691E-03  3450   0.334E-01    0.292E-01
DAV:   8    -0.918710341388E+03    0.49820E-03   -0.19710E-03  2535   0.134E-01    0.129E-01
DAV:   9    -0.918710140049E+03    0.20134E-03   -0.80893E-04  1830   0.111E-01
   1 F= -.91871014E+03 E0= -.91871014E+03  d E =-.905800E-20  mag=    68.0000

  free  energy   TOTEN  =      -918.71014005 eV
  energy  without entropy=     -918.71014005  energy(sigma->0) =     -918.71014005
```

It has 1 hole more than the nominal charges would give. It started from the perfect crystal's positions, with the bonds round one or two ions bent to hold the extra charge, slightly shaken. In 29 steps F fell by 1.47 eV, E0 ended at −918.7101 eV, and the largest force ended at 0.051 eV/Å. The cell's moment is 68.00 μB, against 72.00 without the defect. The relaxation and the second sampling of k took 110 min of wall time on 60 CPU cores.

Its atoms are O 1 to 8, Na 9 to 16, Cl 17 to 80 and Cr 81 to 103. These are the relaxed atoms nearest to the defect, and any others that moved far, with the moments that VASP found in their spheres.

| Atom | From the defect (Å) | Offset x, y, z (Å) | Moved (Å) | Moment (μB) |
|---|---|---|---|---|
| O8 | 2.24 | 0.90 −0.79 −1.90 | 0.43 | −0.30 |
| Na13 | 2.42 | 2.36 −0.43 −0.34 | 1.91 | 0.00 |
| Cl73 | 2.44 | 1.31 2.06 0.14 | 0.14 | 0.00 |
| Cl26 | 2.51 | −1.20 −2.13 0.58 | 0.22 | −0.01 |
| Cl45 | 2.52 | −1.47 1.12 1.70 | 0.26 | −0.01 |
| Cl40 | 2.63 | −1.76 0.66 −1.84 | 0.29 | −0.02 |
| Cl65 | 2.70 | 1.55 −0.95 2.00 | 0.47 | −0.01 |
| Cr88 | 3.09 | −0.06 −0.13 −3.09 | 0.11 | 2.22 |
| Cr103 | 3.47 | −0.11 2.94 1.84 | 0.10 | 2.71 |
| Cr97 | 3.61 | 0.42 −2.99 1.99 | 0.09 | 2.72 |
| Na9 | 3.75 | −3.10 −1.65 −1.33 | 0.33 | 0.00 |
| Na12 | 3.81 | −2.04 −1.06 3.03 | 0.49 | 0.00 |
| Cl68 | 3.88 | 1.17 1.96 −3.14 | 0.09 | −0.02 |
| Cl57 | 4.22 | 1.74 −3.85 0.14 | 0.11 | −0.01 |

These pairs are much closer than any of their kind in the perfect crystal: Na–Na at 4.16 Å.

VASP's levels round the last filled one were these, in eV.

```
 spin component 1
 k-point     1 :       0.2300   -0.2720   -0.3750
  band No.  band energies     occupation
    467       2.1989      1.00000
    468       2.2572      1.00000
    469       2.4817      1.00000
    470       2.5177      1.00000
    471       2.6325      1.00000
    472       2.6729      1.00000
    473       3.7097      0.00000
    474       4.0511      0.00000
    475       4.0930      0.00000
    476       4.1446      0.00000
    477       4.1543      0.00000
    478       4.2001      0.00000
 spin component 2
 k-point     1 :       0.2300   -0.2720   -0.3750
  band No.  band energies     occupation
    399       1.3466      1.00000
    400       1.4742      1.00000
    401       1.4987      1.00000
    402       1.5579      1.00000
    403       1.6394      1.00000
    404       1.9793      1.00000
    405       5.1578      0.00000
    406       5.2060      0.00000
    407       5.2480      0.00000
    408       5.2849      0.00000
    409       5.3050      0.00000
    410       5.3750      0.00000
```

The mean potential at the atoms differs from the perfect cell's so that +0.106 eV is added to each, and the perfect cell's highest filled level, 2.559 eV, is taken away. The shares are from VASP's projections on the atoms.

| Spin | Band | Level (eV) | Filling | Atoms spanned | Largest shares |
|---|---|---|---|---|---|
| up | 471 | 0.18 | 1.00 | 3.7 | O3 44%, Cr103 20%, Cr102 17% |
| up | 472 | 0.22 | 1.00 | 4 | O1 43%, Cr97 19%, Cr96 17% |
| up | 473 | 1.26 | 0.00 | 2.3 | Cr88 49%, O8 43%, Cl50 3% |
| up | 474 | 1.60 | 0.00 | 2.1 | Cr81 68%, Cl70 7%, Cl31 6% |
| up | 475 | 1.64 | 0.00 | 3.6 | Cr100 44%, Cr87 28%, Cl23 5% |
| up | 476 | 1.69 | 0.00 | 5.4 | Cr81 34%, Cr87 20%, Cr100 15% |
| up | 477 | 1.70 | 0.00 | 6.5 | Cr87 24%, Cr81 23%, Cr100 18% |
| down | 404 | −0.47 | 1.00 | 3.1 | Cl45 51%, O3 20%, Cl26 10% |
| down | 405 | 2.71 | 0.00 | 3.2 | Cr81 43%, Cr100 35%, Cr87 6% |

VASP's potentials at the atoms were these, in eV.

```
       1 -74.5413       2 -75.0241       3 -74.5359       4 -74.9649       5 -75.0529
       6 -74.6717       7 -75.0366       8 -75.5218       9 -49.9988      10 -50.1940
      11 -50.3231      12 -49.7151      13 -49.7600      14 -50.3413      15 -49.9710
      16 -50.0234      17 -96.2101      18 -96.0223      19 -95.5914      20 -96.1782
      21 -95.9636      22 -95.9764      23 -96.2100      24 -95.8531      25 -95.8536
      26 -94.4561      27 -95.9181      28 -95.8402      29 -95.4106      30 -96.1045
      31 -96.2874      32 -96.0644      33 -96.1307      34 -96.1073      35 -95.3841
      36 -96.1921      37 -95.9907      38 -95.9691      39 -96.1276      40 -94.7684
      41 -95.8608      42 -95.7207      43 -95.7558      44 -95.8385      45 -94.2707
      46 -96.1805      47 -96.1731      48 -96.0072      49 -95.6450      50 -95.6811
      51 -95.7574      52 -95.7732      53 -96.0105      54 -96.1441      55 -95.9730
      56 -96.0722      57 -95.2624      58 -96.0671      59 -96.1038      60 -95.6085
      61 -95.8849      62 -95.6345      63 -96.0599      64 -96.2707      65 -94.7618
      66 -95.8352      67 -95.8077      68 -95.9505      69 -96.2204      70 -96.2011
      71 -95.9967      72 -96.2744      73 -94.3720      74 -96.1381      75 -96.1521
      76 -95.5961      77 -95.9208      78 -95.8060      79 -96.0336      80 -96.2782
      81-159.6104      82-158.6884      83-159.2383      84-158.6130      85-159.0116
      86-159.0098      87-159.5507      88-159.3462      89-159.3176      90-159.0436
      91-159.0345      92-159.3605      93-158.9660      94-159.4864      95-158.9508
      96-158.6084      97-158.2667      98-159.3248      99-159.0051     100-159.5524
     101-159.0236     102-158.6741     103-158.3947
```

The point-charge model gives +1.093 eV for the images. Beyond 6.01 Å the 56 far atoms' potentials differ from the model's by +0.072 V, with a scatter of 0.069 V. So E_corr = 1.093 − (−2)(0.072) = +1.237 eV.

E_defect − E_perfect = −918.7101 − (−944.0088) = 25.299 eV.

With the second sampling of k the same atoms gave this.

```
   1 F= -.91871021E+03 E0= -.91871021E+03  d E =-.562718E-35  mag=    67.9998
```

There the difference is −918.7102 − (−944.0068) = 25.297 eV. The error bar is √(0.002² + 0.138² + 0.002²), which is rounded to 0.14 eV.

Against the pure elements, with E_F = 0, E_f = 25.299 + (1.237) + (−12.113) + (−2)(2.575) = 9.27 ± 0.14 eV. It becomes 9.27 + (−7.11) = 2.17 eV when O-rich and 9.27 + (−2.45) = 6.82 eV when O-poor.

##### Charge −2, another start, from the atoms of charge −1

VASP printed this energy after each step of the relaxation, in eV, and then these last iterations.

```
   1 F= -.91856434E+03 E0= -.91856434E+03  d E =-.189834E-12  mag=    67.9999
   1 F= -.91862129E+03 E0= -.91862129E+03  d E =-.918621E+03  mag=    68.0000
   2 F= -.91863126E+03 E0= -.91863126E+03  d E =-.918631E+03  mag=    68.0000
   3 F= -.91864076E+03 E0= -.91864076E+03  d E =-.918641E+03  mag=    68.0000
   4 F= -.91864591E+03 E0= -.91864591E+03  d E =-.918646E+03  mag=    68.0000
   5 F= -.91864992E+03 E0= -.91864992E+03  d E =-.918650E+03  mag=    68.0000
   6 F= -.91865247E+03 E0= -.91865247E+03  d E =-.918652E+03  mag=    68.0000
   7 F= -.91865359E+03 E0= -.91865359E+03  d E =-.918654E+03  mag=    68.0000
   8 F= -.91865581E+03 E0= -.91865581E+03  d E =-.918656E+03  mag=    68.0000
   9 F= -.91865796E+03 E0= -.91865796E+03  d E =-.918658E+03  mag=    68.0000
  10 F= -.91865986E+03 E0= -.91865986E+03  d E =-.918660E+03  mag=    68.0000
  11 F= -.91866252E+03 E0= -.91866252E+03  d E =-.918663E+03  mag=    68.0000
  12 F= -.91866254E+03 E0= -.91866254E+03  d E =-.918663E+03  mag=    68.0000
  13 F= -.91866431E+03 E0= -.91866431E+03  d E =-.918664E+03  mag=    68.0000
   1 F= -.91866410E+03 E0= -.91866410E+03  d E =-.162917E-17  mag=    68.0000

       N       E                     dE             d eps       ncg     rms          rms(c)
...
DAV:   5    -0.918668572558E+03   -0.29494E-02   -0.78710E-02  3420   0.835E-01    0.785E-01
DAV:   6    -0.918667910159E+03    0.66240E-03   -0.10564E-02  3735   0.305E-01    0.557E-01
DAV:   7    -0.918666128571E+03    0.17816E-02   -0.53999E-03  3330   0.241E-01    0.302E-01
DAV:   8    -0.918664902923E+03    0.12256E-02   -0.26096E-03  2955   0.160E-01    0.171E-01
DAV:   9    -0.918664291236E+03    0.61169E-03   -0.13238E-03  2295   0.133E-01    0.113E-01
DAV:  10    -0.918664100249E+03    0.19099E-03   -0.44292E-04  1620   0.772E-02
   1 F= -.91866410E+03 E0= -.91866410E+03  d E =-.162917E-17  mag=    68.0000

  free  energy   TOTEN  =      -918.66410025 eV
  energy  without entropy=     -918.66410025  energy(sigma->0) =     -918.66410025
```

It has 1 hole more than the nominal charges would give. It started from an earlier relaxed structure of charge −1, whose atoms had ended in other places. In 15 steps F fell by 0.10 eV, E0 ended at −918.6641 eV, and the largest force ended at 0.067 eV/Å. The cell's moment is 68.00 μB, against 72.00 without the defect. The relaxation and the second sampling of k took 77 min of wall time on 60 CPU cores.

Its atoms are O 1 to 8, Na 9 to 16, Cl 17 to 80 and Cr 81 to 103. These are the relaxed atoms nearest to the defect, and any others that moved far, with the moments that VASP found in their spheres.

| Atom | From the defect (Å) | Offset x, y, z (Å) | Moved (Å) | Moment (μB) |
|---|---|---|---|---|
| O8 | 2.22 | 0.85 −0.72 −1.92 | 0.44 | −0.31 |
| Cl73 | 2.41 | 1.29 2.04 0.13 | 0.12 | 0.00 |
| Cl26 | 2.48 | −1.16 −2.13 0.54 | 0.18 | −0.01 |
| Cl45 | 2.52 | −1.48 1.14 1.70 | 0.28 | −0.01 |
| Cl65 | 2.64 | 1.62 −0.94 1.87 | 0.33 | −0.01 |
| Cl40 | 2.69 | −1.81 0.70 −1.85 | 0.34 | −0.02 |
| Na13 | 2.78 | 2.45 −1.17 −0.58 | 1.22 | 0.00 |
| Cr88 | 3.11 | −0.10 −0.07 −3.11 | 0.16 | 2.23 |
| Cr103 | 3.45 | −0.09 2.93 1.81 | 0.14 | 2.71 |
| Cr97 | 3.58 | 0.46 −2.95 1.97 | 0.06 | 2.72 |
| Na9 | 3.72 | −3.09 −1.63 −1.29 | 0.37 | 0.00 |
| Na12 | 3.78 | −2.03 −1.05 3.02 | 0.52 | 0.00 |
| Cl68 | 3.90 | 1.12 2.00 −3.16 | 0.13 | −0.02 |
| Cl57 | 4.26 | 1.80 −3.86 0.13 | 0.09 | −0.01 |
| Cl50 | 5.04 | 1.49 −0.92 −4.73 | 0.33 | −0.05 |

These pairs are much closer than any of their kind in the perfect crystal: Na–Na at 4.23 Å.

VASP's levels round the last filled one were these, in eV.

```
 spin component 1
 k-point     1 :       0.2300   -0.2720   -0.3750
  band No.  band energies     occupation
    467       2.2013      1.00000
    468       2.2626      1.00000
    469       2.4751      1.00000
    470       2.5256      1.00000
    471       2.6357      1.00000
    472       2.6948      1.00000
    473       3.7102      0.00000
    474       4.0565      0.00000
    475       4.1020      0.00000
    476       4.1535      0.00000
    477       4.1610      0.00000
    478       4.2028      0.00000
 spin component 2
 k-point     1 :       0.2300   -0.2720   -0.3750
  band No.  band energies     occupation
    399       1.4125      1.00000
    400       1.5041      1.00000
    401       1.5813      1.00000
    402       1.6385      1.00000
    403       1.7153      1.00000
    404       2.0412      1.00000
    405       5.1618      0.00000
    406       5.2134      0.00000
    407       5.2467      0.00000
    408       5.2943      0.00000
    409       5.3096      0.00000
    410       5.3756      0.00000
```

The mean potential at the atoms differs from the perfect cell's so that +0.107 eV is added to each, and the perfect cell's highest filled level, 2.559 eV, is taken away. The shares are from VASP's projections on the atoms.

| Spin | Band | Level (eV) | Filling | Atoms spanned | Largest shares |
|---|---|---|---|---|---|
| up | 471 | 0.18 | 1.00 | 3.5 | O1 45%, Cr97 21%, Cr96 18% |
| up | 472 | 0.24 | 1.00 | 3.5 | O3 46%, Cr103 21%, Cr102 17% |
| up | 473 | 1.26 | 0.00 | 2.4 | Cr88 48%, O8 44%, Cl50 3% |
| up | 474 | 1.60 | 0.00 | 2.2 | Cr81 66%, Cl70 7%, Cl31 6% |
| up | 475 | 1.65 | 0.00 | 3.9 | Cr100 37%, Cr87 34%, Cl23 4% |
| up | 476 | 1.70 | 0.00 | 5 | Cr81 40%, Cr100 14%, Cr87 9% |
| up | 477 | 1.71 | 0.00 | 5.7 | Cr87 32%, Cr100 23%, Cr81 13% |
| down | 404 | −0.41 | 1.00 | 3.1 | Cl45 51%, O3 17%, Cl73 15% |
| down | 405 | 2.71 | 0.00 | 3.4 | Cr81 42%, Cr100 34%, Cr87 6% |

VASP's potentials at the atoms were these, in eV.

```
       1 -74.5991       2 -75.0248       3 -74.4686       4 -74.9661       5 -75.0593
       6 -74.6982       7 -75.0211       8 -75.5039       9 -49.9820      10 -50.1913
      11 -50.3305      12 -49.7353      13 -49.9563      14 -50.3465      15 -49.9052
      16 -50.0346      17 -96.2198      18 -95.9992      19 -95.5931      20 -96.1522
      21 -95.9409      22 -95.9822      23 -96.2050      24 -95.8785      25 -95.8591
      26 -94.4933      27 -95.9076      28 -95.8302      29 -95.4188      30 -96.0976
      31 -96.2671      32 -96.0756      33 -96.1530      34 -96.0877      35 -95.4040
      36 -96.1876      37 -95.9977      38 -95.9714      39 -96.1355      40 -94.7555
      41 -95.8520      42 -95.7409      43 -95.7770      44 -95.8431      45 -94.2344
      46 -96.1925      47 -96.1577      48 -96.0008      49 -95.6405      50 -95.6821
      51 -95.7524      52 -95.8349      53 -96.0579      54 -96.1460      55 -95.9730
      56 -96.0886      57 -95.4628      58 -96.1848      59 -96.0907      60 -95.6238
      61 -95.9128      62 -95.6901      63 -96.0620      64 -96.2638      65 -94.7441
      66 -95.8242      67 -95.8004      68 -95.9246      69 -96.2061      70 -96.1992
      71 -95.9916      72 -96.2159      73 -94.0733      74 -96.1151      75 -96.1427
      76 -95.5865      77 -95.8701      78 -95.7755      79 -96.0381      80 -96.2555
      81-159.6000      82-158.7139      83-159.2518      84-158.6668      85-159.0047
      86-158.9945      87-159.5465      88-159.3222      89-159.3029      90-159.0463
      91-159.0572      92-159.3730      93-158.9611      94-159.4943      95-158.9496
      96-158.6485      97-158.3000      98-159.3267      99-158.9912     100-159.5385
     101-159.0296     102-158.6351     103-158.3365
```

The point-charge model gives +1.093 eV for the images. Beyond 6.01 Å the 56 far atoms' potentials differ from the model's by +0.071 V, with a scatter of 0.065 V. So E_corr = 1.093 − (−2)(0.071) = +1.235 eV.

E_defect − E_perfect = −918.6641 − (−944.0088) = 25.345 eV.

With the second sampling of k the same atoms gave this.

```
   1 F= -.91866423E+03 E0= -.91866423E+03  d E =-.204817E-58  mag=    68.0002
```

There the difference is −918.6642 − (−944.0068) = 25.343 eV. The error bar is √(0.002² + 0.130² + 0.001²), which is rounded to 0.13 eV.

Against the pure elements, with E_F = 0, E_f = 25.345 + (1.235) + (−12.113) + (−2)(2.575) = 9.32 ± 0.13 eV. It becomes 9.32 + (−7.11) = 2.21 eV when O-rich and 9.32 + (−2.45) = 6.86 eV when O-poor. The first start shown for this charge has a formation energy lower by 0.044 eV, and that one counts.

##### Its transition levels

Its lowest states cross where E_F = (9.27 − (8.51))/1 = 0.77 eV, from −1 to −2. This leaves out charge −3, for which no run reached a usable energy, and which could add a level or replace one.

#### The Cr interstitial, from void 1

##### Charge +3

VASP printed this energy after each step of the relaxation, in eV, and then these last iterations.

```
   1 F= -.96621342E+03 E0= -.96621089E+03  d E =-.504720E-02  mag=    75.0000
   1 F= -.96760147E+03 E0= -.96759893E+03  d E =-.967601E+03  mag=    75.0000
   2 F= -.96794679E+03 E0= -.96794437E+03  d E =-.967947E+03  mag=    75.0000
   3 F= -.96798387E+03 E0= -.96798139E+03  d E =-.967984E+03  mag=    75.0000
   4 F= -.96799655E+03 E0= -.96799410E+03  d E =-.967997E+03  mag=    75.0000
   5 F= -.96800038E+03 E0= -.96799794E+03  d E =-.968000E+03  mag=    75.0000
   6 F= -.96800245E+03 E0= -.96799998E+03  d E =-.968002E+03  mag=    75.0000
   7 F= -.96800358E+03 E0= -.96800110E+03  d E =-.968004E+03  mag=    75.0000
   8 F= -.96800421E+03 E0= -.96800172E+03  d E =-.968004E+03  mag=    75.0000
   9 F= -.96800500E+03 E0= -.96800250E+03  d E =-.968005E+03  mag=    75.0000
   1 F= -.96800554E+03 E0= -.96800305E+03  d E =-.496994E-02  mag=    75.0000

       N       E                     dE             d eps       ncg     rms          rms(c)
...
DAV:  14    -0.968005711220E+03    0.75476E-03   -0.21920E-03  2445   0.106E-01    0.133E+00
DAV:  15    -0.968003830285E+03    0.18809E-02   -0.18468E-03  1770   0.613E-02    0.884E-01
DAV:  16    -0.968003921701E+03   -0.91416E-04   -0.10775E-02  1800   0.958E-02    0.330E-01
DAV:  17    -0.968005781725E+03   -0.18600E-02   -0.23863E-03  2160   0.985E-02    0.471E-01
DAV:  18    -0.968005389223E+03    0.39250E-03   -0.97487E-04  1395   0.539E-02    0.182E-01
DAV:  19    -0.968005537936E+03   -0.14871E-03   -0.75207E-04  1275   0.426E-02
   1 F= -.96800554E+03 E0= -.96800305E+03  d E =-.496994E-02  mag=    75.0000

  free  energy   TOTEN  =      -968.00553794 eV
  energy  without entropy=     -968.00056800  energy(sigma->0) =     -968.00305297
```

It started from PET-MAD's structure, slightly shaken. In 11 steps F fell by 1.79 eV, E0 ended at −968.0031 eV, and the largest force ended at 0.028 eV/Å. The cell's moment is 75.00 μB, against 72.00 without the defect. The relaxation and the second sampling of k took 37 min of wall time on 60 CPU cores.

Its atoms are O 1 to 8, Na 9 to 16, Cl 17 to 80 and Cr 81 to 105. These are the relaxed atoms nearest to the defect, and any others that moved far, with the moments that VASP found in their spheres.

| Atom | From the defect (Å) | Offset x, y, z (Å) | Moved (Å) | Moment (μB) |
|---|---|---|---|---|
| Cr105 (the defect's) | 0.00 | 0.00 0.00 0.00 |  | 3.46 |
| Cl60 | 2.39 | 1.64 −0.84 −1.53 | 0.08 | −0.04 |
| Cl35 | 2.39 | −1.64 0.85 1.52 | 0.09 | −0.04 |
| Cl22 | 2.49 | −1.14 −2.21 −0.12 | 0.03 | −0.03 |
| Cl71 | 2.49 | 1.14 2.22 0.12 | 0.03 | −0.03 |
| Cl50 | 2.63 | 1.27 −1.05 2.05 | 0.03 | −0.01 |
| Cl43 | 2.63 | −1.27 1.05 −2.05 | 0.03 | −0.01 |
| Cr93 | 3.49 | 0.50 −2.99 −1.72 | 0.10 | 2.77 |
| Cr89 | 3.49 | −0.50 3.00 1.72 | 0.09 | 2.77 |
| Cr88 | 3.58 | −0.40 −0.13 3.56 | 0.07 | 2.71 |
| Cr97 | 3.58 | 0.40 0.13 −3.56 | 0.08 | 2.71 |
| Cr83 | 3.60 | 0.10 −3.15 1.74 | 0.09 | 2.77 |
| Cr99 | 3.60 | −0.10 3.15 −1.74 | 0.08 | 2.77 |
| Cl68 | 3.99 | 0.76 1.96 3.39 | 0.04 | −0.03 |

VASP's levels round the last filled one were these, in eV.

```
 spin component 1
 k-point     1 :       0.2300   -0.2720   -0.3750
  band No.  band energies     occupation
    482       2.5177      1.00000
    483       2.6310      1.00000
    484       2.6478      1.00000
    485       2.6594      1.00000
    486       2.6869      0.99417
    487       2.7037      0.90912
    488       2.7410      0.09672
    489       3.9904      0.00000
    490       4.1103      0.00000
    491       4.1691      0.00000
    492       4.1771      0.00000
    493       4.2332      0.00000
 spin component 2
 k-point     1 :       0.2300   -0.2720   -0.3750
  band No.  band energies     occupation
    407       1.2427      1.00000
    408       1.2525      1.00000
    409       1.2878      1.00000
    410       1.2978      1.00000
    411       1.3878      1.00000
    412       1.4141      1.00000
    413       5.1356      0.00000
    414       5.2459      0.00000
    415       5.3238      0.00000
    416       5.3448      0.00000
    417       5.3599      0.00000
    418       5.4548      0.00000
```

The mean potential at the atoms differs from the perfect cell's so that −0.057 eV is added to each, and the perfect cell's highest filled level, 2.559 eV, is taken away. The shares are from VASP's projections on the atoms.

| Spin | Band | Level (eV) | Filling | Atoms spanned | Largest shares |
|---|---|---|---|---|---|
| up | 487 | 0.09 | 0.91 | 14.6 | O7 13%, O2 12%, O4 9% |
| up | 488 | 0.13 | 0.10 | 13 | O4 12%, O5 12%, O7 11% |
| up | 489 | 1.37 | 0.00 | 3.4 | Cr93 39%, Cr89 37%, Cl63 3% |
| up | 490 | 1.49 | 0.00 | 3.7 | Cr89 37%, Cr93 36%, Cl37 4% |
| up | 491 | 1.55 | 0.00 | 6 | Cr93 28%, Cr83 21%, Cr89 16% |
| up | 492 | 1.56 | 0.00 | 6 | Cr99 29%, Cr89 20%, Cr83 19% |
| up | 493 | 1.62 | 0.00 | 5.9 | Cr83 28%, Cr99 27%, Cr93 9% |
| down | 412 | −1.20 | 1.00 | 5 | O3 31%, O6 30%, Cl49 5% |
| down | 413 | 2.52 | 0.00 | 4.3 | Cr93 34%, Cr89 33%, Cr105 7% |

The defect, or an ion beside it, has taken one or more electrons from the host, each of which leaves a hole. The orbital that holds the hole, or part of it, spans 13 atoms and lies near the valence band's edge, so the hole has gone to the band. From this start the defect doesn't localise that carrier, so this isn't counted as a charge state of its own. The carrier is taken as free, which leaves out any weaker binding.

##### Charge +2

VASP printed this energy after each step of the relaxation, in eV, and then these last iterations.

```
   1 F= -.96345856E+03 E0= -.96345856E+03  d E =-.331213E-14  mag=    76.0000
   1 F= -.96473710E+03 E0= -.96473710E+03  d E =-.964737E+03  mag=    75.9970
   2 F= -.96507301E+03 E0= -.96507301E+03  d E =-.965073E+03  mag=    75.9984
   3 F= -.96511642E+03 E0= -.96511642E+03  d E =-.965116E+03  mag=    75.9999
   4 F= -.96513720E+03 E0= -.96513720E+03  d E =-.965137E+03  mag=    76.0003
   5 F= -.96515392E+03 E0= -.96515392E+03  d E =-.965154E+03  mag=    75.9997
   6 F= -.96515896E+03 E0= -.96515896E+03  d E =-.965159E+03  mag=    76.0001
   7 F= -.96516145E+03 E0= -.96516145E+03  d E =-.965161E+03  mag=    75.9998
   8 F= -.96516415E+03 E0= -.96516415E+03  d E =-.965164E+03  mag=    75.9999
   9 F= -.96516585E+03 E0= -.96516585E+03  d E =-.965166E+03  mag=    75.9998
  10 F= -.96516712E+03 E0= -.96516712E+03  d E =-.965167E+03  mag=    76.0002
  11 F= -.96516751E+03 E0= -.96516751E+03  d E =-.965168E+03  mag=    76.0002
  12 F= -.96516832E+03 E0= -.96516832E+03  d E =-.965168E+03  mag=    76.0003
   1 F= -.96516874E+03 E0= -.96516874E+03  d E =-.956411E-18  mag=    76.0000

       N       E                     dE             d eps       ncg     rms          rms(c)
...
DAV:   5    -0.965172058507E+03   -0.82039E-02   -0.11083E-01  3210   0.861E-01    0.945E-01
DAV:   6    -0.965172325889E+03   -0.26738E-03   -0.14019E-02  3645   0.310E-01    0.697E-01
DAV:   7    -0.965170674654E+03    0.16512E-02   -0.50783E-03  3480   0.213E-01    0.421E-01
DAV:   8    -0.965169212384E+03    0.14623E-02   -0.31566E-03  3135   0.184E-01    0.168E-01
DAV:   9    -0.965168798229E+03    0.41416E-03   -0.23723E-03  3030   0.170E-01    0.143E-01
DAV:  10    -0.965168737533E+03    0.60696E-04   -0.52380E-04  1710   0.637E-02
   1 F= -.96516874E+03 E0= -.96516874E+03  d E =-.956411E-18  mag=    76.0000

  free  energy   TOTEN  =      -965.16873753 eV
  energy  without entropy=     -965.16873753  energy(sigma->0) =     -965.16873753
```

It has 1 electron more than the nominal charges would give. It started from PET-MAD's structure, with the bonds round one or two ions bent to hold the extra charge, slightly shaken. In 14 steps F fell by 1.71 eV, E0 ended at −965.1687 eV, and the largest force ended at 0.040 eV/Å. The cell's moment is 76.00 μB, against 72.00 without the defect. The relaxation and the second sampling of k took 32 min of wall time on 60 CPU cores.

Its atoms are O 1 to 8, Na 9 to 16, Cl 17 to 80 and Cr 81 to 105. These are the relaxed atoms nearest to the defect, and any others that moved far, with the moments that VASP found in their spheres.

| Atom | From the defect (Å) | Offset x, y, z (Å) | Moved (Å) | Moment (μB) |
|---|---|---|---|---|
| Cr105 (the defect's) | 0.00 | 0.00 0.00 0.00 |  | 3.46 |
| Cl35 | 2.39 | −1.64 0.86 1.52 | 0.10 | −0.04 |
| Cl60 | 2.39 | 1.64 −0.86 −1.51 | 0.09 | −0.04 |
| Cl22 | 2.53 | −1.15 −2.25 −0.13 | 0.06 | −0.03 |
| Cl71 | 2.53 | 1.15 2.25 0.14 | 0.05 | −0.03 |
| Cl43 | 2.59 | −1.24 1.05 −2.01 | 0.03 | −0.01 |
| Cl50 | 2.59 | 1.25 −1.04 2.01 | 0.04 | −0.01 |
| Cr93 | 3.50 | 0.50 −3.00 −1.72 | 0.11 | 2.77 |
| Cr89 | 3.50 | −0.50 3.00 1.72 | 0.10 | 2.77 |
| Cr97 | 3.58 | 0.42 0.13 −3.55 | 0.07 | 2.71 |
| Cr88 | 3.58 | −0.41 −0.12 3.55 | 0.07 | 2.71 |
| Cr83 | 3.60 | 0.08 −3.15 1.73 | 0.08 | 2.77 |
| Cr99 | 3.60 | −0.08 3.16 −1.73 | 0.09 | 2.77 |
| Cl32 | 3.98 | −0.75 −1.95 −3.39 | 0.05 | −0.03 |

VASP's levels round the last filled one were these, in eV.

```
 spin component 1
 k-point     1 :       0.2300   -0.2720   -0.3750
  band No.  band energies     occupation
    483       2.5781      1.00000
    484       2.6054      1.00000
    485       2.8687      1.00000
    486       2.8826      1.00000
    487       2.9272      1.00000
    488       2.9632      1.00000
    489       3.8760      0.00000
    490       3.9917      0.00000
    491       4.0479      0.00000
    492       4.0623      0.00000
    493       4.0955      0.00000
    494       4.1303      0.00000
 spin component 2
 k-point     1 :       0.2300   -0.2720   -0.3750
  band No.  band energies     occupation
    407       1.3624      1.00000
    408       1.3883      1.00000
    409       1.6983      1.00000
    410       1.7111      1.00000
    411       1.7198      1.00000
    412       1.7454      1.00000
    413       5.0160      0.00000
    414       5.1172      0.00000
    415       5.1939      0.00000
    416       5.2188      0.00000
    417       5.2298      0.00000
    418       5.3290      0.00000
```

The mean potential at the atoms differs from the perfect cell's so that −0.108 eV is added to each, and the perfect cell's highest filled level, 2.559 eV, is taken away. The shares are from VASP's projections on the atoms.

| Spin | Band | Level (eV) | Filling | Atoms spanned | Largest shares |
|---|---|---|---|---|---|
| up | 485 | 0.20 | 1.00 | 10.6 | O7 16%, O2 14%, O5 12% |
| up | 486 | 0.22 | 1.00 | 10.7 | O5 16%, O4 14%, O7 12% |
| up | 487 | 0.26 | 1.00 | 11.1 | O2 15%, O4 13%, O7 13% |
| up | 488 | 0.30 | 1.00 | 11.1 | O4 15%, O5 13%, O2 13% |
| up | 489 | 1.21 | 0.00 | 3.4 | Cr93 38%, Cr89 38%, Cl66 3% |
| up | 490 | 1.32 | 0.00 | 3.7 | Cr89 37%, Cr93 36%, Cl63 4% |
| up | 491 | 1.38 | 0.00 | 6 | Cr89 28%, Cr93 24%, Cr99 14% |
| up | 492 | 1.39 | 0.00 | 5.8 | Cr83 28%, Cr99 25%, Cr93 13% |
| up | 493 | 1.43 | 0.00 | 5.7 | Cr99 30%, Cr83 25%, Cr93 10% |
| up | 494 | 1.46 | 0.00 | 7.6 | Cr99 20%, Cr83 20%, Cr89 16% |
| down | 412 | −0.92 | 1.00 | 7.9 | O4 28%, O5 13%, O7 12% |
| down | 413 | 2.35 | 0.00 | 4.3 | Cr89 33%, Cr93 33%, Cr105 7% |

VASP's potentials at the atoms were these, in eV.

```
       1 -74.8965       2 -74.2801       3 -74.6228       4 -74.2703       5 -74.2795
       6 -74.6279       7 -74.2795       8 -74.8835       9 -49.6399      10 -49.7425
      11 -49.6257      12 -49.8269      13 -49.8208      14 -49.6241      15 -49.7333
      16 -49.6443      17 -95.4223      18 -95.3829      19 -95.6479      20 -95.5297
      21 -96.0771      22 -96.8904      23 -95.4680      24 -95.7088      25 -95.1690
      26 -95.7211      27 -95.9811      28 -95.1181      29 -95.4080      30 -95.4458
      31 -95.5169      32 -96.0892      33 -95.4397      34 -95.3263      35 -96.8392
      36 -95.5193      37 -96.1085      38 -96.0823      39 -95.4429      40 -95.8856
      41 -95.1434      42 -95.6370      43 -96.6332      44 -95.0434      45 -95.4318
      46 -95.4291      47 -95.5150      48 -96.0741      49 -95.6354      50 -96.6268
      51 -95.0427      52 -96.0743      53 -95.5165      54 -95.4438      55 -96.0767
      56 -95.4367      57 -95.4381      58 -95.4403      59 -95.3315      60 -96.8337
      61 -95.1530      62 -95.8924      63 -96.1017      64 -95.5302      65 -95.7231
      66 -95.9790      67 -95.1045      68 -96.0851      69 -95.5158      70 -95.4702
      71 -96.8827      72 -95.4242      73 -95.3969      74 -95.4098      75 -95.3877
      76 -95.6563      77 -95.1636      78 -95.7121      79 -96.0842      80 -95.5375
      81-158.8852      82-158.6913      83-159.5613      84-158.5523      85-158.2932
      86-158.2908      87-158.8495      88-158.8792      89-159.6812      90-158.7003
      91-158.2941      92-158.2803      93-159.6804      94-158.2896      95-158.8455
      96-158.2775      97-158.8879      98-158.7097      99-159.5647     100-158.2849
     101-158.8802     102-158.2852     103-158.6903     104-158.5494     105-157.4811
```

The point-charge model gives +1.093 eV for the images. Beyond 6.01 Å the 62 far atoms' potentials differ from the model's by −0.112 V, with a scatter of 0.098 V. So E_corr = 1.093 − (+2)(−0.112) = +1.318 eV.

E_defect − E_perfect = −965.1687 − (−944.0088) = −21.160 eV.

With the second sampling of k the same atoms gave this.

```
   1 F= -.96516779E+03 E0= -.96516779E+03  d E =-.449259E-59  mag=    76.0002
```

There the difference is −965.1678 − (−944.0068) = −21.161 eV. The error bar is √(0.001² + 0.196² + 0.001²), which is rounded to 0.20 eV.

Against the pure elements, with E_F = 0, E_f = −21.160 + (1.318) − (−12.113) + (+2)(2.575) = −2.58 ± 0.20 eV. It becomes −2.58 − (−7.11) = 4.53 eV when O-rich and −2.58 − (−2.45) = −0.13 eV when O-poor.

##### Charge +1

VASP printed this energy after each step of the relaxation, in eV, and then these last iterations.

```
   1 F= -.95997396E+03 E0= -.95997396E+03  d E =-.365536E-24  mag=    76.9981
   1 F= -.96117292E+03 E0= -.96117292E+03  d E =-.961173E+03  mag=    76.9977
   2 F= -.96146908E+03 E0= -.96146908E+03  d E =-.961469E+03  mag=    77.0014
   3 F= -.96151999E+03 E0= -.96151999E+03  d E =-.961520E+03  mag=    76.9988
   4 F= -.96153322E+03 E0= -.96153322E+03  d E =-.961533E+03  mag=    76.9997
   5 F= -.96153727E+03 E0= -.96153727E+03  d E =-.961537E+03  mag=    77.0005
   6 F= -.96153917E+03 E0= -.96153917E+03  d E =-.961539E+03  mag=    77.0000
   1 F= -.96154145E+03 E0= -.96154145E+03  d E =-.467875E-15  mag=    77.0000
   1 F= -.96146347E+03 E0= -.96146347E+03  d E =-.224919E-38  mag=    76.9993
   1 F= -.96154248E+03 E0= -.96154248E+03  d E =-.154907E-16  mag=    76.9996

       N       E                     dE             d eps       ncg     rms          rms(c)
...
DAV:  15    -0.961542866592E+03    0.61695E-02   -0.20988E-02  3480   0.468E-01    0.309E-01
DAV:  16    -0.961543770337E+03   -0.90374E-03   -0.17669E-02  3120   0.252E-01    0.360E-01
DAV:  17    -0.961543514431E+03    0.25591E-03   -0.19961E-03  2430   0.126E-01    0.291E-01
DAV:  18    -0.961542909630E+03    0.60480E-03   -0.13258E-03  2040   0.127E-01    0.175E-01
DAV:  19    -0.961542418515E+03    0.49112E-03   -0.28439E-03  2475   0.157E-01    0.135E-01
DAV:  20    -0.961542482981E+03   -0.64466E-04   -0.20912E-03  2610   0.102E-01
   1 F= -.96154248E+03 E0= -.96154248E+03  d E =-.154907E-16  mag=    76.9996

  free  energy   TOTEN  =      -961.54248298 eV
  energy  without entropy=     -961.54248298  energy(sigma->0) =     -961.54248298
```

It has 2 electrons more than the nominal charges would give. It started from PET-MAD's structure, with the bonds round one or two ions bent to hold the extra charge, slightly shaken. In 10 steps F fell by 1.57 eV, E0 ended at −961.5425 eV, and the largest force ended at 0.051 eV/Å. The cell's moment is 77.00 μB, against 72.00 without the defect. The relaxation and the second sampling of k took 21 min of wall time on 60 CPU cores.

Its atoms are O 1 to 8, Na 9 to 16, Cl 17 to 80 and Cr 81 to 105. These are the relaxed atoms nearest to the defect, and any others that moved far, with the moments that VASP found in their spheres.

| Atom | From the defect (Å) | Offset x, y, z (Å) | Moved (Å) | Moment (μB) |
|---|---|---|---|---|
| Cr105 (the defect's) | 0.00 | 0.00 0.00 0.00 |  | 3.46 |
| Cl60 | 2.39 | 1.67 −0.75 −1.53 | 0.15 | −0.03 |
| Cl22 | 2.40 | −1.20 −2.08 0.05 | 0.29 | −0.01 |
| Cl35 | 2.41 | −1.61 0.88 1.57 | 0.05 | −0.03 |
| Cl71 | 2.48 | 1.16 2.19 0.12 | 0.03 | −0.04 |
| Cl43 | 2.66 | −1.24 1.08 −2.08 | 0.09 | −0.01 |
| Cl50 | 2.68 | 1.33 −1.02 2.09 | 0.06 | −0.01 |
| Cr89 | 3.49 | −0.47 3.01 1.71 | 0.12 | 2.78 |
| Cr93 | 3.52 | 0.58 −2.99 −1.77 | 0.11 | 3.43 |
| Cr83 | 3.56 | 0.13 −3.10 1.74 | 0.06 | 2.78 |
| Cr97 | 3.58 | 0.43 0.12 −3.55 | 0.08 | 2.71 |
| Cr88 | 3.59 | −0.34 −0.11 3.57 | 0.09 | 2.71 |
| Cr99 | 3.62 | −0.05 3.15 −1.77 | 0.11 | 2.76 |
| Cl32 | 3.97 | −0.77 −1.89 −3.40 | 0.07 | −0.03 |

VASP's levels round the last filled one were these, in eV.

```
 spin component 1
 k-point     1 :       0.2300   -0.2720   -0.3750
  band No.  band energies     occupation
    484       2.7115      1.00000
    485       2.7283      1.00000
    486       2.7745      1.00000
    487       2.7960      1.00000
    488       2.8250      1.00000
    489       3.5296      1.00000
    490       3.9523      0.00000
    491       4.1148      0.00000
    492       4.2260      0.00000
    493       4.2794      0.00000
    494       4.3787      0.00000
    495       4.4097      0.00000
 spin component 2
 k-point     1 :       0.2300   -0.2720   -0.3750
  band No.  band energies     occupation
    407       1.3728      1.00000
    408       1.5436      1.00000
    409       1.5584      1.00000
    410       1.5870      1.00000
    411       1.5944      1.00000
    412       1.6233      1.00000
    413       5.1899      0.00000
    414       5.2635      0.00000
    415       5.3578      0.00000
    416       5.4853      0.00000
    417       5.5428      0.00000
    418       5.5714      0.00000
```

The mean potential at the atoms differs from the perfect cell's so that −0.144 eV is added to each, and the perfect cell's highest filled level, 2.559 eV, is taken away. The shares are from VASP's projections on the atoms.

| Spin | Band | Level (eV) | Filling | Atoms spanned | Largest shares |
|---|---|---|---|---|---|
| up | 488 | 0.12 | 1.00 | 9.6 | O5 22%, O7 15%, Cr92 9% |
| up | 489 | 0.83 | 1.00 | 1.7 | Cr93 75%, Cl63 9%, Cl22 6% |
| up | 490 | 1.25 | 0.00 | 1.8 | Cr89 73%, Cl37 7%, Cl71 6% |
| up | 491 | 1.41 | 0.00 | 2.8 | Cr89 57%, Cr99 18%, Cl38 6% |
| up | 492 | 1.52 | 0.00 | 3.2 | Cr99 53%, Cr89 14%, Cl48 7% |
| up | 493 | 1.58 | 0.00 | 3 | Cr99 55%, Cr83 16%, Cl76 6% |
| up | 494 | 1.68 | 0.00 | 3 | Cr83 55%, Cr99 13%, Cl19 6% |
| up | 495 | 1.71 | 0.00 | 2.4 | Cr83 63%, Cr99 7%, Cl52 6% |
| down | 412 | −1.08 | 1.00 | 4 | O5 48%, O7 7%, Cl31 6% |
| down | 413 | 2.49 | 0.00 | 2 | Cr89 70%, Cr82 8%, Cr99 7% |

VASP's potentials at the atoms were these, in eV.

```
       1 -74.7620       2 -74.4465       3 -74.4609       4 -74.4495       5 -74.3927
       6 -74.6340       7 -74.4052       8 -74.8940       9 -49.8033      10 -49.6962
      11 -49.7940      12 -49.8700      13 -49.9322      14 -49.4984      15 -49.8662
      16 -49.7959      17 -95.5443      18 -95.5405      19 -95.5166      20 -95.6764
      21 -95.9439      22 -96.1088      23 -95.5765      24 -95.7422      25 -95.3150
      26 -95.7640      27 -95.1756      28 -95.2030      29 -95.4121      30 -95.5537
      31 -95.5982      32 -95.5511      33 -95.6133      34 -95.4949      35 -96.7198
      36 -95.7031      37 -96.1310      38 -96.0044      39 -95.5728      40 -95.9233
      41 -95.3099      42 -95.6402      43 -96.3982      44 -95.1306      45 -95.4636
      46 -95.5390      47 -95.6208      48 -95.8686      49 -95.6493      50 -96.3912
      51 -95.1941      52 -95.9450      53 -95.6699      54 -95.5492      55 -95.4783
      56 -95.6181      57 -95.4679      58 -95.6009      59 -95.3921      60 -96.2396
      61 -95.2927      62 -95.8242      63 -95.0268      64 -95.5920      65 -95.7804
      66 -95.9450      67 -95.2520      68 -96.0808      69 -95.6874      70 -95.5946
      71 -96.9382      72 -95.5906      73 -95.4470      74 -95.5796      75 -95.4933
      76 -95.4712      77 -95.3136      78 -95.4929      79 -95.9531      80 -95.6375
      81-158.9793      82-158.6877      83-159.2985      84-158.5651      85-158.3947
      86-158.4239      87-158.9305      88-158.8472      89-159.6022      90-158.7142
      91-158.3898      92-158.4084      93-156.3760      94-158.4596      95-158.9926
      96-158.4489      97-158.7230      98-158.6617      99-159.4284     100-158.4445
     101-159.0155     102-158.4451     103-158.3329     104-158.4377     105-157.1729
```

The point-charge model gives +0.273 eV for the images. Beyond 6.01 Å the 62 far atoms' potentials differ from the model's by −0.131 V, with a scatter of 0.082 V. So E_corr = 0.273 − (+1)(−0.131) = +0.404 eV.

E_defect − E_perfect = −961.5425 − (−944.0088) = −17.534 eV.

With the second sampling of k the same atoms gave this.

```
   1 F= -.96154196E+03 E0= -.96154196E+03  d E =-.989126E-37  mag=    76.9999
```

There the difference is −961.5420 − (−944.0068) = −17.535 eV. The error bar is √(0.002² + 0.082² + 0.001²), which is rounded to 0.08 eV.

Against the pure elements, with E_F = 0, E_f = −17.534 + (0.404) − (−12.113) + (+1)(2.575) = −2.44 ± 0.08 eV. It becomes −2.44 − (−7.11) = 4.67 eV when O-rich and −2.44 − (−2.45) = 0.01 eV when O-poor.

##### Charge 0

VASP printed this energy after each step of the relaxation, in eV, and then these last iterations.

```
   1 F= -.95601738E+03 E0= -.95601738E+03  d E =-.122099E-09  mag=    78.0001
   1 F= -.95713590E+03 E0= -.95713520E+03  d E =-.957136E+03  mag=    72.0007
   2 F= -.95729492E+03 E0= -.95729492E+03  d E =-.957295E+03  mag=    71.9976
   3 F= -.95735231E+03 E0= -.95735231E+03  d E =-.957352E+03  mag=    72.0216
   4 F= -.95742795E+03 E0= -.95742795E+03  d E =-.957428E+03  mag=    72.0000
   5 F= -.95744476E+03 E0= -.95744474E+03  d E =-.957445E+03  mag=    72.0002
   6 F= -.95745014E+03 E0= -.95745012E+03  d E =-.957450E+03  mag=    71.9999
   7 F= -.95745265E+03 E0= -.95745264E+03  d E =-.957453E+03  mag=    71.9997
   1 F= -.95745394E+03 E0= -.95745393E+03  d E =-.121038E-04  mag=    72.0000

       N       E                     dE             d eps       ncg     rms          rms(c)
...
DAV:   5    -0.957451433952E+03    0.40726E-01   -0.23219E-01  3735   0.181E+00    0.144E+00
DAV:   6    -0.957453844969E+03   -0.24110E-02   -0.57624E-02  3645   0.745E-01    0.117E+00
DAV:   7    -0.957454363507E+03   -0.51854E-03   -0.19219E-02  3870   0.323E-01    0.977E-01
DAV:   8    -0.957453821874E+03    0.54163E-03   -0.67187E-03  3645   0.310E-01    0.576E-01
DAV:   9    -0.957453760544E+03    0.61330E-04   -0.60923E-03  3585   0.263E-01    0.301E-01
DAV:  10    -0.957453936913E+03   -0.17637E-03   -0.17601E-03  2805   0.125E-01
   1 F= -.95745394E+03 E0= -.95745393E+03  d E =-.121038E-04  mag=    72.0000

  free  energy   TOTEN  =      -957.45393691 eV
  energy  without entropy=     -957.45392481  energy(sigma->0) =     -957.45393086
```

It has 3 electrons more than the nominal charges would give. It started from PET-MAD's structure, with the bonds round one or two ions bent to hold the extra charge, slightly shaken. In 9 steps F fell by 1.44 eV, E0 ended at −957.4539 eV, and the largest force ended at 0.031 eV/Å. The cell's moment is 72.00 μB, against 72.00 without the defect. The relaxation and the second sampling of k took 29 min of wall time on 60 CPU cores.

Its atoms are O 1 to 8, Na 9 to 16, Cl 17 to 80 and Cr 81 to 105. These are the relaxed atoms nearest to the defect, and any others that moved far, with the moments that VASP found in their spheres.

| Atom | From the defect (Å) | Offset x, y, z (Å) | Moved (Å) | Moment (μB) |
|---|---|---|---|---|
| Cr105 (the defect's) | 0.00 | 0.00 0.00 0.00 |  | 3.45 |
| Cl22 | 2.36 | −1.29 −1.97 −0.15 | 0.30 | 0.00 |
| Cl60 | 2.39 | 1.64 −0.70 −1.60 | 0.17 | −0.01 |
| Cl35 | 2.44 | −1.67 0.88 1.53 | 0.03 | −0.03 |
| Cl71 | 2.46 | 1.09 2.20 0.09 | 0.02 | −0.04 |
| Cl50 | 2.62 | 1.31 −0.89 2.09 | 0.19 | 0.02 |
| Cl43 | 2.73 | −1.32 1.09 −2.12 | 0.08 | −0.01 |
| Cr93 | 3.49 | 0.44 −2.98 −1.77 | 0.09 | 3.41 |
| Cr89 | 3.50 | −0.55 3.01 1.69 | 0.12 | 2.81 |
| Cr88 | 3.55 | −0.40 −0.11 3.52 | 0.09 | 2.72 |
| Cr83 | 3.57 | 0.02 −3.16 1.67 | 0.10 | 3.42 |
| Cr97 | 3.60 | 0.37 0.14 −3.58 | 0.06 | 2.71 |
| Cr99 | 3.63 | −0.14 3.15 −1.79 | 0.09 | 2.78 |
| Cl68 | 4.01 | 0.72 2.02 3.38 | 0.11 | −0.03 |

On the way, 1 of the magnetic ions' moments turned over, so this energy also has that change of spin order in it.

VASP's levels round the last filled one were these, in eV.

```
 spin component 1
 k-point     1 :       0.2300   -0.2720   -0.3750
  band No.  band energies     occupation
    482       2.6719      1.00000
    483       2.6922      1.00000
    484       2.7677      1.00000
    485       2.9476      1.00000
    486       3.7530      1.00000
    487       3.9698      0.99989
    488       4.0744      0.00011
    489       4.2257      0.00000
    490       4.3564      0.00000
    491       4.3761      0.00000
    492       4.5314      0.00000
    493       4.5437      0.00000
 spin component 2
 k-point     1 :       0.2300   -0.2720   -0.3750
  band No.  band energies     occupation
    410       1.4472      1.00000
    411       1.4678      1.00000
    412       1.4898      1.00000
    413       1.6179      1.00000
    414       1.7489      1.00000
    415       2.2681      1.00000
    416       4.9494      0.00000
    417       5.4259      0.00000
    418       5.4582      0.00000
    419       5.5510      0.00000
    420       5.6197      0.00000
    421       5.6335      0.00000
```

The mean potential at the atoms differs from the perfect cell's so that −0.180 eV is added to each, and the perfect cell's highest filled level, 2.559 eV, is taken away. The shares are from VASP's projections on the atoms.

| Spin | Band | Level (eV) | Filling | Atoms spanned | Largest shares |
|---|---|---|---|---|---|
| up | 485 | 0.21 | 1.00 | 1.9 | Cr105 71%, Cl50 9%, Cl43 7% |
| up | 486 | 1.01 | 1.00 | 1.9 | Cr93 71%, Cl63 6%, Cl27 6% |
| up | 487 | 1.23 | 1.00 | 2 | Cr83 70%, Cl19 8%, Cl52 6% |
| up | 488 | 1.33 | 0.00 | 2 | Cr89 70%, Cl37 7%, Cl71 6% |
| up | 489 | 1.49 | 0.00 | 2.3 | Cr99 65%, Cr89 9%, Cl48 7% |
| up | 490 | 1.62 | 0.00 | 3.2 | Cr99 52%, Cr89 17%, Cl76 6% |
| up | 491 | 1.64 | 0.00 | 3.6 | Cr89 46%, Cr99 23%, Cl38 8% |
| down | 415 | −0.47 | 1.00 | 2.8 | O3 46%, Cr104 37%, Cl63 6% |
| down | 416 | 2.21 | 0.00 | 1.6 | Cr104 79%, Cl49 5%, Cl78 5% |

E_defect − E_perfect = −957.4539 − (−944.0088) = −13.445 eV.

With the second sampling of k the same atoms gave this.

```
   1 F= -.95745482E+03 E0= -.95745482E+03  d E =-.159291E-04  mag=    71.9997
```

There the difference is −957.4548 − (−944.0068) = −13.448 eV. The error bar is √(0.003² + 0.001²), which is rounded to 0.01 eV.

Against the pure elements, with E_F = 0, E_f = −13.445 − (−12.113) = −1.33 ± 0.01 eV. It becomes −1.33 − (−7.11) = 5.78 eV when O-rich and −1.33 − (−2.45) = 1.12 eV when O-poor.

##### Charge −1

VASP printed this energy after each step of the relaxation, in eV, and then these last iterations.

```
   1 F= -.95171849E+03 E0= -.95171396E+03  d E =-.907682E-02  mag=    79.0000
   1 F= -.95296963E+03 E0= -.95296866E+03  d E =-.952970E+03  mag=    79.0000
   2 F= -.95325405E+03 E0= -.95325400E+03  d E =-.953254E+03  mag=    79.0000
   3 F= -.95308698E+03 E0= -.95308695E+03  d E =-.953087E+03  mag=    79.0000
   4 F= -.95337496E+03 E0= -.95337496E+03  d E =-.953375E+03  mag=    79.0000
   5 F= -.95322028E+03 E0= -.95322028E+03  d E =-.953220E+03  mag=    79.0000
   6 F= -.95348214E+03 E0= -.95348214E+03  d E =-.953482E+03  mag=    79.0000
   7 F= -.95336040E+03 E0= -.95336040E+03  d E =-.953360E+03  mag=    79.0000
   8 F= -.95352007E+03 E0= -.95352007E+03  d E =-.953520E+03  mag=    79.0000
   9 F= -.95353061E+03 E0= -.95353061E+03  d E =-.953531E+03  mag=    79.0000
  10 F= -.95357469E+03 E0= -.95357469E+03  d E =-.953575E+03  mag=    79.0000
  11 F= -.95358952E+03 E0= -.95358952E+03  d E =-.953590E+03  mag=    79.0000
  12 F= -.95359280E+03 E0= -.95359280E+03  d E =-.953593E+03  mag=    79.0000
  13 F= -.95360667E+03 E0= -.95360667E+03  d E =-.953607E+03  mag=    79.0000
  14 F= -.95361450E+03 E0= -.95361450E+03  d E =-.953614E+03  mag=    79.0000
  15 F= -.95362098E+03 E0= -.95362098E+03  d E =-.953621E+03  mag=    79.0000
  16 F= -.95362473E+03 E0= -.95362473E+03  d E =-.953625E+03  mag=    79.0000
  17 F= -.95356901E+03 E0= -.95356901E+03  d E =-.953569E+03  mag=    79.0000
   1 F= -.95362864E+03 E0= -.95362864E+03  d E =-.386955E-19  mag=    79.0000

       N       E                     dE             d eps       ncg     rms          rms(c)
DAV:   1    -0.953628543295E+03   -0.95363E+03   -0.35965E-03  1464   0.120E-01    0.687E-02
DAV:   2    -0.953628606351E+03   -0.63057E-04   -0.67929E-04  1200   0.122E-01    0.655E-02
DAV:   3    -0.953628642274E+03   -0.35923E-04   -0.33748E-04  1080   0.684E-02
   1 F= -.95362864E+03 E0= -.95362864E+03  d E =-.386955E-19  mag=    79.0000

  free  energy   TOTEN  =      -953.62864227 eV
  energy  without entropy=     -953.62864227  energy(sigma->0) =     -953.62864227
```

It has 4 electrons more than the nominal charges would give. It started from PET-MAD's structure, with the bonds round one or two ions bent to hold the extra charge, slightly shaken. In 19 steps F fell by 1.91 eV, E0 ended at −953.6286 eV, and the largest force ended at 0.096 eV/Å. The cell's moment is 79.00 μB, against 72.00 without the defect. The relaxation took 450 min of wall time on 16 CPU cores.

Its atoms are O 1 to 8, Na 9 to 16, Cl 17 to 80 and Cr 81 to 105. These are the relaxed atoms nearest to the defect, and any others that moved far, with the moments that VASP found in their spheres.

| Atom | From the defect (Å) | Offset x, y, z (Å) | Moved (Å) | Moment (μB) |
|---|---|---|---|---|
| Cr105 (the defect's) | 0.00 | 0.00 0.00 0.00 |  | 3.45 |
| Cl22 | 2.38 | −1.34 −1.96 −0.15 | 0.34 | 0.00 |
| Cl71 | 2.41 | 1.17 2.10 −0.08 | 0.25 | 0.00 |
| Cl60 | 2.42 | 1.59 −0.79 −1.65 | 0.15 | −0.01 |
| Cl35 | 2.45 | −1.73 0.79 1.54 | 0.04 | −0.02 |
| Cl50 | 2.62 | 1.26 −0.95 2.10 | 0.22 | 0.02 |
| Cl43 | 2.73 | −1.37 1.02 −2.13 | 0.07 | −0.01 |
| Cr89 | 3.52 | −0.66 2.99 1.73 | 0.18 | 3.43 |
| Cr93 | 3.53 | 0.34 −3.04 −1.75 | 0.09 | 3.44 |
| Cr88 | 3.54 | −0.46 −0.13 3.51 | 0.10 | 2.72 |
| Cr99 | 3.57 | −0.17 3.08 −1.79 | 0.10 | 2.79 |
| Cr97 | 3.60 | 0.29 0.07 −3.59 | 0.07 | 2.71 |
| Cr83 | 3.61 | −0.09 −3.20 1.67 | 0.09 | 3.42 |
| Cl68 | 3.97 | 0.70 1.94 3.39 | 0.07 | −0.02 |

VASP's levels round the last filled one were these, in eV.

```
 spin component 1
 k-point     1 :       0.2300   -0.2720   -0.3750
  band No.  band energies     occupation
    486       2.8544      1.00000
    487       2.9336      1.00000
    488       3.1380      1.00000
    489       3.7136      1.00000
    490       3.8427      1.00000
    491       4.1049      1.00000
    492       4.4116      0.00000
    493       4.4224      0.00000
    494       4.4819      0.00000
    495       4.4876      0.00000
    496       4.5134      0.00000
    497       4.5402      0.00000
 spin component 2
 k-point     1 :       0.2300   -0.2720   -0.3750
  band No.  band energies     occupation
    407       1.3800      1.00000
    408       1.4360      1.00000
    409       1.4686      1.00000
    410       1.5411      1.00000
    411       1.6318      1.00000
    412       1.8400      1.00000
    413       5.5051      0.00000
    414       5.5557      0.00000
    415       5.5798      0.00000
    416       5.6343      0.00000
    417       5.6636      0.00000
    418       5.7391      0.00000
```

The mean potential at the atoms differs from the perfect cell's so that −0.218 eV is added to each, and the perfect cell's highest filled level, 2.559 eV, is taken away. The shares are from VASP's projections on the atoms.

| Spin | Band | Level (eV) | Filling | Atoms spanned | Largest shares |
|---|---|---|---|---|---|
| up | 487 | 0.16 | 1.00 | 3.1 | O6 50%, Cr84 20%, Cr82 19% |
| up | 488 | 0.36 | 1.00 | 1.9 | Cr105 71%, Cl50 9%, Cl43 6% |
| up | 489 | 0.94 | 1.00 | 2.7 | Cr89 56%, Cr93 22%, Cl37 7% |
| up | 490 | 1.07 | 1.00 | 2.9 | Cr93 54%, Cr89 21%, Cl22 5% |
| up | 491 | 1.33 | 1.00 | 1.9 | Cr83 71%, Cl19 9%, Cl52 6% |
| up | 492 | 1.63 | 0.00 | 4.4 | Cr81 45%, Cr87 8%, Cr101 7% |
| up | 493 | 1.64 | 0.00 | 4.9 | Cr87 38%, Cr101 19%, Cr81 14% |
| up | 494 | 1.70 | 0.00 | 5.7 | Cr101 33%, Cr87 20%, Cr81 14% |
| up | 495 | 1.71 | 0.00 | 5.9 | Cr81 36%, Cr87 12%, Cr101 12% |
| down | 412 | −0.94 | 1.00 | 2.6 | O6 59%, Cl37 17%, Cl52 6% |
| down | 413 | 2.73 | 0.00 | 4 | Cr81 37%, Cr101 31%, Cr87 11% |

VASP's potentials at the atoms were these, in eV.

```
       1 -74.7344       2 -74.6854       3 -74.5038       4 -74.6781       5 -74.7262
       6 -74.2379       7 -74.7266       8 -74.6524       9 -49.9725      10 -49.9033
      11 -49.6956      12 -50.0769      13 -49.8643      14 -49.8317      15 -49.8038
      16 -50.0693      17 -95.8533      18 -95.7394      19 -94.3241      20 -95.8674
      21 -95.3923      22 -95.4536      23 -95.8180      24 -95.4410      25 -95.5987
      26 -95.8158      27 -95.0182      28 -95.4984      29 -95.4588      30 -95.8805
      31 -95.9411      32 -95.5110      33 -95.9024      34 -95.6132      35 -95.9529
      36 -95.8436      37 -94.7772      38 -95.3133      39 -95.7928      40 -95.7388
      41 -95.5947      42 -95.6449      43 -96.2084      44 -95.4350      45 -95.5211
      46 -95.8695      47 -95.9410      48 -95.7588      49 -95.6616      50 -95.4858
      51 -95.3676      52 -94.8463      53 -95.8524      54 -95.7850      55 -94.8292
      56 -95.8273      57 -95.4679      58 -95.8751      59 -95.7276      60 -95.7996
      61 -95.5929      62 -95.8978      63 -95.1005      64 -95.9220      65 -95.8040
      66 -95.0625      67 -95.4450      68 -95.3521      69 -95.8635      70 -95.8449
      71 -95.9071      72 -95.7972      73 -95.4625      74 -95.8455      75 -95.7952
      76 -95.3620      77 -95.6336      78 -95.6091      79 -95.8140      80 -95.9603
      81-159.2469      82-158.0922      83-155.9605      84-158.3353      85-158.7102
      86-158.7338      87-159.2060      88-158.4929      89-156.1133      90-158.6060
      91-158.7154      92-158.7301      93-156.0304      94-158.6522      95-159.1241
      96-158.6857      97-158.6911      98-158.6694      99-159.0820     100-158.6376
     101-159.1952     102-158.6958     103-158.3478     104-158.4816     105-156.6250
```

The point-charge model gives +0.273 eV for the images. Beyond 6.01 Å the 62 far atoms' potentials differ from the model's by −0.174 V, with a scatter of 0.122 V. So E_corr = 0.273 − (−1)(−0.174) = +0.099 eV.

E_defect − E_perfect = −953.6286 − (−944.0088) = −9.620 eV.

The error bar lacks the part for the sampling of k, which wasn't measured. The error bar is √(0.000² + 0.122² + 0.010²), which is rounded to 0.12 eV.

Against the pure elements, with E_F = 0, E_f = −9.620 + (0.099) − (−12.113) + (−1)(2.575) = 0.02 ± 0.12 eV. It becomes 0.02 − (−7.11) = 7.13 eV when O-rich and 0.02 − (−2.45) = 2.47 eV when O-poor.

##### Its transition levels

Its lowest states cross where E_F = (−2.44 − (−2.58))/1 = 0.14 eV, from +2 to +1, E_F = (−1.33 − (−2.44))/1 = 1.11 eV, from +1 to 0 and E_F = (0.02 − (−1.33))/1 = 1.35 eV, from 0 to −1.

#### The Cr-on-Na antisite, on site Na1

##### Charge +2

VASP printed this energy after each step of the relaxation, in eV, and then these last iterations.

```
   1 F= -.95791461E+03 E0= -.95790996E+03  d E =-.929561E-02  mag=    75.0000
   1 F= -.95849320E+03 E0= -.95848877E+03  d E =-.958493E+03  mag=    75.0000
   2 F= -.95855495E+03 E0= -.95855042E+03  d E =-.958555E+03  mag=    75.0000
   3 F= -.95835890E+03 E0= -.95835449E+03  d E =-.958359E+03  mag=    75.0000
   4 F= -.95860632E+03 E0= -.95860198E+03  d E =-.958606E+03  mag=    75.0000
   5 F= -.95851067E+03 E0= -.95850626E+03  d E =-.958511E+03  mag=    75.0000
   6 F= -.95863231E+03 E0= -.95862794E+03  d E =-.958632E+03  mag=    75.0000
   1 F= -.95864262E+03 E0= -.95863956E+03  d E =-.611618E-02  mag=    75.0000
   1 F= -.95864037E+03 E0= -.95863603E+03  d E =-.869549E-02  mag=    75.0000
   1 F= -.95867948E+03 E0= -.95867513E+03  d E =-.958679E+03  mag=    75.0000
   2 F= -.95868732E+03 E0= -.95868292E+03  d E =-.958687E+03  mag=    75.0000
   3 F= -.95869026E+03 E0= -.95868593E+03  d E =-.958690E+03  mag=    75.0000
   4 F= -.95869270E+03 E0= -.95868829E+03  d E =-.958693E+03  mag=    75.0000
   5 F= -.95869535E+03 E0= -.95869089E+03  d E =-.958695E+03  mag=    75.0000
   6 F= -.95869429E+03 E0= -.95868981E+03  d E =-.958694E+03  mag=    75.0000
   7 F= -.95870553E+03 E0= -.95870107E+03  d E =-.958706E+03  mag=    75.0000
   8 F= -.95871472E+03 E0= -.95871020E+03  d E =-.958715E+03  mag=    75.0000
   9 F= -.95872358E+03 E0= -.95871900E+03  d E =-.958724E+03  mag=    75.0000
  10 F= -.95873663E+03 E0= -.95873214E+03  d E =-.958737E+03  mag=    75.0000
  11 F= -.95874460E+03 E0= -.95874005E+03  d E =-.958745E+03  mag=    75.0000
  12 F= -.95875080E+03 E0= -.95874625E+03  d E =-.958751E+03  mag=    75.0000
  13 F= -.95875299E+03 E0= -.95874846E+03  d E =-.958753E+03  mag=    75.0000
  14 F= -.95875487E+03 E0= -.95875031E+03  d E =-.958755E+03  mag=    75.0000
   1 F= -.95875526E+03 E0= -.95875061E+03  d E =-.930282E-02  mag=    75.0000

       N       E                     dE             d eps       ncg     rms          rms(c)
...
DAV:  16    -0.958756277211E+03   -0.24448E-02   -0.96737E-03  2625   0.142E-01    0.791E-01
DAV:  17    -0.958755426706E+03    0.85050E-03   -0.15136E-03  1800   0.951E-02    0.613E-01
DAV:  18    -0.958755068365E+03    0.35834E-03   -0.16457E-03  1560   0.697E-02    0.221E-01
DAV:  19    -0.958755942239E+03   -0.87387E-03   -0.61578E-03  2115   0.730E-02    0.768E-01
DAV:  20    -0.958755415300E+03    0.52694E-03   -0.15535E-03  1965   0.884E-02    0.532E-01
DAV:  21    -0.958755262593E+03    0.15271E-03   -0.66946E-04  1365   0.466E-02
   1 F= -.95875526E+03 E0= -.95875061E+03  d E =-.930282E-02  mag=    75.0000

  free  energy   TOTEN  =      -958.75526259 eV
  energy  without entropy=     -958.74595977  energy(sigma->0) =     -958.75061118
```

It started from the perfect crystal's positions, slightly shaken. In 24 steps F fell by 0.84 eV, E0 ended at −958.7506 eV, and the largest force ended at 0.028 eV/Å. The cell's moment is 75.00 μB, against 72.00 without the defect. The last 16 of those steps, a run of their own, and the second sampling of k took 102 min of wall time on 60 CPU cores.

Its atoms are O 1 to 8, Na 9 to 15, Cl 16 to 79 and Cr 80 to 104. These are the relaxed atoms nearest to the defect, and any others that moved far, with the moments that VASP found in their spheres.

| Atom | From the defect (Å) | Offset x, y, z (Å) | Moved (Å) | Moment (μB) |
|---|---|---|---|---|
| Cr86 (the defect's) | 0.00 | 0.00 0.00 0.00 | 0.70 | 3.47 |
| O2 | 1.93 | −1.66 0.83 0.53 | 0.15 | 0.01 |
| Cl36 | 2.51 | 2.14 −0.73 −1.09 | 0.16 | −0.03 |
| Cl23 | 2.58 | 1.48 2.03 0.59 | 0.21 | −0.04 |
| Cl33 | 2.68 | −0.98 0.54 −2.43 | 0.11 | −0.03 |
| Cl35 | 2.73 | −0.87 −2.39 −0.99 | 0.16 | −0.03 |
| Cr100 | 3.19 | −2.66 1.46 −0.99 | 0.10 | 2.74 |
| Cl41 | 3.36 | 2.11 −0.65 2.53 | 0.06 | −0.03 |
| Cl40 | 3.42 | −0.90 −2.44 2.22 | 0.04 | −0.02 |
| Cr102 | 3.63 | −2.58 1.43 2.12 | 0.11 | 2.74 |
| Cr81 | 3.68 | 3.30 1.37 −0.91 | 0.05 | 2.71 |
| Cl16 | 3.83 | −1.03 0.54 3.66 | 0.06 | −0.03 |
| Cr95 | 3.84 | −2.17 −1.55 −2.77 | 0.07 | 2.77 |
| Cl19 | 3.93 | −1.46 3.50 −1.03 | 0.07 | −0.03 |

VASP's levels round the last filled one were these, in eV.

```
 spin component 1
 k-point     1 :       0.2300   -0.2720   -0.3750
  band No.  band energies     occupation
    479       2.4270      1.00000
    480       2.4719      1.00000
    481       2.4825      1.00000
    482       2.5164      0.99988
    483       2.5451      0.95006
    484       2.5550      0.82702
    485       2.5791      0.22304
    486       4.1053      0.00000
    487       4.3510      0.00000
    488       4.4151      0.00000
    489       4.4355      0.00000
    490       4.4675      0.00000
 spin component 2
 k-point     1 :       0.2300   -0.2720   -0.3750
  band No.  band energies     occupation
    404       1.0824      1.00000
    405       1.1022      1.00000
    406       1.1125      1.00000
    407       1.1441      1.00000
    408       1.1598      1.00000
    409       1.2296      1.00000
    410       5.4916      0.00000
    411       5.5180      0.00000
    412       5.5294      0.00000
    413       5.5530      0.00000
    414       5.5884      0.00000
    415       5.6154      0.00000
```

The mean potential at the atoms differs from the perfect cell's so that +0.008 eV is added to each, and the perfect cell's highest filled level, 2.559 eV, is taken away. The shares are from VASP's projections on the atoms.

| Spin | Band | Level (eV) | Filling | Atoms spanned | Largest shares |
|---|---|---|---|---|---|
| up | 484 | 0.00 | 0.83 | 15.3 | O5 16%, O7 8%, O3 7% |
| up | 485 | 0.03 | 0.22 | 18 | O3 11%, O1 9%, O5 8% |
| up | 486 | 1.55 | 0.00 | 2.5 | Cr89 62%, Cr86 13%, Cl70 8% |
| down | 409 | −1.32 | 1.00 | 3.2 | O6 54%, Cl41 10%, Cl56 5% |
| down | 410 | 2.94 | 0.00 | 5.7 | Cr100 30%, Cr95 25%, Cr101 11% |

The defect, or an ion beside it, has taken one or more electrons from the host, each of which leaves a hole. The orbital that holds the hole, or part of it, spans 15.3 atoms and lies near the valence band's edge, so the hole has gone to the band. From this start the defect doesn't localise that carrier, so this isn't counted as a charge state of its own. The carrier is taken as free, which leaves out any weaker binding.

##### Charge +1

VASP printed this energy after each step of the relaxation, in eV, and then these last iterations.

```
   1 F= -.95483285E+03 E0= -.95483285E+03  d E =-.875450E-20  mag=    76.0008
   1 F= -.95576946E+03 E0= -.95576946E+03  d E =-.955769E+03  mag=    75.9997
   2 F= -.95568326E+03 E0= -.95568326E+03  d E =-.955683E+03  mag=    76.0003
   3 F= -.95601992E+03 E0= -.95601992E+03  d E =-.956020E+03  mag=    75.9990
   4 F= -.95607534E+03 E0= -.95607534E+03  d E =-.956075E+03  mag=    75.9989
   5 F= -.95608936E+03 E0= -.95608936E+03  d E =-.956089E+03  mag=    76.0000
   6 F= -.95609136E+03 E0= -.95609136E+03  d E =-.956091E+03  mag=    76.0001
   7 F= -.95609289E+03 E0= -.95609289E+03  d E =-.956093E+03  mag=    76.0000
   8 F= -.95609234E+03 E0= -.95609234E+03  d E =-.956092E+03  mag=    76.0003
   9 F= -.95609380E+03 E0= -.95609380E+03  d E =-.956094E+03  mag=    76.0001
  10 F= -.95608899E+03 E0= -.95608899E+03  d E =-.956089E+03  mag=    75.9999
  11 F= -.95609665E+03 E0= -.95609665E+03  d E =-.956097E+03  mag=    76.0000
  12 F= -.95610020E+03 E0= -.95610020E+03  d E =-.956100E+03  mag=    76.0003
  13 F= -.95611307E+03 E0= -.95611307E+03  d E =-.956113E+03  mag=    76.0001
  14 F= -.95610577E+03 E0= -.95610577E+03  d E =-.956106E+03  mag=    75.9999
  15 F= -.95612835E+03 E0= -.95612835E+03  d E =-.956128E+03  mag=    75.9999
  16 F= -.95613899E+03 E0= -.95613899E+03  d E =-.956139E+03  mag=    76.0000
  17 F= -.95617018E+03 E0= -.95617018E+03  d E =-.956170E+03  mag=    76.0000
  18 F= -.95618065E+03 E0= -.95618065E+03  d E =-.956181E+03  mag=    76.0000
  19 F= -.95618568E+03 E0= -.95618568E+03  d E =-.956186E+03  mag=    75.9999
  20 F= -.95618911E+03 E0= -.95618911E+03  d E =-.956189E+03  mag=    76.0000
   1 F= -.95619060E+03 E0= -.95619060E+03  d E =-.140715E-47  mag=    76.0000

       N       E                     dE             d eps       ncg     rms          rms(c)
...
DAV:   4    -0.956183062380E+03    0.64507E-01   -0.31381E-01  3555   0.282E+00    0.871E-01
DAV:   5    -0.956192205177E+03   -0.91428E-02   -0.10006E-01  3135   0.874E-01    0.851E-01
DAV:   6    -0.956193048676E+03   -0.84350E-03   -0.14248E-02  3840   0.287E-01    0.629E-01
DAV:   7    -0.956191872596E+03    0.11761E-02   -0.37367E-03  3300   0.221E-01    0.381E-01
DAV:   8    -0.956190788739E+03    0.10839E-02   -0.27691E-03  2820   0.182E-01    0.147E-01
DAV:   9    -0.956190599207E+03    0.18953E-03   -0.16091E-03  2340   0.143E-01
   1 F= -.95619060E+03 E0= -.95619060E+03  d E =-.140715E-47  mag=    76.0000

  free  energy   TOTEN  =      -956.19059921 eV
  energy  without entropy=     -956.19059921  energy(sigma->0) =     -956.19059921
```

It has 1 electron more than the nominal charges would give. It started from the perfect crystal's positions, with the bonds round one or two ions bent to hold the extra charge, slightly shaken. In 22 steps F fell by 1.36 eV, E0 ended at −956.1906 eV, and the largest force ended at 0.044 eV/Å. The cell's moment is 76.00 μB, against 72.00 without the defect. The relaxation and the second sampling of k took 100 min of wall time on 60 CPU cores.

Its atoms are O 1 to 8, Na 9 to 15, Cl 16 to 79 and Cr 80 to 104. These are the relaxed atoms nearest to the defect, and any others that moved far, with the moments that VASP found in their spheres.

| Atom | From the defect (Å) | Offset x, y, z (Å) | Moved (Å) | Moment (μB) |
|---|---|---|---|---|
| Cr86 (the defect's) | 0.00 | 0.00 0.00 0.00 | 0.70 | 3.47 |
| O2 | 1.94 | −1.65 0.87 −0.52 | 0.14 | 0.02 |
| Cl41 | 2.50 | 2.09 −0.64 1.21 | 0.13 | −0.03 |
| Cl23 | 2.58 | 1.46 2.04 −0.59 | 0.23 | −0.04 |
| Cl40 | 2.61 | −0.91 −2.25 0.97 | 0.21 | −0.02 |
| Cl16 | 2.79 | −1.05 0.66 2.50 | 0.09 | −0.01 |
| Cr102 | 3.23 | −2.67 1.55 0.96 | 0.07 | 2.74 |
| Cl36 | 3.31 | 2.17 −0.71 −2.40 | 0.06 | −0.03 |
| Cl35 | 3.42 | −0.83 −2.46 −2.23 | 0.06 | −0.03 |
| Cr100 | 3.62 | −2.55 1.42 −2.15 | 0.11 | 2.75 |
| Cr83 | 3.70 | 3.27 1.45 0.94 | 0.04 | 2.71 |
| Cl33 | 3.76 | −0.95 0.52 −3.60 | 0.07 | −0.03 |
| Cr92 | 3.91 | −2.25 −1.43 2.86 | 0.05 | 2.71 |
| Cl24 | 4.03 | −1.50 3.59 1.03 | 0.05 | −0.02 |

VASP's levels round the last filled one were these, in eV.

```
 spin component 1
 k-point     1 :       0.2300   -0.2720   -0.3750
  band No.  band energies     occupation
    480       2.4501      1.00000
    481       2.5068      1.00000
    482       2.5214      1.00000
    483       2.5584      1.00000
    484       2.6108      1.00000
    485       2.6410      1.00000
    486       4.2812      0.00000
    487       4.3574      0.00000
    488       4.4083      0.00000
    489       4.4741      0.00000
    490       4.4972      0.00000
    491       4.5165      0.00000
 spin component 2
 k-point     1 :       0.2300   -0.2720   -0.3750
  band No.  band energies     occupation
    404       1.2942      1.00000
    405       1.3298      1.00000
    406       1.3599      1.00000
    407       1.3842      1.00000
    408       1.4211      1.00000
    409       1.4376      1.00000
    410       5.5545      0.00000
    411       5.5833      0.00000
    412       5.6020      0.00000
    413       5.6322      0.00000
    414       5.6605      0.00000
    415       5.6724      0.00000
```

The mean potential at the atoms differs from the perfect cell's so that −0.038 eV is added to each, and the perfect cell's highest filled level, 2.559 eV, is taken away. The shares are from VASP's projections on the atoms.

| Spin | Band | Level (eV) | Filling | Atoms spanned | Largest shares |
|---|---|---|---|---|---|
| up | 485 | 0.04 | 1.00 | 6.4 | O1 30%, O8 16%, Cr98 12% |
| up | 486 | 1.68 | 0.00 | 4.3 | Cr104 41%, Cr86 22%, Cr83 8% |
| down | 409 | −1.16 | 1.00 | 4.4 | O1 42%, O8 19%, Cl78 5% |
| down | 410 | 2.96 | 0.00 | 7.1 | Cr101 22%, Cr100 21%, Cr80 14% |

VASP's potentials at the atoms were these, in eV.

```
       1 -74.5702       2 -75.5964       3 -74.6611       4 -74.7077       5 -74.7208
       6 -74.7316       7 -74.6448       8 -74.5725       9 -49.9328      10 -49.9554
      11 -49.8532      12 -49.9752      13 -49.9572      14 -49.9728      15 -49.9309
      16 -96.3306      17 -95.6356      18 -95.3453      19 -95.9103      20 -95.7694
      21 -95.6388      22 -95.6823      23 -96.4063      24 -95.6881      25 -95.7347
      26 -95.6269      27 -95.2852      28 -95.5431      29 -95.7710      30 -95.8082
      31 -95.7528      32 -95.8079      33 -95.7170      34 -95.2704      35 -95.7177
      36 -95.7613      37 -95.6318      38 -95.6720      39 -95.7250      40 -95.9734
      41 -96.3228      42 -95.5417      43 -95.3164      44 -95.5617      45 -95.8283
      46 -95.7506      47 -95.7509      48 -95.8873      49 -95.5870      50 -95.3265
      51 -95.8196      52 -95.8970      53 -95.6515      54 -95.6367      55 -95.7991
      56 -95.5945      57 -95.9713      58 -95.5974      59 -95.2559      60 -95.6362
      61 -95.6868      62 -95.7523      63 -95.7892      64 -95.7490      65 -95.6964
      66 -95.4914      67 -95.7498      68 -95.7723      69 -95.6877      70 -95.6271
      71 -95.9843      72 -95.5154      73 -95.8980      74 -95.6242      75 -95.2886
      76 -95.7078      77 -95.8543      78 -95.7256      79 -95.7742      80-159.0933
      81-158.7363      82-159.0752      83-158.8489      84-158.5934      85-158.6860
      86-157.1560      87-159.0825      88-158.5582      89-159.0483      90-158.5929
      91-158.6444      92-158.7583      93-159.0593      94-158.6123      95-159.0872
      96-158.7679      97-158.5345      98-158.5997      99-159.0433     100-159.0725
     101-159.1551     102-159.1398     103-158.6214     104-158.7566
```

The point-charge model gives +0.273 eV for the images. Beyond 6.01 Å the 57 far atoms' potentials differ from the model's by −0.032 V, with a scatter of 0.054 V. So E_corr = 0.273 − (+1)(−0.032) = +0.305 eV.

E_defect − E_perfect = −956.1906 − (−944.0088) = −12.182 eV.

With the second sampling of k the same atoms gave this.

```
   1 F= -.95618864E+03 E0= -.95618864E+03  d E =-.711078E-17  mag=    76.0004
```

There the difference is −956.1886 − (−944.0068) = −12.182 eV. The error bar is √(0.000² + 0.054² + 0.001²), which is rounded to 0.06 eV.

Against the pure elements, with E_F = 0, E_f = −12.182 + (0.305) + (−3.278) − (−12.113) + (+1)(2.575) = −0.47 ± 0.06 eV. It becomes −0.47 + (−4.02) − (−7.11) = 2.62 eV when O-rich and −0.47 + (−2.46) − (−2.45) = −0.48 eV when O-poor.

#### The Cl vacancy, on site Cl7

##### Charge +1, from Cl8

VASP printed this energy after each step of the relaxation, in eV, and then these last iterations.

```
   1 F= -.93805005E+03 E0= -.93805005E+03  d E =-.142949E-26  mag=    72.0000
   1 F= -.93863051E+03 E0= -.93863051E+03  d E =-.938631E+03  mag=    72.0000
   2 F= -.93871399E+03 E0= -.93871399E+03  d E =-.938714E+03  mag=    72.0000
   3 F= -.93873938E+03 E0= -.93873938E+03  d E =-.938739E+03  mag=    72.0000
   4 F= -.93874948E+03 E0= -.93874948E+03  d E =-.938749E+03  mag=    72.0000
   5 F= -.93875274E+03 E0= -.93875274E+03  d E =-.938753E+03  mag=    72.0000
   6 F= -.93875418E+03 E0= -.93875418E+03  d E =-.938754E+03  mag=    72.0000
   7 F= -.93875387E+03 E0= -.93875387E+03  d E =-.938754E+03  mag=    72.0000
   8 F= -.93875510E+03 E0= -.93875510E+03  d E =-.938755E+03  mag=    72.0000
   9 F= -.93875459E+03 E0= -.93875459E+03  d E =-.938755E+03  mag=    72.0000
  10 F= -.93875632E+03 E0= -.93875632E+03  d E =-.938756E+03  mag=    72.0000
  11 F= -.93875592E+03 E0= -.93875592E+03  d E =-.938756E+03  mag=    72.0000
  12 F= -.93875653E+03 E0= -.93875653E+03  d E =-.938757E+03  mag=    72.0000
   1 F= -.93875669E+03 E0= -.93875669E+03  d E =-.426295E-18  mag=    72.0000

       N       E                     dE             d eps       ncg     rms          rms(c)
...
DAV:   5    -0.938761939406E+03   -0.98540E-02   -0.11889E-01  3030   0.919E-01    0.864E-01
DAV:   6    -0.938761957641E+03   -0.18236E-04   -0.13491E-02  3690   0.284E-01    0.662E-01
DAV:   7    -0.938759402366E+03    0.25553E-02   -0.47260E-03  3390   0.239E-01    0.376E-01
DAV:   8    -0.938757511522E+03    0.18908E-02   -0.34541E-03  2715   0.177E-01    0.180E-01
DAV:   9    -0.938756819772E+03    0.69175E-03   -0.28941E-03  2850   0.173E-01    0.152E-01
DAV:  10    -0.938756687033E+03    0.13274E-03   -0.76289E-04  1980   0.691E-02
   1 F= -.93875669E+03 E0= -.93875669E+03  d E =-.426295E-18  mag=    72.0000

  free  energy   TOTEN  =      -938.75668703 eV
  energy  without entropy=     -938.75668703  energy(sigma->0) =     -938.75668703
```

At this charge every ion could keep its nominal one. It started from the perfect crystal's positions, slightly shaken. In 14 steps F fell by 0.71 eV, E0 ended at −938.7567 eV, and the largest force ended at 0.028 eV/Å. The cell's moment is 72.00 μB, against 72.00 without the defect. The relaxation and the second sampling of k took 32 min of wall time on 60 CPU cores.

Its atoms are O 1 to 8, Na 9 to 16, Cl 17 to 79 and Cr 80 to 103. These are the relaxed atoms nearest to the defect, and any others that moved far, with the moments that VASP found in their spheres.

| Atom | From the defect (Å) | Offset x, y, z (Å) | Moved (Å) | Moment (μB) |
|---|---|---|---|---|
| Cr91 | 2.57 | −1.41 1.04 1.88 | 0.15 | 2.72 |
| Cr95 | 2.67 | −1.30 −2.33 −0.16 | 0.31 | 2.75 |
| O4 | 3.03 | −0.25 −2.58 −1.58 | 0.08 | −0.08 |
| Cl60 | 3.08 | −2.39 −1.09 1.61 | 0.12 | 0.00 |
| Na11 | 3.08 | 1.08 2.29 −1.75 | 0.25 | 0.00 |
| Cl36 | 3.11 | 0.00 0.00 −3.11 | 0.19 | −0.03 |
| Cl17 | 3.22 | −0.11 2.92 1.34 | 0.13 | −0.03 |
| Cl33 | 3.31 | 0.40 −2.99 1.37 | 0.07 | −0.02 |
| Cl45 | 3.31 | 0.29 0.26 3.29 | 0.09 | −0.02 |
| Cl57 | 3.39 | −2.86 1.81 0.18 | 0.12 | −0.03 |
| Cl41 | 3.58 | 3.05 1.85 0.23 | 0.03 | −0.03 |
| Cl55 | 3.63 | −2.88 −1.45 −1.67 | 0.11 | −0.02 |
| O2 | 3.81 | −0.84 3.34 −1.64 | 0.02 | 0.06 |
| Cl40 | 3.83 | 3.15 −1.37 −1.69 | 0.02 | −0.03 |

VASP's levels round the last filled one were these, in eV.

```
 spin component 1
 k-point     1 :       0.2300   -0.2720   -0.3750
  band No.  band energies     occupation
    471       2.2913      1.00000
    472       2.3650      1.00000
    473       2.4703      1.00000
    474       2.4870      1.00000
    475       2.5342      1.00000
    476       2.5709      1.00000
    477       3.7657      0.00000
    478       4.2534      0.00000
    479       4.3032      0.00000
    480       4.3162      0.00000
    481       4.3510      0.00000
    482       4.3561      0.00000
 spin component 2
 k-point     1 :       0.2300   -0.2720   -0.3750
  band No.  band energies     occupation
    399       1.1337      1.00000
    400       1.1570      1.00000
    401       1.3195      1.00000
    402       1.3354      1.00000
    403       1.3441      1.00000
    404       1.3657      1.00000
    405       5.0731      0.00000
    406       5.3905      0.00000
    407       5.4045      0.00000
    408       5.4274      0.00000
    409       5.4639      0.00000
    410       5.5087      0.00000
```

The mean potential at the atoms differs from the perfect cell's so that +0.091 eV is added to each, and the perfect cell's highest filled level, 2.559 eV, is taken away. The shares are from VASP's projections on the atoms.

| Spin | Band | Level (eV) | Filling | Atoms spanned | Largest shares |
|---|---|---|---|---|---|
| up | 476 | 0.10 | 1.00 | 10.3 | O1 18%, O3 14%, O8 13% |
| up | 477 | 1.30 | 0.00 | 2 | Cr95 68%, O4 14%, Cl73 7% |
| down | 404 | −1.10 | 1.00 | 7.5 | O1 28%, O3 17%, O8 14% |
| down | 405 | 2.61 | 0.00 | 4 | Cr95 42%, Cr91 25%, Cr93 6% |

VASP's potentials at the atoms were these, in eV.

```
       1 -74.6486       2 -74.8722       3 -74.6628       4 -75.8825       5 -75.3514
       6 -74.6778       7 -74.8428       8 -74.6636       9 -50.3149      10 -50.0495
      11 -50.2576      12 -50.0303      13 -50.0344      14 -50.1469      15 -50.0675
      16 -50.1531      17 -96.3108      18 -95.9258      19 -95.3631      20 -96.0064
      21 -95.8479      22 -95.7100      23 -95.8549      24 -95.8798      25 -95.7947
      26 -95.8475      27 -95.6527      28 -95.4950      29 -95.5744      30 -95.9780
      31 -96.0066      32 -95.8458      33 -96.1123      34 -95.8549      35 -95.3703
      36 -96.1794      37 -95.8788      38 -95.7251      39 -95.8597      40 -95.8548
      41 -95.8728      42 -95.6461      43 -95.5768      44 -95.5940      45 -96.1384
      46 -95.9578      47 -95.8401      48 -95.8408      49 -95.6635      50 -95.6762
      51 -95.8637      52 -96.0078      53 -95.8887      54 -95.7093      55 -96.1982
      56 -95.5883      57 -96.2478      58 -95.7735      59 -95.3380      60 -96.0860
      61 -95.8035      62 -95.8226      63 -96.0335      64 -95.8312      65 -95.6841
      66 -95.5172      67 -95.8729      68 -96.1309      69 -95.8621      70 -95.7251
      71 -95.9786      72 -95.5933      73 -96.4061      74 -95.8500      75 -95.3416
      76 -95.8062      77 -95.8093      78 -95.8681      79 -95.9703      80-159.2756
      81-158.6724      82-159.1392      83-158.7190      84-158.7783      85-158.9194
      86-159.3060      87-158.6576      88-159.1562      89-158.6985      90-159.0186
      91-159.0292      92-159.1255      93-159.1858      94-159.3672      95-159.1791
      96-158.6337      97-158.6856      98-159.1329      99-158.8154     100-159.3064
     101-158.9005     102-158.6338     103-158.7038
```

The point-charge model gives +0.273 eV for the images. Beyond 6.01 Å the 53 far atoms' potentials differ from the model's by +0.084 V, with a scatter of 0.053 V. So E_corr = 0.273 − (+1)(0.084) = +0.189 eV.

E_defect − E_perfect = −938.7567 − (−944.0088) = 5.252 eV.

With the second sampling of k the same atoms gave this.

```
   1 F= -.93875362E+03 E0= -.93875362E+03  d E =-.105607E-77  mag=    72.0000
```

There the difference is −938.7536 − (−944.0068) = 5.253 eV. The error bar is √(0.001² + 0.053² + 0.001²), which is rounded to 0.06 eV.

Against the pure elements, with E_F = 0, E_f = 5.252 + (0.189) + (−5.951) + (+1)(2.575) = 2.06 ± 0.06 eV. It becomes 2.06 + (0.08) = 2.14 eV when O-rich and 2.06 + (−1.48) = 0.59 eV when O-poor.

##### Charge +1, another start

VASP printed this energy after each step of the relaxation, in eV, and then these last iterations.

```
   1 F= -.93752583E+03 E0= -.93752214E+03  d E =-.738848E-02  mag=    72.0000
   1 F= -.93803500E+03 E0= -.93803500E+03  d E =-.938035E+03  mag=    72.0000
   2 F= -.93811894E+03 E0= -.93811894E+03  d E =-.938119E+03  mag=    72.0000
   3 F= -.93819991E+03 E0= -.93819991E+03  d E =-.938200E+03  mag=    72.0000
   4 F= -.93823972E+03 E0= -.93823972E+03  d E =-.938240E+03  mag=    72.0000
   5 F= -.93825696E+03 E0= -.93825696E+03  d E =-.938257E+03  mag=    72.0000
   6 F= -.93826433E+03 E0= -.93826433E+03  d E =-.938264E+03  mag=    72.0000
   7 F= -.93826795E+03 E0= -.93826795E+03  d E =-.938268E+03  mag=    72.0000
   8 F= -.93826951E+03 E0= -.93826951E+03  d E =-.938270E+03  mag=    72.0000
   9 F= -.93826955E+03 E0= -.93826955E+03  d E =-.938270E+03  mag=    72.0000
  10 F= -.93827063E+03 E0= -.93827063E+03  d E =-.938271E+03  mag=    72.0000
  11 F= -.93827057E+03 E0= -.93827057E+03  d E =-.938271E+03  mag=    72.0000
  12 F= -.93827157E+03 E0= -.93827157E+03  d E =-.938272E+03  mag=    72.0000
   1 F= -.93827165E+03 E0= -.93827165E+03  d E =-.235694E-32  mag=    72.0000

       N       E                     dE             d eps       ncg     rms          rms(c)
...
DAV:   5    -0.938276096256E+03   -0.16845E-01   -0.21738E-01  3030   0.124E+00    0.124E+00
DAV:   6    -0.938276768382E+03   -0.67213E-03   -0.33001E-02  3615   0.391E-01    0.878E-01
DAV:   7    -0.938274622822E+03    0.21456E-02   -0.63760E-03  3510   0.237E-01    0.547E-01
DAV:   8    -0.938272222808E+03    0.24000E-02   -0.48437E-03  3195   0.234E-01    0.207E-01
DAV:   9    -0.938271686653E+03    0.53616E-03   -0.33720E-03  3045   0.188E-01    0.168E-01
DAV:  10    -0.938271647804E+03    0.38850E-04   -0.79140E-04  1995   0.695E-02
   1 F= -.93827165E+03 E0= -.93827165E+03  d E =-.235694E-32  mag=    72.0000

  free  energy   TOTEN  =      -938.27164780 eV
  energy  without entropy=     -938.27164780  energy(sigma->0) =     -938.27164780
```

At this charge every ion could keep its nominal one. It started from the perfect crystal's positions, slightly shaken. In 14 steps F fell by 0.75 eV, E0 ended at −938.2717 eV, and the largest force ended at 0.047 eV/Å. The cell's moment is 72.00 μB, against 72.00 without the defect. The relaxation and the second sampling of k took 31 min of wall time on 60 CPU cores.

Its atoms are O 1 to 8, Na 9 to 16, Cl 17 to 79 and Cr 80 to 103. These are the relaxed atoms nearest to the defect, and any others that moved far, with the moments that VASP found in their spheres.

| Atom | From the defect (Å) | Offset x, y, z (Å) | Moved (Å) | Moment (μB) |
|---|---|---|---|---|
| O8 | 2.50 | 2.24 −1.11 0.02 | 0.37 | 0.00 |
| Cr89 | 2.61 | 1.82 −0.69 1.73 | 0.25 | 2.70 |
| Cr87 | 2.64 | 1.84 −0.75 −1.73 | 0.29 | 2.70 |
| Na9 | 3.17 | −1.67 −2.69 0.03 | 0.16 | 0.00 |
| Cl44 | 3.30 | 0.34 0.28 3.27 | 0.10 | −0.01 |
| Cl26 | 3.35 | 0.53 −2.68 1.94 | 0.10 | −0.02 |
| Cl21 | 3.38 | 0.60 −2.76 −1.85 | 0.12 | −0.02 |
| Cl35 | 3.39 | 0.45 0.23 −3.35 | 0.04 | −0.02 |
| O4 | 3.60 | −3.36 −1.28 0.08 | 0.07 | 0.06 |
| Cl72 | 3.60 | 2.89 1.37 1.67 | 0.08 | −0.01 |
| Cl37 | 3.61 | 0.02 3.14 −1.77 | 0.04 | −0.03 |
| Cl67 | 3.62 | 2.95 1.31 −1.64 | 0.08 | −0.03 |
| Cl36 | 3.68 | −3.07 1.30 −1.57 | 0.03 | −0.03 |
| Cl41 | 3.76 | −0.07 3.25 1.89 | 0.07 | −0.03 |

VASP's levels round the last filled one were these, in eV.

```
 spin component 1
 k-point     1 :       0.2300   -0.2720   -0.3750
  band No.  band energies     occupation
    471       2.3773      1.00000
    472       2.4066      1.00000
    473       2.4435      1.00000
    474       2.4786      1.00000
    475       2.5555      1.00000
    476       2.5885      1.00000
    477       3.5100      0.00000
    478       3.6293      0.00000
    479       4.2105      0.00000
    480       4.2465      0.00000
    481       4.2794      0.00000
    482       4.2990      0.00000
 spin component 2
 k-point     1 :       0.2300   -0.2720   -0.3750
  band No.  band energies     occupation
    399       1.1816      1.00000
    400       1.2047      1.00000
    401       1.2953      1.00000
    402       1.3211      1.00000
    403       1.3679      1.00000
    404       1.3932      1.00000
    405       4.9026      0.00000
    406       5.0789      0.00000
    407       5.2346      0.00000
    408       5.3483      0.00000
    409       5.3635      0.00000
    410       5.3955      0.00000
```

The mean potential at the atoms differs from the perfect cell's so that +0.091 eV is added to each, and the perfect cell's highest filled level, 2.559 eV, is taken away. The shares are from VASP's projections on the atoms.

| Spin | Band | Level (eV) | Filling | Atoms spanned | Largest shares |
|---|---|---|---|---|---|
| up | 476 | 0.12 | 1.00 | 7.2 | O5 27%, O7 17%, Cr91 11% |
| up | 477 | 1.04 | 0.00 | 2.9 | Cr89 48%, Cr87 33%, Cl64 6% |
| up | 478 | 1.16 | 0.00 | 3.3 | Cr87 44%, Cr89 31%, O8 12% |
| down | 404 | −1.07 | 1.00 | 3.7 | O5 49%, O7 11%, Cl31 6% |
| down | 405 | 2.44 | 0.00 | 3 | Cr87 45%, Cr89 35%, Cr82 4% |

VASP's potentials at the atoms were these, in eV.

```
       1 -74.8092       2 -74.6967       3 -74.8183       4 -74.7066       5 -74.6191
       6 -74.8404       7 -74.6308       8 -75.9241       9 -50.2311      10 -50.0074
      11 -50.0535      12 -50.0670      13 -50.7896      14 -49.9498      15 -50.1667
      16 -49.9712      17 -95.8140      18 -95.7283      19 -95.6225      20 -95.9338
      21 -96.2101      22 -95.9023      23 -95.7410      24 -95.9667      25 -95.5902
      26 -96.1255      27 -95.7487      28 -95.3372      29 -95.7235      30 -95.7877
      31 -95.8019      32 -95.9302      33 -95.8482      34 -95.7196      35 -96.0382
      36 -95.9018      37 -96.0901      38 -95.9264      39 -95.7370      40 -95.5564
      41 -95.9937      42 -95.7629      43 -95.3355      44 -96.0919      45 -95.7699
      46 -95.8133      47 -95.9466      48 -95.9837      49 -96.3896      50 -95.3845
      51 -96.0974      52 -95.8936      53 -95.7258      54 -95.9202      55 -95.8241
      56 -95.7501      57 -95.7961      58 -95.6325      59 -95.4679      60 -95.5297
      61 -95.9030      62 -95.9274      63 -95.8092      64 -96.4621      65 -95.9172
      66 -95.4249      67 -96.3195      68 -95.9005      69 -95.7443      70 -95.9318
      71 -95.9276      72 -95.9951      73 -95.8113      74 -95.6568      75 -95.4543
      76 -95.5604      77 -95.9217      78 -95.9283      79 -95.8428      80-159.1363
      81-158.8458      82-159.4175      83-158.8483      84-158.6117      85-158.6682
      86-159.1222      87-159.4508      88-159.4564      89-159.4573      90-158.6046
      91-158.6449      92-159.2455      93-158.6888      94-159.1769      95-158.7063
      96-158.7403      97-158.8648      98-159.2664      99-158.7013     100-159.1937
     101-158.7151     102-158.7433     103-158.8518
```

The point-charge model gives +0.273 eV for the images. Beyond 6.01 Å the 57 far atoms' potentials differ from the model's by +0.082 V, with a scatter of 0.055 V. So E_corr = 0.273 − (+1)(0.082) = +0.192 eV.

E_defect − E_perfect = −938.2717 − (−944.0088) = 5.737 eV.

With the second sampling of k the same atoms gave this.

```
   1 F= -.93826940E+03 E0= -.93826940E+03  d E =-.217687E-68  mag=    72.0000
```

There the difference is −938.2694 − (−944.0068) = 5.737 eV. The error bar is √(0.000² + 0.055² + 0.001²), which is rounded to 0.06 eV.

Against the pure elements, with E_F = 0, E_f = 5.737 + (0.192) + (−5.951) + (+1)(2.575) = 2.55 ± 0.06 eV. It becomes 2.55 + (0.08) = 2.63 eV when O-rich and 2.55 + (−1.48) = 1.08 eV when O-poor. The first start shown for this charge has a formation energy lower by 0.487 eV, and that one counts.

##### Charge 0, from Cl8

VASP printed this energy after each step of the relaxation, in eV, and then these last iterations.

```
   1 F= -.93462923E+03 E0= -.93462923E+03  d E =-.567484E-11  mag=    73.0000
   1 F= -.93491978E+03 E0= -.93491978E+03  d E =-.934920E+03  mag=    73.0000
   2 F= -.93508778E+03 E0= -.93508778E+03  d E =-.935088E+03  mag=    73.0000
   3 F= -.93513322E+03 E0= -.93513322E+03  d E =-.935133E+03  mag=    73.0000
   4 F= -.93515599E+03 E0= -.93515599E+03  d E =-.935156E+03  mag=    73.0000
   5 F= -.93516024E+03 E0= -.93516024E+03  d E =-.935160E+03  mag=    73.0000
   6 F= -.93516212E+03 E0= -.93516212E+03  d E =-.935162E+03  mag=    73.0000
   7 F= -.93516195E+03 E0= -.93516195E+03  d E =-.935162E+03  mag=    73.0000
   8 F= -.93516466E+03 E0= -.93516466E+03  d E =-.935165E+03  mag=    73.0000
   9 F= -.93516206E+03 E0= -.93516206E+03  d E =-.935162E+03  mag=    73.0000
  10 F= -.93516700E+03 E0= -.93516700E+03  d E =-.935167E+03  mag=    73.0000
  11 F= -.93516452E+03 E0= -.93516452E+03  d E =-.935165E+03  mag=    73.0000
  12 F= -.93516758E+03 E0= -.93516758E+03  d E =-.935168E+03  mag=    73.0000
   1 F= -.93516812E+03 E0= -.93516812E+03  d E =-.574524E-35  mag=    73.0000

       N       E                     dE             d eps       ncg     rms          rms(c)
...
DAV:   5    -0.935170426763E+03   -0.30627E-02   -0.46963E-02  3255   0.571E-01    0.541E-01
DAV:   6    -0.935170475508E+03   -0.48745E-04   -0.52930E-03  3420   0.171E-01    0.413E-01
DAV:   7    -0.935169644060E+03    0.83145E-03   -0.10877E-03  1920   0.138E-01    0.300E-01
DAV:   8    -0.935168507675E+03    0.11364E-02   -0.27508E-03  2865   0.158E-01    0.132E-01
DAV:   9    -0.935168272658E+03    0.23502E-03   -0.12128E-03  2010   0.931E-02    0.962E-02
DAV:  10    -0.935168121534E+03    0.15112E-03   -0.26093E-04  1320   0.755E-02
   1 F= -.93516812E+03 E0= -.93516812E+03  d E =-.574524E-35  mag=    73.0000

  free  energy   TOTEN  =      -935.16812153 eV
  energy  without entropy=     -935.16812153  energy(sigma->0) =     -935.16812153
```

It has 1 electron more than the nominal charges would give. It started from PET-OMat's structure, with the bonds round one or two ions bent to hold the extra charge, slightly shaken. In 14 steps F fell by 0.54 eV, E0 ended at −935.1681 eV, and the largest force ended at 0.026 eV/Å. The cell's moment is 73.00 μB, against 72.00 without the defect. The relaxation and the second sampling of k took 29 min of wall time on 60 CPU cores.

Its atoms are O 1 to 8, Na 9 to 16, Cl 17 to 79 and Cr 80 to 103. These are the relaxed atoms nearest to the defect, and any others that moved far, with the moments that VASP found in their spheres.

| Atom | From the defect (Å) | Offset x, y, z (Å) | Moved (Å) | Moment (μB) |
|---|---|---|---|---|
| Cr95 | 2.42 | −1.25 −2.07 −0.11 | 0.08 | 3.33 |
| Cr91 | 2.57 | −1.45 1.00 1.88 | 0.17 | 2.76 |
| Na11 | 3.01 | 1.04 2.22 −1.75 | 0.18 | 0.00 |
| O4 | 3.09 | −0.26 −2.61 −1.63 | 0.03 | 0.03 |
| Cl36 | 3.12 | 0.02 0.01 −3.12 | 0.17 | −0.03 |
| Cl17 | 3.14 | −0.09 2.86 1.30 | 0.21 | −0.02 |
| Cl60 | 3.20 | −2.51 −1.05 1.68 | 0.06 | −0.01 |
| Cl45 | 3.32 | 0.26 0.23 3.30 | 0.11 | −0.02 |
| Cl33 | 3.33 | 0.41 −2.97 1.45 | 0.04 | −0.03 |
| Cl57 | 3.41 | −2.88 1.82 0.18 | 0.10 | −0.03 |
| Cl41 | 3.57 | 3.05 1.83 0.21 | 0.05 | −0.03 |
| Cl55 | 3.61 | −2.89 −1.34 −1.71 | 0.08 | −0.02 |
| O2 | 3.82 | −0.84 3.35 −1.64 | 0.03 | 0.06 |
| Cl40 | 3.84 | 3.16 −1.37 −1.70 | 0.02 | −0.03 |

VASP's levels round the last filled one were these, in eV.

```
 spin component 1
 k-point     1 :       0.2300   -0.2720   -0.3750
  band No.  band energies     occupation
    472       2.3917      1.00000
    473       2.4307      1.00000
    474       2.4666      1.00000
    475       2.5191      1.00000
    476       2.9997      1.00000
    477       3.4337      1.00000
    478       4.2855      0.00000
    479       4.3360      0.00000
    480       4.3407      0.00000
    481       4.3593      0.00000
    482       4.3706      0.00000
    483       4.3770      0.00000
 spin component 2
 k-point     1 :       0.2300   -0.2720   -0.3750
  band No.  band energies     occupation
    399       1.2235      1.00000
    400       1.2350      1.00000
    401       1.2434      1.00000
    402       1.2617      1.00000
    403       1.2948      1.00000
    404       1.4809      1.00000
    405       5.3792      0.00000
    406       5.4127      0.00000
    407       5.4329      0.00000
    408       5.4608      0.00000
    409       5.4747      0.00000
    410       5.4793      0.00000
```

The mean potential at the atoms differs from the perfect cell's so that +0.046 eV is added to each, and the perfect cell's highest filled level, 2.559 eV, is taken away. The shares are from VASP's projections on the atoms.

| Spin | Band | Level (eV) | Filling | Atoms spanned | Largest shares |
|---|---|---|---|---|---|
| up | 476 | 0.49 | 1.00 | 2.2 | Cr95 65%, O4 16%, Cr93 6% |
| up | 477 | 0.92 | 1.00 | 2.4 | Cr95 60%, O4 22%, Cl73 8% |
| up | 478 | 1.77 | 0.00 | 12.8 | Cr80 19%, Cr92 10%, Cr98 9% |
| down | 404 | −1.03 | 1.00 | 2 | O4 70%, Cl68 8%, Cl36 5% |
| down | 405 | 2.87 | 0.00 | 7.2 | Cr86 22%, Cr94 18%, Cr80 14% |

E_defect − E_perfect = −935.1681 − (−944.0088) = 8.841 eV.

With the second sampling of k the same atoms gave this.

```
   1 F= -.93516764E+03 E0= -.93516764E+03  d E =-.389310E-17  mag=    73.0002
```

There the difference is −935.1676 − (−944.0068) = 8.839 eV. The error bar is √(0.002² + 0.001²), which is rounded to 0.01 eV.

Against the pure elements, with E_F = 0, E_f = 8.841 + (−5.951) = 2.89 ± 0.01 eV. It becomes 2.89 + (0.08) = 2.97 eV when O-rich and 2.89 + (−1.48) = 1.41 eV when O-poor.

##### Charge 0, another start, from the atoms of charge −1

VASP printed this energy after each step of the relaxation, in eV, and then these last iterations.

```
   1 F= -.93475815E+03 E0= -.93475815E+03  d E =-.584117E-26  mag=    73.0002
   1 F= -.93506367E+03 E0= -.93506367E+03  d E =-.935064E+03  mag=    73.0005
   2 F= -.93509184E+03 E0= -.93509184E+03  d E =-.935092E+03  mag=    73.0000
   3 F= -.93509805E+03 E0= -.93509805E+03  d E =-.935098E+03  mag=    73.0001
   4 F= -.93510105E+03 E0= -.93510105E+03  d E =-.935101E+03  mag=    73.0000
   5 F= -.93510272E+03 E0= -.93510272E+03  d E =-.935103E+03  mag=    73.0005
   6 F= -.93510237E+03 E0= -.93510237E+03  d E =-.935102E+03  mag=    72.9999
   7 F= -.93510406E+03 E0= -.93510406E+03  d E =-.935104E+03  mag=    73.0001
   8 F= -.93509351E+03 E0= -.93509351E+03  d E =-.935094E+03  mag=    73.0004
   9 F= -.93510458E+03 E0= -.93510458E+03  d E =-.935105E+03  mag=    73.0001
   1 F= -.93510515E+03 E0= -.93510515E+03  d E =-.459550E-46  mag=    73.0000

       N       E                     dE             d eps       ncg     rms          rms(c)
...
DAV:   6    -0.935109412454E+03    0.77994E-03   -0.11194E-02  3600   0.272E-01    0.498E-01
DAV:   7    -0.935107870989E+03    0.15415E-02   -0.54956E-03  3255   0.194E-01    0.322E-01
DAV:   8    -0.935106466697E+03    0.14043E-02   -0.17633E-03  2490   0.136E-01    0.198E-01
DAV:   9    -0.935105705599E+03    0.76110E-03   -0.16974E-03  2490   0.122E-01    0.120E-01
DAV:  10    -0.935105300472E+03    0.40513E-03   -0.64886E-04  1650   0.937E-02    0.740E-02
DAV:  11    -0.935105151511E+03    0.14896E-03   -0.53995E-04  1530   0.849E-02
   1 F= -.93510515E+03 E0= -.93510515E+03  d E =-.459550E-46  mag=    73.0000

  free  energy   TOTEN  =      -935.10515151 eV
  energy  without entropy=     -935.10515151  energy(sigma->0) =     -935.10515151
```

It has 1 electron more than the nominal charges would give. It started from an earlier relaxed structure of charge −1, whose atoms had ended in other places. In 11 steps F fell by 0.35 eV, E0 ended at −935.1051 eV, and the largest force ended at 0.036 eV/Å. The cell's moment is 73.00 μB, against 72.00 without the defect. The relaxation and the second sampling of k took 104 min of wall time on 60 CPU cores.

Its atoms are O 1 to 8, Na 9 to 16, Cl 17 to 79 and Cr 80 to 103. These are the relaxed atoms nearest to the defect, and any others that moved far, with the moments that VASP found in their spheres.

| Atom | From the defect (Å) | Offset x, y, z (Å) | Moved (Å) | Moment (μB) |
|---|---|---|---|---|
| Cr89 | 2.43 | 1.74 −0.65 1.57 | 0.12 | 3.16 |
| Cr87 | 2.52 | 1.85 −0.76 −1.53 | 0.17 | 2.91 |
| O8 | 2.91 | 2.63 −1.26 0.03 | 0.09 | 0.02 |
| Na9 | 3.13 | −1.62 −2.68 0.03 | 0.13 | 0.00 |
| Cl35 | 3.28 | 0.42 0.26 −3.25 | 0.15 | −0.01 |
| Cl44 | 3.29 | 0.28 0.32 3.26 | 0.14 | −0.02 |
| Cl21 | 3.33 | 0.60 −2.77 −1.75 | 0.10 | −0.03 |
| Cl26 | 3.34 | 0.51 −2.69 1.91 | 0.09 | −0.03 |
| Cl72 | 3.58 | 2.83 1.45 1.65 | 0.11 | −0.02 |
| O4 | 3.60 | −3.36 −1.30 0.05 | 0.08 | 0.06 |
| Cl67 | 3.61 | 2.95 1.34 −1.59 | 0.09 | −0.03 |
| Cl37 | 3.61 | 0.00 3.17 −1.73 | 0.08 | −0.03 |
| Cl36 | 3.68 | −3.06 1.28 −1.59 | 0.04 | −0.03 |
| Cl40 | 3.80 | −3.13 1.35 1.67 | 0.04 | −0.01 |

VASP's levels round the last filled one were these, in eV.

```
 spin component 1
 k-point     1 :       0.2300   -0.2720   -0.3750
  band No.  band energies     occupation
    472       2.4149      1.00000
    473       2.4448      1.00000
    474       2.4540      1.00000
    475       2.4921      1.00000
    476       2.7599      1.00000
    477       2.8519      1.00000
    478       4.0312      0.00000
    479       4.2749      0.00000
    480       4.3207      0.00000
    481       4.3349      0.00000
    482       4.3544      0.00000
    483       4.3671      0.00000
 spin component 2
 k-point     1 :       0.2300   -0.2720   -0.3750
  band No.  band energies     occupation
    399       1.2148      1.00000
    400       1.2387      1.00000
    401       1.2536      1.00000
    402       1.2692      1.00000
    403       1.3125      1.00000
    404       1.3241      1.00000
    405       5.4013      0.00000
    406       5.4053      0.00000
    407       5.4343      0.00000
    408       5.4558      0.00000
    409       5.4686      0.00000
    410       5.4754      0.00000
```

The mean potential at the atoms differs from the perfect cell's so that +0.053 eV is added to each, and the perfect cell's highest filled level, 2.559 eV, is taken away. The shares are from VASP's projections on the atoms.

| Spin | Band | Level (eV) | Filling | Atoms spanned | Largest shares |
|---|---|---|---|---|---|
| up | 476 | 0.25 | 1.00 | 3.4 | O8 40%, Cr89 30%, Cr87 21% |
| up | 477 | 0.35 | 1.00 | 3.1 | Cr89 50%, Cr87 22%, O8 10% |
| up | 478 | 1.53 | 0.00 | 2.9 | Cr87 51%, Cr89 29%, Cl49 7% |
| down | 404 | −1.18 | 1.00 | 4.2 | O8 46%, O1 14%, Cl21 5% |
| down | 405 | 2.90 | 0.00 | 8 | Cr82 26%, Cr92 17%, Cr88 9% |

E_defect − E_perfect = −935.1051 − (−944.0088) = 8.904 eV.

With the second sampling of k the same atoms gave this.

```
   1 F= -.93510437E+03 E0= -.93510437E+03  d E =-.166326E-24  mag=    73.0002
```

There the difference is −935.1044 − (−944.0068) = 8.902 eV. The error bar is √(0.001² + 0.003²), which is rounded to 0.01 eV.

Against the pure elements, with E_F = 0, E_f = 8.904 + (−5.951) = 2.95 ± 0.01 eV. It becomes 2.95 + (0.08) = 3.03 eV when O-rich and 2.95 + (−1.48) = 1.48 eV when O-poor. The first start shown for this charge has a formation energy lower by 0.063 eV, and that one counts.

Another start ended at nearly the same energy, in 43 min of wall time on 60 CPU cores.

```
1 F= -.93510376E+03 E0= -.93510376E+03  d E =-.232634E-31  mag=    73.0000
```

##### Charge −1

VASP printed this energy after each step of the relaxation, in eV, and then these last iterations.

```
   1 F= -.93054507E+03 E0= -.93054231E+03  d E =-.552328E-02  mag=    73.9999
   1 F= -.93096786E+03 E0= -.93096646E+03  d E =-.930968E+03  mag=    74.0000
   2 F= -.93103240E+03 E0= -.93103084E+03  d E =-.931032E+03  mag=    74.0000
   3 F= -.93105265E+03 E0= -.93105143E+03  d E =-.931053E+03  mag=    74.0000
   4 F= -.93105543E+03 E0= -.93105448E+03  d E =-.931055E+03  mag=    74.0000
   5 F= -.93105286E+03 E0= -.93105176E+03  d E =-.931053E+03  mag=    74.0000
   6 F= -.93105935E+03 E0= -.93105827E+03  d E =-.931059E+03  mag=    74.0000
   7 F= -.93105917E+03 E0= -.93105831E+03  d E =-.931059E+03  mag=    74.0000
   8 F= -.93106500E+03 E0= -.93106420E+03  d E =-.931065E+03  mag=    74.0000
   9 F= -.93106658E+03 E0= -.93106576E+03  d E =-.931067E+03  mag=    74.0000
  10 F= -.93106392E+03 E0= -.93106347E+03  d E =-.931064E+03  mag=    74.0000
  11 F= -.93106802E+03 E0= -.93106735E+03  d E =-.931068E+03  mag=    74.0000
  12 F= -.93106892E+03 E0= -.93106836E+03  d E =-.931069E+03  mag=    74.0000
  13 F= -.93106997E+03 E0= -.93106979E+03  d E =-.931070E+03  mag=    74.0000
  14 F= -.93107279E+03 E0= -.93107279E+03  d E =-.931073E+03  mag=    74.0000
  15 F= -.93107422E+03 E0= -.93107422E+03  d E =-.931074E+03  mag=    74.0000
  16 F= -.93107480E+03 E0= -.93107480E+03  d E =-.931075E+03  mag=    74.0000
  17 F= -.93107666E+03 E0= -.93107666E+03  d E =-.931077E+03  mag=    74.0000
  18 F= -.93107577E+03 E0= -.93107577E+03  d E =-.931076E+03  mag=    74.0000
   1 F= -.93107822E+03 E0= -.93107822E+03  d E =-.180599E-07  mag=    74.0000

       N       E                     dE             d eps       ncg     rms          rms(c)
...
DAV:   3    -0.931124866725E+03    0.18933E+00   -0.24668E-01  3630   0.294E+00    0.185E+00
DAV:   4    -0.931077891793E+03    0.46975E-01   -0.21987E-01  3660   0.206E+00    0.115E+00
DAV:   5    -0.931079536628E+03   -0.16448E-02   -0.58669E-02  3555   0.667E-01    0.965E-01
DAV:   6    -0.931078477226E+03    0.10594E-02   -0.99721E-03  3510   0.439E-01    0.554E-01
DAV:   7    -0.931078300949E+03    0.17628E-03   -0.12608E-02  3570   0.320E-01    0.360E-01
DAV:   8    -0.931078221803E+03    0.79145E-04   -0.15150E-03  2505   0.116E-01
   1 F= -.93107822E+03 E0= -.93107822E+03  d E =-.180599E-07  mag=    74.0000

  free  energy   TOTEN  =      -931.07822180 eV
  energy  without entropy=     -931.07822179  energy(sigma->0) =     -931.07822179
```

It has 2 electrons more than the nominal charges would give. It started from the perfect crystal's positions, with the bonds round one or two ions bent to hold the extra charge, slightly shaken. In 20 steps F fell by 0.53 eV, E0 ended at −931.0782 eV, and the largest force ended at 0.037 eV/Å. The cell's moment is 74.00 μB, against 72.00 without the defect. The relaxation and the second sampling of k took 71 min of wall time on 60 CPU cores.

Its atoms are O 1 to 8, Na 9 to 16, Cl 17 to 79 and Cr 80 to 103. These are the relaxed atoms nearest to the defect, and any others that moved far, with the moments that VASP found in their spheres.

| Atom | From the defect (Å) | Offset x, y, z (Å) | Moved (Å) | Moment (μB) |
|---|---|---|---|---|
| Cr89 | 2.36 | 1.63 −0.62 1.59 | 0.11 | 3.36 |
| Cr87 | 2.41 | 1.68 −0.72 −1.57 | 0.10 | 3.34 |
| O8 | 2.76 | 2.47 −1.23 0.04 | 0.12 | 0.00 |
| Na9 | 3.07 | −1.54 −2.65 0.03 | 0.13 | 0.00 |
| Cl44 | 3.36 | 0.25 0.37 3.33 | 0.16 | −0.02 |
| Cl26 | 3.42 | 0.45 −2.72 2.02 | 0.11 | −0.03 |
| Cl35 | 3.42 | 0.40 0.30 −3.38 | 0.13 | −0.02 |
| Cl21 | 3.42 | 0.54 −2.84 −1.83 | 0.07 | −0.03 |
| O4 | 3.59 | −3.34 −1.30 0.06 | 0.09 | 0.06 |
| Cl67 | 3.59 | 2.90 1.38 −1.60 | 0.11 | −0.03 |
| Cl72 | 3.60 | 2.82 1.48 1.67 | 0.14 | −0.01 |
| Cl37 | 3.62 | −0.01 3.17 −1.75 | 0.07 | −0.03 |
| Cl36 | 3.67 | −3.04 1.28 −1.59 | 0.05 | −0.03 |
| Cl40 | 3.80 | −3.13 1.35 1.67 | 0.04 | −0.01 |

VASP's levels round the last filled one were these, in eV.

```
 spin component 1
 k-point     1 :       0.2300   -0.2720   -0.3750
  band No.  band energies     occupation
    473       2.8745      1.00000
    474       2.8930      1.00000
    475       3.2869      1.00000
    476       3.6179      1.00000
    477       3.9362      1.00000
    478       4.0395      1.00000
    479       4.1857      0.00000
    480       4.2011      0.00000
    481       4.2598      0.00000
    482       4.2719      0.00000
    483       4.2989      0.00000
    484       4.3323      0.00000
 spin component 2
 k-point     1 :       0.2300   -0.2720   -0.3750
  band No.  band energies     occupation
    399       1.1690      1.00000
    400       1.2602      1.00000
    401       1.3119      1.00000
    402       1.3463      1.00000
    403       1.4226      1.00000
    404       2.1942      1.00000
    405       5.2906      0.00000
    406       5.3377      0.00000
    407       5.3616      0.00000
    408       5.4254      0.00000
    409       5.4339      0.00000
    410       5.5110      0.00000
```

The mean potential at the atoms differs from the perfect cell's so that +0.007 eV is added to each, and the perfect cell's highest filled level, 2.559 eV, is taken away. The shares are from VASP's projections on the atoms.

| Spin | Band | Level (eV) | Filling | Atoms spanned | Largest shares |
|---|---|---|---|---|---|
| up | 473 | 0.32 | 1.00 | 2.3 | Cr89 55%, Cr87 36%, Cl72 4% |
| up | 474 | 0.34 | 1.00 | 2.4 | Cr89 46%, Cr87 45%, Cl35 3% |
| up | 475 | 0.74 | 1.00 | 2.8 | Cr89 49%, Cr87 33%, Cl64 6% |
| up | 476 | 1.07 | 1.00 | 3.3 | Cr89 36%, Cr87 36%, O8 20% |
| up | 477 | 1.38 | 1.00 | 3.5 | O8 38%, Cr89 29%, Cr87 25% |
| up | 478 | 1.49 | 1.00 | 3 | Cr87 46%, Cr89 33%, Cl49 5% |
| up | 479 | 1.63 | 0.00 | 6 | Cr86 34%, Cr80 15%, Cr100 15% |
| up | 480 | 1.65 | 0.00 | 4.6 | Cr80 41%, Cr86 18%, Cr94 11% |
| up | 481 | 1.71 | 0.00 | 5.1 | Cr100 38%, Cr86 16%, Cr94 14% |
| down | 404 | −0.36 | 1.00 | 1.7 | O8 77%, Cl21 5%, Cl26 3% |
| down | 405 | 2.74 | 0.00 | 4.3 | Cr80 34%, Cr100 29%, Cr86 12% |

VASP's potentials at the atoms were these, in eV.

```
       1 -74.6856       2 -74.8871       3 -74.7203       4 -74.9163       5 -74.9335
       6 -74.7113       7 -74.9246       8 -73.4560       9 -50.2745      10 -50.1744
      11 -50.2363      12 -50.1261      13 -49.8028      14 -50.2576      15 -50.0238
      16 -50.0105      17 -96.0636      18 -95.9314      19 -95.3493      20 -96.1205
      21 -95.5028      22 -95.8124      23 -96.0340      24 -95.8956      25 -95.7903
      26 -95.4992      27 -95.8410      28 -95.6846      29 -95.5432      30 -96.0500
      31 -96.1597      32 -95.9974      33 -96.0663      34 -95.9489      35 -95.2721
      36 -96.1282      37 -95.9576      38 -95.8133      39 -96.0194      40 -95.8094
      41 -95.9302      42 -95.7946      43 -95.6871      44 -95.4666      45 -96.0734
      46 -96.1129      47 -96.0173      48 -95.8630      49 -94.9278      50 -95.6498
      51 -95.8873      52 -96.0428      53 -96.0117      54 -95.7323      55 -96.0522
      56 -95.5848      57 -95.9844      58 -95.9778      59 -95.4949      60 -95.7926
      61 -95.8036      62 -96.0066      63 -96.1574      64 -95.1490      65 -95.7159
      66 -95.6215      67 -95.5485      68 -96.1002      69 -96.0499      70 -95.8544
      71 -96.0159      72 -95.2336      73 -96.0425      74 -95.9954      75 -95.5486
      76 -95.7522      77 -95.9246      78 -95.9717      79 -96.1471      80-159.4553
      81-158.6945      82-159.0101      83-158.7242      84-158.9111      85-158.9039
      86-159.3963      87-155.7168      88-159.0654      89-155.6640      90-158.9282
      91-158.9210      92-159.2571      93-158.8912      94-159.4122      95-158.9136
      96-158.7014      97-158.5863      98-159.2697      99-158.8618     100-159.3887
     101-158.8770     102-158.7551     103-158.6771
```

The point-charge model gives +0.273 eV for the images. Beyond 6.01 Å the 57 far atoms' potentials differ from the model's by +0.049 V, with a scatter of 0.087 V. So E_corr = 0.273 − (−1)(0.049) = +0.322 eV.

E_defect − E_perfect = −931.0782 − (−944.0088) = 12.931 eV.

With the second sampling of k the same atoms gave this.

```
   1 F= -.93107607E+03 E0= -.93107607E+03  d E =-.533931E-07  mag=    73.9999
```

There the difference is −931.0761 − (−944.0068) = 12.931 eV. The error bar is √(0.000² + 0.087² + 0.003²), which is rounded to 0.09 eV.

Against the pure elements, with E_F = 0, E_f = 12.931 + (0.322) + (−5.951) + (−1)(2.575) = 4.73 ± 0.09 eV. It becomes 4.73 + (0.08) = 4.80 eV when O-rich and 4.73 + (−1.48) = 3.25 eV when O-poor.

##### Its transition levels

Its lowest states cross where E_F = (2.89 − (2.06))/1 = 0.82 eV, from +1 to 0.

#### The Cl interstitial, from void 3

##### Charge +1

VASP printed this energy after each step of the relaxation, in eV, and then these last iterations.

```
   1 F= -.94922128E+03 E0= -.94921690E+03  d E =-.874212E-02  mag=    70.0000
   1 F= -.94974282E+03 E0= -.94973838E+03  d E =-.888067E-02  mag=    70.0000
   1 F= -.94980881E+03 E0= -.94980537E+03  d E =-.687984E-02  mag=    70.0000
   1 F= -.94984716E+03 E0= -.94984364E+03  d E =-.703678E-02  mag=    70.0000
   1 F= -.94988183E+03 E0= -.94987867E+03  d E =-.633779E-02  mag=    70.0000
   1 F= -.94991597E+03 E0= -.94991282E+03  d E =-.631143E-02  mag=    70.0000

       N       E                     dE             d eps       ncg     rms          rms(c)
DAV:   1    -0.949917046034E+03   -0.94992E+03   -0.35378E-02  3060   0.254E-01    0.155E+00
DAV:   2    -0.949916903752E+03    0.14228E-03   -0.15141E-03  1305   0.118E-01    0.157E+00
DAV:   3    -0.949915972816E+03    0.93094E-03   -0.15493E-03  1125   0.951E-02
   1 F= -.94991597E+03 E0= -.94991282E+03  d E =-.631143E-02  mag=    70.0000

  free  energy   TOTEN  =      -949.91597282 eV
  energy  without entropy=     -949.90966138  energy(sigma->0) =     -949.91281710
```

It started from PET-MAD's structure, with the bonds round one or two ions bent to hold the extra charge, slightly shaken. In 6 steps F fell by 0.69 eV, E0 ended at −949.9128 eV, and the largest force ended at 0.479 eV/Å. The relaxation hadn't ended, with about 0.11 eV still to gain, so the energy is an upper bound. The cell's moment is 70.00 μB, against 72.00 without the defect. The relaxation and the second sampling of k took 350 min of wall time on 60 CPU cores.

Its atoms are O 1 to 8, Na 9 to 16, Cl 17 to 81 and Cr 82 to 105. These are the relaxed atoms nearest to the defect, and any others that moved far, with the moments that VASP found in their spheres.

| Atom | From the defect (Å) | Offset x, y, z (Å) | Moved (Å) | Moment (μB) |
|---|---|---|---|---|
| Cl81 (the defect's) | 0.00 | 0.00 0.00 0.00 |  | −0.23 |
| Cr91 | 2.25 | 1.51 −1.60 0.46 | 0.32 | 2.66 |
| Cl40 | 2.66 | −0.93 −1.37 −2.08 | 1.05 | −0.24 |
| Cl42 | 2.86 | −0.84 2.59 0.88 | 0.53 | −0.06 |
| Cr105 | 2.87 | 1.28 1.20 2.28 | 0.22 | 2.72 |
| Cl45 | 2.95 | 0.70 −1.05 2.66 | 1.00 | −0.05 |
| Cl73 | 3.04 | 2.96 0.25 0.65 | 0.60 | −0.03 |
| O8 | 3.23 | 2.02 −2.21 −1.23 | 0.16 | −0.09 |
| Cr89 | 3.59 | 1.15 −1.87 −2.84 | 0.20 | 2.67 |
| Cl41 | 3.60 | −3.56 0.38 0.43 | 0.02 | −0.02 |
| Cl68 | 3.61 | 2.33 0.23 −2.75 | 0.20 | −0.03 |
| Cl26 | 3.65 | 0.17 −3.58 0.69 | 0.19 | −0.03 |
| Cl37 | 3.77 | −0.49 2.11 −3.09 | 0.10 | −0.03 |
| Na11 | 3.81 | −2.60 2.48 −1.26 | 0.03 | 0.00 |
| Cl65 | 4.57 | 3.19 −2.81 1.68 | 0.43 | −0.02 |

VASP's levels round the last filled one were these, in eV.

```
 spin component 1
 k-point     1 :       0.2300   -0.2720   -0.3750
  band No.  band energies     occupation
    477       2.4483      1.00000
    478       2.4780      1.00000
    479       2.4960      1.00000
    480       2.5215      0.99999
    481       2.5475      0.99501
    482       2.5681      0.86858
    483       2.5994      0.13642
    484       2.7690      0.00000
    485       4.2273      0.00000
    486       4.4773      0.00000
    487       4.5253      0.00000
    488       4.5431      0.00000
 spin component 2
 k-point     1 :       0.2300   -0.2720   -0.3750
  band No.  band energies     occupation
    407       1.1782      1.00000
    408       1.2168      1.00000
    409       1.2462      1.00000
    410       1.2795      1.00000
    411       1.3869      1.00000
    412       1.7802      1.00000
    413       5.5850      0.00000
    414       5.6163      0.00000
    415       5.6269      0.00000
    416       5.6475      0.00000
    417       5.6611      0.00000
    418       5.6690      0.00000
```

The mean potential at the atoms differs from the perfect cell's so that −0.033 eV is added to each, and the perfect cell's highest filled level, 2.559 eV, is taken away. The shares are from VASP's projections on the atoms.

| Spin | Band | Level (eV) | Filling | Atoms spanned | Largest shares |
|---|---|---|---|---|---|
| up | 482 | −0.02 | 0.87 | 13.8 | O1 18%, O4 9%, O6 9% |
| up | 483 | 0.01 | 0.14 | 17.6 | O4 13%, O5 9%, O2 8% |
| up | 484 | 0.18 | 0.00 | 7 | Cl40 24%, Cl81 23%, O8 12% |
| up | 485 | 1.64 | 0.00 | 1.9 | Cr105 73%, Cl78 8%, Cl45 3% |
| down | 412 | −0.81 | 1.00 | 5.1 | Cl40 31%, Cl81 29%, Cl42 8% |
| down | 413 | 2.99 | 0.00 | 7 | Cr90 21%, Cr100 21%, Cr84 17% |

The orbital that holds the hole, or part of it, spans 17.6 atoms and lies near the valence band's edge, so the hole has gone to the band. From this start the defect doesn't localise that carrier, so this isn't counted as a charge state of its own. The carrier is taken as free, which leaves out any weaker binding.

##### Charge 0, from void 7

VASP printed this energy after each step of the relaxation, in eV, and then these last iterations.

```
   1 F= -.94732845E+03 E0= -.94732489E+03  d E =-.711717E-02  mag=    72.9999
   1 F= -.94640584E+03 E0= -.94640494E+03  d E =-.946406E+03  mag=    68.9973
   2 F= -.94656167E+03 E0= -.94656167E+03  d E =-.946562E+03  mag=    68.9990
   3 F= -.94666804E+03 E0= -.94666804E+03  d E =-.946668E+03  mag=    68.9998
   4 F= -.94671050E+03 E0= -.94671050E+03  d E =-.946710E+03  mag=    69.0019
   5 F= -.94672870E+03 E0= -.94672870E+03  d E =-.946729E+03  mag=    69.0002
   6 F= -.94673439E+03 E0= -.94673439E+03  d E =-.946734E+03  mag=    68.9997
   7 F= -.94673812E+03 E0= -.94673812E+03  d E =-.946738E+03  mag=    69.0000
   8 F= -.94674008E+03 E0= -.94674008E+03  d E =-.946740E+03  mag=    69.0002
   9 F= -.94674105E+03 E0= -.94674105E+03  d E =-.946741E+03  mag=    68.9998
  10 F= -.94673877E+03 E0= -.94673877E+03  d E =-.946739E+03  mag=    69.0000
  11 F= -.94674199E+03 E0= -.94674199E+03  d E =-.946742E+03  mag=    69.0000
   1 F= -.94674224E+03 E0= -.94674224E+03  d E =-.418336E-25  mag=    69.0000
   1 F= -.94798269E+03 E0= -.94798269E+03  d E =-.124469E-47  mag=    73.0006
   1 F= -.94798488E+03 E0= -.94798488E+03  d E =-.947985E+03  mag=    73.0000
   2 F= -.94798533E+03 E0= -.94798533E+03  d E =-.947985E+03  mag=    73.0000
   1 F= -.94798556E+03 E0= -.94798556E+03  d E =-.199342E-35  mag=    73.0000
   1 F= -.94798477E+03 E0= -.94798477E+03  d E =-.379135E-33  mag=    73.0000

       N       E                     dE             d eps       ncg     rms          rms(c)
...
DAV:  11    -0.947984310563E+03    0.98135E-02   -0.20694E-02  3060   0.455E-01    0.329E-01
DAV:  12    -0.947984650530E+03   -0.33997E-03   -0.20974E-02  3105   0.298E-01    0.346E-01
DAV:  13    -0.947984910108E+03   -0.25958E-03   -0.32502E-03  2820   0.122E-01    0.325E-01
DAV:  14    -0.947984630145E+03    0.27996E-03   -0.53290E-04  1485   0.103E-01    0.232E-01
DAV:  15    -0.947984646160E+03   -0.16016E-04   -0.28644E-03  2805   0.140E-01    0.220E-01
DAV:  16    -0.947984768335E+03   -0.12217E-03   -0.85398E-04  1920   0.748E-02
   1 F= -.94798477E+03 E0= -.94798477E+03  d E =-.379135E-33  mag=    73.0000

  free  energy   TOTEN  =      -947.98476833 eV
  energy  without entropy=     -947.98476833  energy(sigma->0) =     -947.98476833
```

It has 1 hole more than the nominal charges would give. It started from PET-OMat's structure, slightly shaken. In 18 steps F fell by 0.66 eV, E0 ended at −947.9848 eV, and the largest force ended at 0.038 eV/Å. The cell's moment is 73.00 μB, against 72.00 without the defect. The last 5 of those steps, a run of their own, and the second sampling of k took 33 min of wall time on 60 CPU cores.

Its atoms are O 1 to 8, Na 9 to 16, Cl 17 to 81 and Cr 82 to 105. These are the relaxed atoms nearest to the defect, and any others that moved far, with the moments that VASP found in their spheres.

| Atom | From the defect (Å) | Offset x, y, z (Å) | Moved (Å) | Moment (μB) |
|---|---|---|---|---|
| Cl81 (the defect's) | 0.00 | 0.00 0.00 0.00 |  | 0.02 |
| O4 | 1.70 | −1.67 −0.29 −0.05 | 0.30 | −0.03 |
| Cl40 | 2.71 | 2.30 1.43 0.02 | 0.42 | −0.03 |
| Na9 | 2.78 | 1.11 −2.54 0.08 | 1.40 | 0.00 |
| Cr97 | 3.03 | −2.51 0.53 1.62 | 0.17 | 3.44 |
| Cr95 | 3.06 | −2.52 0.41 −1.68 | 0.27 | 2.75 |
| Cl36 | 3.18 | −1.26 2.43 −1.61 | 0.16 | −0.03 |
| Cl18 | 3.25 | −0.85 −0.49 −3.10 | 0.25 | −0.03 |
| Cl41 | 3.30 | −1.17 2.59 1.68 | 0.06 | 0.00 |
| Cl33 | 3.43 | −0.75 −0.49 3.31 | 0.22 | 0.00 |
| Cl21 | 3.54 | 2.57 −1.55 −1.87 | 0.15 | −0.03 |
| Cl26 | 3.56 | 2.55 −1.50 1.99 | 0.14 | −0.03 |
| Cl25 | 3.88 | −0.70 −3.42 1.70 | 0.11 | −0.01 |
| Cl20 | 3.88 | −0.67 −3.47 −1.61 | 0.16 | −0.02 |
| Cl56 | 4.38 | −4.22 1.14 −0.26 | 0.33 | 0.01 |

These pairs are much closer than any of their kind in the perfect crystal: O–Cl at 1.70 Å.

VASP's levels round the last filled one were these, in eV.

```
 spin component 1
 k-point     1 :       0.2300   -0.2720   -0.3750
  band No.  band energies     occupation
    479       2.5735      1.00000
    480       2.6110      1.00000
    481       2.6661      1.00000
    482       2.7196      1.00000
    483       2.8063      1.00000
    484       3.7695      1.00000
    485       4.4326      0.00000
    486       4.4730      0.00000
    487       4.4899      0.00000
    488       4.5242      0.00000
    489       4.5295      0.00000
    490       4.5408      0.00000
 spin component 2
 k-point     1 :       0.2300   -0.2720   -0.3750
  band No.  band energies     occupation
    406       1.3637      1.00000
    407       1.3981      1.00000
    408       1.4082      1.00000
    409       1.4381      1.00000
    410       1.5018      1.00000
    411       1.6515      1.00000
    412       5.3236      0.00000
    413       5.5380      0.00000
    414       5.5471      0.00000
    415       5.5666      0.00000
    416       5.5861      0.00000
    417       5.6073      0.00000
```

The mean potential at the atoms differs from the perfect cell's so that −0.097 eV is added to each, and the perfect cell's highest filled level, 2.559 eV, is taken away. The shares are from VASP's projections on the atoms.

| Spin | Band | Level (eV) | Filling | Atoms spanned | Largest shares |
|---|---|---|---|---|---|
| up | 483 | 0.15 | 1.00 | 3.8 | O7 43%, Cr87 20%, Cr86 17% |
| up | 484 | 1.11 | 1.00 | 1.7 | Cr97 76%, Cl33 7%, Cl56 7% |
| up | 485 | 1.78 | 0.00 | 8.1 | Cr96 29%, Cr84 13%, Cr90 11% |
| down | 411 | −1.00 | 1.00 | 3.3 | O7 50%, Cl33 23%, Cl81 4% |
| down | 412 | 2.67 | 0.00 | 5 | Cr95 29%, Cl81 29%, O4 17% |

But the nominal charges don't describe this state. The highest filled orbital is led by Cr97, where an electron's potential energy has changed by +2.6 eV, so that ion has been reduced.

E_defect − E_perfect = −947.9848 − (−944.0088) = −3.976 eV.

With the second sampling of k the same atoms gave this.

```
   1 F= -.94798243E+03 E0= -.94798243E+03  d E =-.993887E-15  mag=    73.0002
```

There the difference is −947.9824 − (−944.0068) = −3.976 eV. The error bar is √(0.000² + 0.002²), which is rounded to 0.01 eV.

Against the pure elements, with E_F = 0, E_f = −3.976 − (−5.951) = 1.98 ± 0.01 eV. It becomes 1.98 − (0.08) = 1.90 eV when O-rich and 1.98 − (−1.48) = 3.45 eV when O-poor.

##### Charge 0, another start, started as an atom caged in void 4

VASP printed this energy after each step of the relaxation, in eV, and then these last iterations.

```
   1 F= -.94524539E+03 E0= -.94524539E+03  d E =-.746194E-19  mag=    73.0006
   1 F= -.94707372E+03 E0= -.94707372E+03  d E =-.947074E+03  mag=    59.0055
   2 F= -.94759014E+03 E0= -.94759014E+03  d E =-.947590E+03  mag=    58.9994
   3 F= -.94771411E+03 E0= -.94771411E+03  d E =-.947714E+03  mag=    59.0016
   4 F= -.94774242E+03 E0= -.94774242E+03  d E =-.947742E+03  mag=    59.0001
   5 F= -.94775311E+03 E0= -.94775311E+03  d E =-.947753E+03  mag=    59.0003
   6 F= -.94775895E+03 E0= -.94775895E+03  d E =-.947759E+03  mag=    59.0002
   7 F= -.94776180E+03 E0= -.94776180E+03  d E =-.947762E+03  mag=    58.9998
   8 F= -.94776317E+03 E0= -.94776317E+03  d E =-.947763E+03  mag=    58.9997
   9 F= -.94776339E+03 E0= -.94776339E+03  d E =-.947763E+03  mag=    58.9995
  10 F= -.94776386E+03 E0= -.94776386E+03  d E =-.947764E+03  mag=    59.0003
  11 F= -.94776347E+03 E0= -.94776347E+03  d E =-.947763E+03  mag=    59.0001
  12 F= -.94776475E+03 E0= -.94776475E+03  d E =-.947765E+03  mag=    58.9999
   1 F= -.94776502E+03 E0= -.94776502E+03  d E =-.601163E-18  mag=    59.0000

       N       E                     dE             d eps       ncg     rms          rms(c)
...
DAV:   3    -0.947794739114E+03    0.15838E+00   -0.18244E-01  3825   0.259E+00    0.151E+00
DAV:   4    -0.947761039230E+03    0.33700E-01   -0.19151E-01  3390   0.182E+00    0.629E-01
DAV:   5    -0.947765892243E+03   -0.48530E-02   -0.50634E-02  3015   0.578E-01    0.666E-01
DAV:   6    -0.947766008326E+03   -0.11608E-03   -0.66814E-03  3540   0.203E-01    0.462E-01
DAV:   7    -0.947765228943E+03    0.77938E-03   -0.40753E-03  3435   0.194E-01    0.238E-01
DAV:   8    -0.947765023337E+03    0.20561E-03   -0.10927E-03  1995   0.103E-01
   1 F= -.94776502E+03 E0= -.94776502E+03  d E =-.601163E-18  mag=    59.0000

  free  energy   TOTEN  =      -947.76502334 eV
  energy  without entropy=     -947.76502334  energy(sigma->0) =     -947.76502334
```

It has 1 hole more than the nominal charges would give. It started from the perfect crystal's positions, slightly shaken. In 14 steps F fell by 2.52 eV, E0 ended at −947.7650 eV, and the largest force ended at 0.036 eV/Å. The cell's moment is 59.00 μB, against 72.00 without the defect. The relaxation and the second sampling of k took 94 min of wall time on 60 CPU cores.

Its atoms are O 1 to 8, Na 9 to 16, Cl 17 to 81 and Cr 82 to 105. These are the relaxed atoms nearest to the defect, and any others that moved far, with the moments that VASP found in their spheres.

| Atom | From the defect (Å) | Offset x, y, z (Å) | Moved (Å) | Moment (μB) |
|---|---|---|---|---|
| Cl81 (the defect's) | 0.00 | 0.00 0.00 0.00 |  | −0.54 |
| Cl28 | 2.54 | −1.44 −0.98 −1.84 | 0.29 | −0.13 |
| Cl35 | 2.54 | 1.46 0.98 1.84 | 0.28 | −0.12 |
| Cl18 | 3.02 | −1.84 −1.07 2.15 | 0.13 | −0.04 |
| Cl43 | 3.02 | 1.85 1.07 −2.14 | 0.13 | −0.04 |
| Cl39 | 3.03 | −1.98 2.30 0.12 | 0.12 | −0.04 |
| Cl22 | 3.04 | 1.99 −2.29 −0.13 | 0.12 | −0.04 |
| Cl23 | 3.98 | −1.35 −3.74 0.11 | 0.07 | −0.03 |
| Cl38 | 3.98 | 1.36 3.74 −0.10 | 0.08 | −0.03 |
| Cl47 | 4.15 | −1.52 2.16 −3.20 | 0.07 | −0.03 |
| Cl21 | 4.16 | 1.53 −2.16 3.20 | 0.07 | −0.03 |
| Cr82 | 4.31 | −2.60 −2.97 −1.73 | 0.13 | 2.74 |
| Cr90 | 4.32 | 2.61 2.97 1.74 | 0.14 | 2.74 |
| Cr86 | 4.46 | −2.68 0.11 −3.56 | 0.13 | 2.69 |

On the way, 2 of the magnetic ions' moments turned over, so this energy also has that change of spin order in it.

These pairs are much closer than any of their kind in the perfect crystal: Cl–Cl at 2.54 Å and Cl–Cl at 2.54 Å.

VASP's levels round the last filled one were these, in eV.

```
 spin component 1
 k-point     1 :       0.2300   -0.2720   -0.3750
  band No.  band energies     occupation
    472       2.5202      1.00000
    473       2.5396      1.00000
    474       2.5554      1.00000
    475       2.5904      1.00000
    476       2.6051      1.00000
    477       2.6399      1.00000
    478       4.0252      0.00000
    479       4.4662      0.00000
    480       4.4827      0.00000
    481       4.5017      0.00000
    482       4.5255      0.00000
    483       4.5465      0.00000
 spin component 2
 k-point     1 :       0.2300   -0.2720   -0.3750
  band No.  band energies     occupation
    413       1.6175      1.00000
    414       1.8051      1.00000
    415       2.0809      1.00000
    416       2.1065      1.00000
    417       2.1318      1.00000
    418       2.4718      1.00000
    419       4.7637      0.00000
    420       4.8526      0.00000
    421       5.5161      0.00000
    422       5.5366      0.00000
    423       5.6057      0.00000
    424       5.6200      0.00000
```

The mean potential at the atoms differs from the perfect cell's so that −0.077 eV is added to each, and the perfect cell's highest filled level, 2.559 eV, is taken away. The shares are from VASP's projections on the atoms.

| Spin | Band | Level (eV) | Filling | Atoms spanned | Largest shares |
|---|---|---|---|---|---|
| up | 477 | 0.00 | 1.00 | 8.7 | O1 25%, O6 12%, Cr99 10% |
| up | 478 | 1.39 | 0.00 | 4.7 | Cl81 40%, Cr82 15%, Cr90 14% |
| down | 418 | −0.16 | 1.00 | 3.1 | Cl81 51%, Cl28 17%, Cl35 17% |
| down | 419 | 2.13 | 0.00 | 3 | Cr93 42%, Cr103 40%, Cl17 4% |

E_defect − E_perfect = −947.7650 − (−944.0088) = −3.756 eV.

With the second sampling of k the same atoms gave this.

```
   1 F= -.94776050E+03 E0= -.94776050E+03  d E =-.391081E-27  mag=    58.9999
```

There the difference is −947.7605 − (−944.0068) = −3.754 eV. The error bar is √(0.002² + 0.005²), which is rounded to 0.01 eV.

Against the pure elements, with E_F = 0, E_f = −3.756 − (−5.951) = 2.19 ± 0.01 eV. It becomes 2.19 − (0.08) = 2.12 eV when O-rich and 2.19 − (−1.48) = 3.67 eV when O-poor. The first start shown for this charge has a formation energy lower by 0.220 eV, and that one counts.

##### Charge 0, another start, started as an atom caged in void 2

VASP printed this energy after each step of the relaxation, in eV, and then these last iterations.

```
   1 F= -.94591840E+03 E0= -.94591840E+03  d E =-.167969E-12  mag=    73.0003
   1 F= -.94590382E+03 E0= -.94590382E+03  d E =-.945904E+03  mag=    36.9902
   2 F= -.94614797E+03 E0= -.94614797E+03  d E =-.946148E+03  mag=    36.9955
   3 F= -.94631896E+03 E0= -.94631896E+03  d E =-.946319E+03  mag=    37.0014
   4 F= -.94644026E+03 E0= -.94644026E+03  d E =-.946440E+03  mag=    36.9999
   5 F= -.94653078E+03 E0= -.94653078E+03  d E =-.946531E+03  mag=    37.0000
   6 F= -.94655162E+03 E0= -.94655162E+03  d E =-.946552E+03  mag=    36.9988
   7 F= -.94655942E+03 E0= -.94655942E+03  d E =-.946559E+03  mag=    36.9999
   8 F= -.94656271E+03 E0= -.94656271E+03  d E =-.946563E+03  mag=    37.0002
   1 F= -.94656407E+03 E0= -.94656407E+03  d E =-.350995E-57  mag=    37.0000
   1 F= -.94629626E+03 E0= -.94629626E+03  d E =-.243409E-57  mag=    36.9995
   1 F= -.94656365E+03 E0= -.94656365E+03  d E =-.623556E-57  mag=    36.9989
   1 F= -.94764608E+03 E0= -.94764608E+03  d E =-.469259E-82  mag=    73.0009
   1 F= -.94767030E+03 E0= -.94767030E+03  d E =-.947670E+03  mag=    73.0000
   2 F= -.94767436E+03 E0= -.94767436E+03  d E =-.947674E+03  mag=    73.0000
   3 F= -.94767587E+03 E0= -.94767587E+03  d E =-.947676E+03  mag=    73.0000
   4 F= -.94767588E+03 E0= -.94767588E+03  d E =-.947676E+03  mag=    73.0000
   5 F= -.94767575E+03 E0= -.94767575E+03  d E =-.947676E+03  mag=    73.0000
   6 F= -.94767635E+03 E0= -.94767635E+03  d E =-.947676E+03  mag=    73.0000
   7 F= -.94767614E+03 E0= -.94767614E+03  d E =-.947676E+03  mag=    73.0000
   8 F= -.94767685E+03 E0= -.94767685E+03  d E =-.947677E+03  mag=    73.0000
   9 F= -.94767655E+03 E0= -.94767655E+03  d E =-.947677E+03  mag=    73.0000
  10 F= -.94767705E+03 E0= -.94767705E+03  d E =-.947677E+03  mag=    73.0000
   1 F= -.94767694E+03 E0= -.94767694E+03  d E =-.257640E-48  mag=    73.0000

       N       E                     dE             d eps       ncg     rms          rms(c)
...
DAV:   9    -0.947678986250E+03    0.26965E-02   -0.33789E-03  3060   0.192E-01    0.398E-01
DAV:  10    -0.947677902447E+03    0.10838E-02   -0.40262E-03  2850   0.144E-01    0.213E-01
DAV:  11    -0.947677627210E+03    0.27524E-03   -0.12582E-03  2175   0.105E-01    0.164E-01
DAV:  12    -0.947677227317E+03    0.39989E-03   -0.27627E-04  1470   0.848E-02    0.125E-01
DAV:  13    -0.947676905037E+03    0.32228E-03   -0.18048E-03  2355   0.114E-01    0.687E-02
DAV:  14    -0.947676936530E+03   -0.31493E-04   -0.75243E-04  1755   0.807E-02
   1 F= -.94767694E+03 E0= -.94767694E+03  d E =-.257640E-48  mag=    73.0000

  free  energy   TOTEN  =      -947.67693653 eV
  energy  without entropy=     -947.67693653  energy(sigma->0) =     -947.67693653
```

It has 1 hole more than the nominal charges would give. It started from the perfect crystal's positions, slightly shaken. In 24 steps F fell by 1.76 eV, E0 ended at −947.6769 eV, and the largest force ended at 0.043 eV/Å. The cell's moment is 73.00 μB, against 72.00 without the defect. The last 12 of those steps, a run of their own, and the second sampling of k took 29 min of wall time on 60 CPU cores.

Its atoms are O 1 to 8, Na 9 to 16, Cl 17 to 81 and Cr 82 to 105. These are the relaxed atoms nearest to the defect, and any others that moved far, with the moments that VASP found in their spheres.

| Atom | From the defect (Å) | Offset x, y, z (Å) | Moved (Å) | Moment (μB) |
|---|---|---|---|---|
| Cl81 (the defect's) | 0.00 | 0.00 0.00 0.00 |  | 0.53 |
| Cl44 | 2.52 | −1.53 −0.95 −1.76 | 0.26 | 0.08 |
| Cl19 | 2.52 | 1.54 0.95 1.76 | 0.26 | 0.08 |
| Cl34 | 3.02 | −1.85 −1.07 2.14 | 0.14 | −0.04 |
| Cl27 | 3.02 | 1.86 1.08 −2.13 | 0.13 | −0.04 |
| Cl23 | 3.04 | −1.98 2.31 0.12 | 0.12 | −0.03 |
| Cl38 | 3.04 | 1.99 −2.30 −0.12 | 0.13 | −0.03 |
| Cl39 | 3.99 | −1.37 −3.74 0.11 | 0.08 | −0.03 |
| Cl22 | 4.00 | 1.38 3.75 −0.11 | 0.09 | −0.03 |
| Cl37 | 4.15 | 1.53 −2.15 3.20 | 0.07 | −0.03 |
| Cl31 | 4.15 | −1.52 2.16 −3.20 | 0.07 | −0.03 |
| Cr88 | 4.35 | −2.64 −2.99 −1.73 | 0.18 | 2.79 |
| Cr84 | 4.35 | 2.64 2.99 1.73 | 0.18 | 2.79 |
| Cr83 | 4.47 | 2.70 −0.11 3.56 | 0.14 | 2.72 |

These pairs are much closer than any of their kind in the perfect crystal: Cl–Cl at 2.52 Å and Cl–Cl at 2.52 Å.

VASP's levels round the last filled one were these, in eV.

```
 spin component 1
 k-point     1 :       0.2300   -0.2720   -0.3750
  band No.  band energies     occupation
    479       2.5479      1.00000
    480       2.5759      1.00000
    481       2.5888      1.00000
    482       2.6206      1.00000
    483       2.6381      1.00000
    484       2.7220      1.00000
    485       4.4723      0.00000
    486       4.4978      0.00000
    487       4.5072      0.00000
    488       4.5291      0.00000
    489       4.5406      0.00000
    490       4.5617      0.00000
 spin component 2
 k-point     1 :       0.2300   -0.2720   -0.3750
  band No.  band energies     occupation
    406       1.3976      1.00000
    407       1.4136      1.00000
    408       1.4156      1.00000
    409       1.4329      1.00000
    410       1.9331      1.00000
    411       2.2245      1.00000
    412       4.0383      0.00000
    413       5.6369      0.00000
    414       5.6416      0.00000
    415       5.6471      0.00000
    416       5.6661      0.00000
    417       5.6994      0.00000
```

The mean potential at the atoms differs from the perfect cell's so that −0.080 eV is added to each, and the perfect cell's highest filled level, 2.559 eV, is taken away. The shares are from VASP's projections on the atoms.

| Spin | Band | Level (eV) | Filling | Atoms spanned | Largest shares |
|---|---|---|---|---|---|
| up | 484 | 0.08 | 1.00 | 8.9 | Cl81 25%, Cl44 10%, Cl19 10% |
| up | 485 | 1.83 | 0.00 | 13 | Cr90 12%, Cr82 12%, Cr84 12% |
| down | 411 | −0.41 | 1.00 | 2.1 | Cl81 68%, Cl27 6%, Cl34 6% |
| down | 412 | 1.40 | 0.00 | 2.5 | Cl81 60%, Cl44 11%, Cl19 11% |

E_defect − E_perfect = −947.6769 − (−944.0088) = −3.668 eV.

With the second sampling of k the same atoms gave this.

```
   1 F= -.94767377E+03 E0= -.94767377E+03  d E =-.681611E-13  mag=    73.0002
```

There the difference is −947.6738 − (−944.0068) = −3.667 eV. The error bar is √(0.001² + 0.001²), which is rounded to 0.01 eV.

Against the pure elements, with E_F = 0, E_f = −3.668 − (−5.951) = 2.28 ± 0.01 eV. It becomes 2.28 − (0.08) = 2.21 eV when O-rich and 2.28 − (−1.48) = 3.76 eV when O-poor. The first start shown for this charge has a formation energy lower by 0.308 eV, and that one counts.

##### Charge 0, another start, started as an atom caged in void 1

VASP printed this energy after each step of the relaxation, in eV, and then these last iterations.

```
   1 F= -.94404921E+03 E0= -.94404921E+03  d E =-.890612E-28  mag=    73.0003
   1 F= -.94378723E+03 E0= -.94378723E+03  d E =-.943787E+03  mag=    52.9991
   2 F= -.94442594E+03 E0= -.94442594E+03  d E =-.944426E+03  mag=    53.0001
   3 F= -.94448505E+03 E0= -.94448505E+03  d E =-.944485E+03  mag=    53.0007
   4 F= -.94450661E+03 E0= -.94450661E+03  d E =-.944507E+03  mag=    52.9992
   5 F= -.94450931E+03 E0= -.94450931E+03  d E =-.944509E+03  mag=    52.9998
   6 F= -.94451493E+03 E0= -.94451493E+03  d E =-.944515E+03  mag=    53.0000
   1 F= -.94453318E+03 E0= -.94453318E+03  d E =-.119773E-90  mag=    53.0000
   1 F= -.94687053E+03 E0= -.94687053E+03  d E =-.179894E-13  mag=    73.0006
   1 F= -.94689539E+03 E0= -.94689539E+03  d E =-.946895E+03  mag=    73.0000
   2 F= -.94690195E+03 E0= -.94690195E+03  d E =-.946902E+03  mag=    73.0000
   3 F= -.94690569E+03 E0= -.94690569E+03  d E =-.946906E+03  mag=    73.0000
   4 F= -.94691002E+03 E0= -.94691002E+03  d E =-.946910E+03  mag=    73.0000
   5 F= -.94691795E+03 E0= -.94691795E+03  d E =-.946918E+03  mag=    73.0000
   6 F= -.94694124E+03 E0= -.94694124E+03  d E =-.946941E+03  mag=    73.0000
   7 F= -.94699805E+03 E0= -.94699805E+03  d E =-.946998E+03  mag=    73.0000
   8 F= -.94700984E+03 E0= -.94700984E+03  d E =-.947010E+03  mag=    73.0000
   9 F= -.94708511E+03 E0= -.94708511E+03  d E =-.947085E+03  mag=    73.0000
  10 F= -.94720572E+03 E0= -.94720572E+03  d E =-.947206E+03  mag=    73.0000
  11 F= -.94706060E+03 E0= -.94706060E+03  d E =-.947061E+03  mag=    73.0000
  12 F= -.94727265E+03 E0= -.94727265E+03  d E =-.947273E+03  mag=    73.0000
  13 F= -.94740289E+03 E0= -.94740289E+03  d E =-.947403E+03  mag=    73.0000
  14 F= -.94746433E+03 E0= -.94746433E+03  d E =-.947464E+03  mag=    73.0000
  15 F= -.94752525E+03 E0= -.94752525E+03  d E =-.947525E+03  mag=    73.0000
  16 F= -.94755515E+03 E0= -.94755515E+03  d E =-.947555E+03  mag=    73.0000
  17 F= -.94757165E+03 E0= -.94757165E+03  d E =-.947572E+03  mag=    73.0000
  18 F= -.94758135E+03 E0= -.94758135E+03  d E =-.947581E+03  mag=    73.0000
  19 F= -.94758767E+03 E0= -.94758767E+03  d E =-.947588E+03  mag=    73.0000
  20 F= -.94759048E+03 E0= -.94759048E+03  d E =-.947590E+03  mag=    73.0000
   1 F= -.94759249E+03 E0= -.94759249E+03  d E =-.597182E-48  mag=    73.0000

       N       E                     dE             d eps       ncg     rms          rms(c)
...
DAV:   5    -0.947600562105E+03   -0.68866E-02   -0.11817E-01  3405   0.925E-01    0.962E-01
DAV:   6    -0.947600343960E+03    0.21815E-03   -0.12450E-02  3885   0.267E-01    0.730E-01
DAV:   7    -0.947597376894E+03    0.29671E-02   -0.43023E-03  3450   0.261E-01    0.492E-01
DAV:   8    -0.947593804274E+03    0.35726E-02   -0.39841E-03  2865   0.232E-01    0.214E-01
DAV:   9    -0.947592587079E+03    0.12172E-02   -0.47202E-03  2910   0.212E-01    0.166E-01
DAV:  10    -0.947592485636E+03    0.10144E-03   -0.19241E-03  2325   0.972E-02
   1 F= -.94759249E+03 E0= -.94759249E+03  d E =-.597182E-48  mag=    73.0000

  free  energy   TOTEN  =      -947.59248564 eV
  energy  without entropy=     -947.59248564  energy(sigma->0) =     -947.59248564
```

It has 1 hole more than the nominal charges would give. It started from the perfect crystal's positions, slightly shaken. In 30 steps F fell by 3.54 eV, E0 ended at −947.5925 eV, and the largest force ended at 0.040 eV/Å. The cell's moment is 73.00 μB, against 72.00 without the defect. The last 22 of those steps, a run of their own, and the second sampling of k took 61 min of wall time on 60 CPU cores.

Its atoms are O 1 to 8, Na 9 to 16, Cl 17 to 81 and Cr 82 to 105. These are the relaxed atoms nearest to the defect, and any others that moved far, with the moments that VASP found in their spheres.

| Atom | From the defect (Å) | Offset x, y, z (Å) | Moved (Å) | Moment (μB) |
|---|---|---|---|---|
| Cl81 (the defect's) | 0.00 | 0.00 0.00 0.00 |  | 0.41 |
| Cl35 | 2.40 | −1.39 1.88 0.56 | 1.33 | 0.33 |
| Cr89 | 2.43 | 0.89 −0.20 2.25 | 0.23 | 2.72 |
| Cl22 | 2.85 | 0.09 −2.53 −1.32 | 0.42 | 0.00 |
| Cl50 | 3.00 | 2.65 −1.10 0.90 | 0.25 | −0.01 |
| Cl21 | 3.17 | −0.12 −2.33 2.14 | 0.34 | −0.03 |
| Cr90 | 3.30 | 0.53 3.21 0.53 | 0.28 | 2.76 |
| Cl71 | 3.36 | 2.14 2.39 −1.00 | 0.20 | −0.04 |
| Cl68 | 3.41 | 1.79 1.99 2.11 | 0.25 | −0.03 |
| Cl43 | 3.45 | −0.11 1.20 −3.23 | 0.10 | −0.03 |
| Cr84 | 3.47 | 1.44 −3.12 0.53 | 0.20 | 2.76 |
| Cl18 | 3.77 | −3.55 −0.89 0.88 | 0.03 | −0.03 |
| Cl40 | 3.82 | −0.87 0.61 3.68 | 0.21 | −0.03 |
| Cl60 | 3.96 | 2.77 −0.81 −2.71 | 0.13 | −0.02 |
| Cl38 | 4.42 | −0.47 4.18 −1.38 | 0.31 | −0.03 |
| Cl37 | 4.76 | −0.86 4.10 2.25 | 0.31 | −0.02 |

These pairs are much closer than any of their kind in the perfect crystal: Cl–Cl at 2.40 Å.

VASP's levels round the last filled one were these, in eV.

```
 spin component 1
 k-point     1 :       0.2300   -0.2720   -0.3750
  band No.  band energies     occupation
    479       2.5742      1.00000
    480       2.5905      1.00000
    481       2.6015      1.00000
    482       2.6279      1.00000
    483       2.6721      1.00000
    484       2.7033      1.00000
    485       4.3842      0.00000
    486       4.4204      0.00000
    487       4.4678      0.00000
    488       4.4881      0.00000
    489       4.5146      0.00000
    490       4.5400      0.00000
 spin component 2
 k-point     1 :       0.2300   -0.2720   -0.3750
  band No.  band energies     occupation
    406       1.4111      1.00000
    407       1.4230      1.00000
    408       1.4374      1.00000
    409       1.4558      1.00000
    410       1.4965      1.00000
    411       1.5587      1.00000
    412       3.9556      0.00000
    413       5.5625      0.00000
    414       5.5740      0.00000
    415       5.6042      0.00000
    416       5.6170      0.00000
    417       5.6417      0.00000
```

The mean potential at the atoms differs from the perfect cell's so that −0.090 eV is added to each, and the perfect cell's highest filled level, 2.559 eV, is taken away. The shares are from VASP's projections on the atoms.

| Spin | Band | Level (eV) | Filling | Atoms spanned | Largest shares |
|---|---|---|---|---|---|
| up | 484 | 0.05 | 1.00 | 5.7 | O6 36%, Cr85 14%, Cr83 14% |
| up | 485 | 1.73 | 0.00 | 2.3 | Cr90 66%, Cl71 7%, Cl37 6% |
| down | 411 | −1.09 | 1.00 | 7.8 | Cl81 27%, O6 16%, Cl22 10% |
| down | 412 | 1.31 | 0.00 | 2.7 | Cl81 46%, Cl35 38%, Cl22 3% |

E_defect − E_perfect = −947.5925 − (−944.0088) = −3.584 eV.

With the second sampling of k the same atoms gave this.

```
   1 F= -.94758920E+03 E0= -.94758920E+03  d E =-.100175E-23  mag=    73.0003
```

There the difference is −947.5892 − (−944.0068) = −3.582 eV. The error bar is √(0.001² + 0.004²), which is rounded to 0.01 eV.

Against the pure elements, with E_F = 0, E_f = −3.584 − (−5.951) = 2.37 ± 0.01 eV. It becomes 2.37 − (0.08) = 2.29 eV when O-rich and 2.37 − (−1.48) = 3.84 eV when O-poor. The first start shown for this charge has a formation energy lower by 0.392 eV, and that one counts.

##### Charge 0, another start

VASP printed this energy after each step of the relaxation, in eV, and then these last iterations.

```
   1 F= -.94659172E+03 E0= -.94658867E+03  d E =-.609418E-02  mag=    71.0007
   1 F= -.94708533E+03 E0= -.94708131E+03  d E =-.947085E+03  mag=    65.0011
   2 F= -.94718932E+03 E0= -.94718549E+03  d E =-.947189E+03  mag=    64.9980
   3 F= -.94723528E+03 E0= -.94723125E+03  d E =-.947235E+03  mag=    65.0001
   4 F= -.94726281E+03 E0= -.94725891E+03  d E =-.947263E+03  mag=    65.0008
   5 F= -.94730473E+03 E0= -.94730147E+03  d E =-.947305E+03  mag=    64.9996
   6 F= -.94733454E+03 E0= -.94733185E+03  d E =-.947335E+03  mag=    64.9997
   7 F= -.94739893E+03 E0= -.94739637E+03  d E =-.947399E+03  mag=    64.9996
   8 F= -.94743187E+03 E0= -.94742925E+03  d E =-.947432E+03  mag=    65.0001
   9 F= -.94744735E+03 E0= -.94744469E+03  d E =-.947447E+03  mag=    65.0002
  10 F= -.94745273E+03 E0= -.94745012E+03  d E =-.947453E+03  mag=    64.9999
  11 F= -.94745530E+03 E0= -.94745263E+03  d E =-.947455E+03  mag=    65.0002
   1 F= -.94745709E+03 E0= -.94745451E+03  d E =-.516020E-02  mag=    65.0000

       N       E                     dE             d eps       ncg     rms          rms(c)
...
DAV:  11    -0.947459147664E+03   -0.31113E-02   -0.12160E-02  3105   0.340E-01    0.874E-01
DAV:  12    -0.947458542259E+03    0.60540E-03   -0.82370E-03  3630   0.240E-01    0.113E+00
DAV:  13    -0.947456679397E+03    0.18629E-02   -0.27447E-03  2460   0.137E-01    0.532E-01
DAV:  14    -0.947456989292E+03   -0.30990E-03   -0.17807E-03  2310   0.134E-01    0.315E-01
DAV:  15    -0.947457256923E+03   -0.26763E-03   -0.10519E-03  2010   0.120E-01    0.258E-01
DAV:  16    -0.947457088278E+03    0.16865E-03   -0.48495E-04  1605   0.779E-02
   1 F= -.94745709E+03 E0= -.94745451E+03  d E =-.516020E-02  mag=    65.0000

  free  energy   TOTEN  =      -947.45708828 eV
  energy  without entropy=     -947.45192807  energy(sigma->0) =     -947.45450818
```

It started from PET-MAD's structure, slightly shaken. In 13 steps F fell by 0.87 eV, E0 ended at −947.4545 eV, and the largest force ended at 0.056 eV/Å. The cell's moment is 65.00 μB, against 72.00 without the defect. The relaxation and the second sampling of k took 41 min of wall time on 60 CPU cores.

Its atoms are O 1 to 8, Na 9 to 16, Cl 17 to 81 and Cr 82 to 105. These are the relaxed atoms nearest to the defect, and any others that moved far, with the moments that VASP found in their spheres.

| Atom | From the defect (Å) | Offset x, y, z (Å) | Moved (Å) | Moment (μB) |
|---|---|---|---|---|
| Cl81 (the defect's) | 0.00 | 0.00 0.00 0.00 |  | −0.06 |
| Cr91 | 2.33 | 1.47 −1.80 0.07 | 0.42 | 2.68 |
| Cr105 | 2.40 | 1.35 0.80 1.82 | 0.51 | 2.73 |
| Cl42 | 2.83 | −1.20 2.56 0.12 | 0.78 | −0.03 |
| Cl40 | 2.93 | −1.02 −1.43 −2.34 | 0.83 | −0.02 |
| Cl45 | 2.95 | 0.99 −1.44 2.38 | 1.48 | −0.04 |
| Cl73 | 3.02 | 3.01 −0.03 0.21 | 0.79 | −0.03 |
| O8 | 3.41 | 1.88 −2.31 −1.67 | 0.23 | −0.14 |
| O3 | 3.49 | 0.25 1.49 3.15 | 0.31 | 0.02 |
| Cl41 | 3.67 | −3.67 0.23 −0.09 | 0.01 | −0.02 |
| Cl26 | 3.77 | 0.10 −3.76 0.26 | 0.20 | −0.04 |
| Cl49 | 3.79 | 1.99 3.02 1.14 | 0.34 | −0.03 |
| Cl68 | 3.87 | 2.16 0.16 −3.20 | 0.28 | −0.03 |
| Cr89 | 3.91 | 0.99 −1.94 −3.25 | 0.20 | 2.67 |
| Na10 | 4.41 | −1.52 2.84 3.01 | 0.36 | 0.00 |
| Cl65 | 4.60 | 3.20 −3.11 1.10 | 0.62 | −0.02 |
| Cl78 | 4.68 | 3.00 0.67 3.53 | 0.47 | −0.03 |

On the way, 1 of the magnetic ions' moments turned over, so this energy also has that change of spin order in it.

VASP's levels round the last filled one were these, in eV.

```
 spin component 1
 k-point     1 :       0.2300   -0.2720   -0.3750
  band No.  band energies     occupation
    475       2.5273      1.00000
    476       2.5425      1.00000
    477       2.5859      1.00000
    478       2.6010      0.99998
    479       2.6240      0.99419
    480       2.6412      0.90395
    481       2.6776      0.10188
    482       4.4485      0.00000
    483       4.4929      0.00000
    484       4.5058      0.00000
    485       4.5390      0.00000
    486       4.5480      0.00000
 spin component 2
 k-point     1 :       0.2300   -0.2720   -0.3750
  band No.  band energies     occupation
    410       1.3348      1.00000
    411       1.3610      1.00000
    412       1.4360      1.00000
    413       1.4780      1.00000
    414       1.7550      1.00000
    415       1.8004      1.00000
    416       4.6002      0.00000
    417       4.6065      0.00000
    418       5.5726      0.00000
    419       5.5834      0.00000
    420       5.6145      0.00000
    421       5.6432      0.00000
```

The mean potential at the atoms differs from the perfect cell's so that −0.068 eV is added to each, and the perfect cell's highest filled level, 2.559 eV, is taken away. The shares are from VASP's projections on the atoms.

| Spin | Band | Level (eV) | Filling | Atoms spanned | Largest shares |
|---|---|---|---|---|---|
| up | 480 | 0.01 | 0.90 | 14.5 | O6 14%, O1 12%, Cr85 11% |
| up | 481 | 0.05 | 0.10 | 12.2 | O8 19%, O6 11%, Cr89 9% |
| down | 415 | −0.83 | 1.00 | 3.5 | Cl40 50%, Cl35 12%, Cl81 10% |
| down | 416 | 1.97 | 0.00 | 1.8 | Cr84 74%, Cl19 6%, Cl50 5% |

The orbital that holds the hole, or part of it, spans 12.2 atoms and lies near the valence band's edge, so the hole has gone to the band. Another start for this charge left no carrier in a band, and that one counts as the defect's own state. Its cell's energy is 0.53 eV lower than this.

##### Charge 0, another start, started as an atom caged in void 3

VASP printed this energy after each step of the relaxation, in eV, and then these last iterations.

```
   1 F= -.94391028E+03 E0= -.94391028E+03  d E =-.426821E-36  mag=    73.0004
   1 F= -.94620385E+03 E0= -.94620385E+03  d E =-.946204E+03  mag=    73.0000
   2 F= -.94693215E+03 E0= -.94693215E+03  d E =-.946932E+03  mag=    73.0008
   3 F= -.94700841E+03 E0= -.94700841E+03  d E =-.947008E+03  mag=    73.0000
   4 F= -.94702134E+03 E0= -.94702134E+03  d E =-.947021E+03  mag=    72.9999
   5 F= -.94702614E+03 E0= -.94702614E+03  d E =-.947026E+03  mag=    72.9998
   6 F= -.94702776E+03 E0= -.94702776E+03  d E =-.947028E+03  mag=    73.0001
   7 F= -.94702740E+03 E0= -.94702740E+03  d E =-.947027E+03  mag=    72.9999
   8 F= -.94702942E+03 E0= -.94702942E+03  d E =-.947029E+03  mag=    72.9999
   9 F= -.94702735E+03 E0= -.94702735E+03  d E =-.947027E+03  mag=    73.0000
  10 F= -.94703114E+03 E0= -.94703114E+03  d E =-.947031E+03  mag=    73.0000
  11 F= -.94703232E+03 E0= -.94703232E+03  d E =-.947032E+03  mag=    72.9999
  12 F= -.94703318E+03 E0= -.94703318E+03  d E =-.947033E+03  mag=    73.0000
   1 F= -.94703369E+03 E0= -.94703369E+03  d E =-.923513E-22  mag=    73.0000

       N       E                     dE             d eps       ncg     rms          rms(c)
...
DAV:   4    -0.947031216643E+03    0.33103E-01   -0.12012E-01  3555   0.180E+00    0.520E-01
DAV:   5    -0.947035234934E+03   -0.40183E-02   -0.44444E-02  2850   0.549E-01    0.526E-01
DAV:   6    -0.947035261761E+03   -0.26827E-04   -0.49180E-03  3615   0.163E-01    0.408E-01
DAV:   7    -0.947034427515E+03    0.83425E-03   -0.91378E-04  1965   0.114E-01    0.248E-01
DAV:   8    -0.947033818613E+03    0.60890E-03   -0.25933E-03  2700   0.125E-01    0.123E-01
DAV:   9    -0.947033689803E+03    0.12881E-03   -0.63472E-04  1740   0.828E-02
   1 F= -.94703369E+03 E0= -.94703369E+03  d E =-.923513E-22  mag=    73.0000

  free  energy   TOTEN  =      -947.03368980 eV
  energy  without entropy=     -947.03368980  energy(sigma->0) =     -947.03368980
```

It has 1 hole more than the nominal charges would give. It started from the perfect crystal's positions, slightly shaken. In 14 steps F fell by 3.12 eV, E0 ended at −947.0337 eV, and the largest force ended at 0.019 eV/Å. The cell's moment is 73.00 μB, against 72.00 without the defect. The relaxation and the second sampling of k took 63 min of wall time on 60 CPU cores.

Its atoms are O 1 to 8, Na 9 to 16, Cl 17 to 81 and Cr 82 to 105. These are the relaxed atoms nearest to the defect, and any others that moved far, with the moments that VASP found in their spheres.

| Atom | From the defect (Å) | Offset x, y, z (Å) | Moved (Å) | Moment (μB) |
|---|---|---|---|---|
| Cl81 (the defect's) | 0.00 | 0.00 0.00 0.00 |  | 0.52 |
| Cl37 | 2.63 | −1.27 1.05 −2.05 | 0.36 | 0.13 |
| Cl73 | 2.68 | 1.79 −0.95 1.76 | 0.12 | 0.14 |
| O6 | 2.81 | 0.86 2.68 0.10 | 0.23 | 0.07 |
| Na15 | 2.85 | 2.57 1.24 −0.04 | 0.14 | 0.00 |
| Cl40 | 2.95 | −1.28 −2.66 −0.03 | 0.46 | −0.03 |
| Cl68 | 2.98 | 2.07 −1.13 −1.82 | 0.41 | −0.04 |
| Cl42 | 2.98 | −1.43 1.23 2.31 | 0.49 | −0.04 |
| Cr90 | 3.35 | 0.58 −0.02 −3.30 | 0.09 | 2.78 |
| Cr83 | 3.41 | −0.02 3.07 −1.49 | 0.10 | 2.71 |
| Cr91 | 3.42 | 0.49 −3.01 1.55 | 0.09 | 2.72 |
| Cr89 | 3.48 | 0.61 −3.07 −1.51 | 0.07 | 2.73 |
| Na11 | 3.49 | −3.27 1.22 0.12 | 0.09 | 0.00 |
| Cr105 | 3.53 | 0.35 0.12 3.51 | 0.07 | 2.72 |

These pairs are much closer than any of their kind in the perfect crystal: Cl–Cl at 2.63 Å.

VASP's levels round the last filled one were these, in eV.

```
 spin component 1
 k-point     1 :       0.2300   -0.2720   -0.3750
  band No.  band energies     occupation
    479       2.5640      1.00000
    480       2.5781      1.00000
    481       2.6082      1.00000
    482       2.6260      1.00000
    483       2.6508      1.00000
    484       2.8277      1.00000
    485       4.2483      0.00000
    486       4.4288      0.00000
    487       4.5069      0.00000
    488       4.5137      0.00000
    489       4.5463      0.00000
    490       4.5572      0.00000
 spin component 2
 k-point     1 :       0.2300   -0.2720   -0.3750
  band No.  band energies     occupation
    406       1.4130      1.00000
    407       1.4237      1.00000
    408       1.4493      1.00000
    409       1.4587      1.00000
    410       2.0115      1.00000
    411       2.2642      1.00000
    412       3.5778      0.00000
    413       5.5809      0.00000
    414       5.5899      0.00000
    415       5.6218      0.00000
    416       5.6337      0.00000
    417       5.6494      0.00000
```

The mean potential at the atoms differs from the perfect cell's so that −0.085 eV is added to each, and the perfect cell's highest filled level, 2.559 eV, is taken away. The shares are from VASP's projections on the atoms.

| Spin | Band | Level (eV) | Filling | Atoms spanned | Largest shares |
|---|---|---|---|---|---|
| up | 484 | 0.18 | 1.00 | 3.3 | O6 50%, Cr85 16%, Cr83 14% |
| up | 485 | 1.60 | 0.00 | 1.9 | Cr90 71%, Cl71 9%, Cl37 6% |
| down | 411 | −0.38 | 1.00 | 3.3 | Cl81 47%, O6 27%, Cl40 11% |
| down | 412 | 0.93 | 0.00 | 2.4 | Cl81 60%, Cl37 19%, Cl73 18% |

E_defect − E_perfect = −947.0337 − (−944.0088) = −3.025 eV.

With the second sampling of k the same atoms gave this.

```
   1 F= -.94703348E+03 E0= -.94703348E+03  d E =-.947249E-79  mag=    73.0002
```

There the difference is −947.0335 − (−944.0068) = −3.027 eV. The error bar is √(0.002² + 0.001²), which is rounded to 0.01 eV.

Against the pure elements, with E_F = 0, E_f = −3.025 − (−5.951) = 2.93 ± 0.01 eV. It becomes 2.93 − (0.08) = 2.85 eV when O-rich and 2.93 − (−1.48) = 4.40 eV when O-poor. The first start shown for this charge has a formation energy lower by 0.951 eV, and that one counts.

##### Charge −1

VASP printed this energy after each step of the relaxation, in eV, and then these last iterations.

```
   1 F= -.94373378E+03 E0= -.94373378E+03  d E =-.104158E-23  mag=    72.0000
   1 F= -.94433848E+03 E0= -.94433848E+03  d E =-.944338E+03  mag=    72.0000
   2 F= -.94448557E+03 E0= -.94448557E+03  d E =-.944486E+03  mag=    72.0000
   3 F= -.94457784E+03 E0= -.94457784E+03  d E =-.944578E+03  mag=    72.0000
   4 F= -.94463245E+03 E0= -.94463245E+03  d E =-.944632E+03  mag=    72.0000
   5 F= -.94466706E+03 E0= -.94466706E+03  d E =-.944667E+03  mag=    72.0000
   6 F= -.94470470E+03 E0= -.94470470E+03  d E =-.944705E+03  mag=    72.0000
   7 F= -.94471920E+03 E0= -.94471920E+03  d E =-.944719E+03  mag=    72.0000
   8 F= -.94472701E+03 E0= -.94472701E+03  d E =-.944727E+03  mag=    72.0000
   9 F= -.94473199E+03 E0= -.94473199E+03  d E =-.944732E+03  mag=    72.0000
  10 F= -.94473495E+03 E0= -.94473495E+03  d E =-.944735E+03  mag=    72.0000
  11 F= -.94473445E+03 E0= -.94473445E+03  d E =-.944734E+03  mag=    72.0000
  12 F= -.94473744E+03 E0= -.94473744E+03  d E =-.944737E+03  mag=    72.0000
  13 F= -.94473823E+03 E0= -.94473823E+03  d E =-.944738E+03  mag=    72.0000
  14 F= -.94473857E+03 E0= -.94473857E+03  d E =-.944739E+03  mag=    72.0000
  15 F= -.94473865E+03 E0= -.94473865E+03  d E =-.944739E+03  mag=    72.0000
  16 F= -.94473895E+03 E0= -.94473895E+03  d E =-.944739E+03  mag=    72.0000
   1 F= -.94473968E+03 E0= -.94473968E+03  d E =-.100397E-60  mag=    72.0000

       N       E                     dE             d eps       ncg     rms          rms(c)
...
DAV:   5    -0.944742851107E+03   -0.26253E-02   -0.45200E-02  2940   0.558E-01    0.556E-01
DAV:   6    -0.944742837239E+03    0.13868E-04   -0.62271E-03  3555   0.179E-01    0.430E-01
DAV:   7    -0.944741752924E+03    0.10843E-02   -0.82601E-04  1755   0.124E-01    0.307E-01
DAV:   8    -0.944740149953E+03    0.16030E-02   -0.36807E-03  3090   0.176E-01    0.142E-01
DAV:   9    -0.944739861736E+03    0.28822E-03   -0.15329E-03  2175   0.106E-01    0.119E-01
DAV:  10    -0.944739682126E+03    0.17961E-03   -0.26673E-04  1305   0.745E-02
   1 F= -.94473968E+03 E0= -.94473968E+03  d E =-.100397E-60  mag=    72.0000

  free  energy   TOTEN  =      -944.73968213 eV
  energy  without entropy=     -944.73968213  energy(sigma->0) =     -944.73968213
```

At this charge every ion could keep its nominal one. It started from PET-MAD's structure, slightly shaken. In 18 steps F fell by 1.01 eV, E0 ended at −944.7397 eV, and the largest force ended at 0.034 eV/Å. The cell's moment is 72.00 μB, against 72.00 without the defect. The relaxation and the second sampling of k took 40 min of wall time on 60 CPU cores.

Its atoms are O 1 to 8, Na 9 to 16, Cl 17 to 81 and Cr 82 to 105. These are the relaxed atoms nearest to the defect, and any others that moved far, with the moments that VASP found in their spheres.

| Atom | From the defect (Å) | Offset x, y, z (Å) | Moved (Å) | Moment (μB) |
|---|---|---|---|---|
| Cl81 (the defect's) | 0.00 | 0.00 0.00 0.00 |  | −0.06 |
| Cr91 | 2.33 | 1.48 −1.80 0.05 | 0.41 | 2.73 |
| Cr105 | 2.39 | 1.36 0.79 1.80 | 0.51 | 2.74 |
| Cl42 | 2.84 | −1.20 2.58 0.10 | 0.80 | −0.02 |
| Cl40 | 2.92 | −1.00 −1.40 −2.36 | 0.83 | −0.02 |
| Cl45 | 2.95 | 1.00 −1.43 2.38 | 1.49 | −0.04 |
| Cl73 | 3.03 | 3.02 −0.02 0.18 | 0.77 | −0.03 |
| O8 | 3.44 | 1.91 −2.31 −1.68 | 0.21 | 0.05 |
| O3 | 3.48 | 0.25 1.50 3.13 | 0.30 | 0.06 |
| Cl41 | 3.66 | −3.65 0.24 −0.10 | 0.02 | −0.01 |
| Cl26 | 3.77 | 0.10 −3.76 0.26 | 0.20 | −0.03 |
| Cl49 | 3.81 | 2.01 3.03 1.15 | 0.32 | −0.03 |
| Cl68 | 3.91 | 2.20 0.17 −3.23 | 0.26 | −0.03 |
| Cr89 | 3.93 | 1.03 −1.92 −3.27 | 0.18 | 2.72 |
| Na10 | 4.35 | −1.49 2.86 2.93 | 0.41 | 0.00 |
| Cl65 | 4.61 | 3.23 −3.10 1.10 | 0.61 | −0.01 |
| Cl78 | 4.69 | 3.02 0.68 3.52 | 0.47 | −0.02 |

VASP's levels round the last filled one were these, in eV.

```
 spin component 1
 k-point     1 :       0.2300   -0.2720   -0.3750
  band No.  band energies     occupation
    479       2.5418      1.00000
    480       2.6025      1.00000
    481       2.6154      1.00000
    482       2.6964      1.00000
    483       2.8336      1.00000
    484       2.9083      1.00000
    485       4.3907      0.00000
    486       4.4165      0.00000
    487       4.4677      0.00000
    488       4.4857      0.00000
    489       4.4921      0.00000
    490       4.5081      0.00000
 spin component 2
 k-point     1 :       0.2300   -0.2720   -0.3750
  band No.  band energies     occupation
    407       1.4836      1.00000
    408       1.5532      1.00000
    409       1.6388      1.00000
    410       1.7303      1.00000
    411       1.9387      1.00000
    412       1.9958      1.00000
    413       5.4867      0.00000
    414       5.5264      0.00000
    415       5.5570      0.00000
    416       5.5967      0.00000
    417       5.6192      0.00000
    418       5.6312      0.00000
```

The mean potential at the atoms differs from the perfect cell's so that −0.114 eV is added to each, and the perfect cell's highest filled level, 2.559 eV, is taken away. The shares are from VASP's projections on the atoms.

| Spin | Band | Level (eV) | Filling | Atoms spanned | Largest shares |
|---|---|---|---|---|---|
| up | 483 | 0.16 | 1.00 | 3.7 | O6 43%, Cr85 25%, Cr83 15% |
| up | 484 | 0.23 | 1.00 | 3.5 | O8 46%, Cr89 20%, Cr91 19% |
| up | 485 | 1.72 | 0.00 | 7.4 | Cr88 29%, Cr82 17%, Cr96 11% |
| down | 412 | −0.68 | 1.00 | 3.3 | Cl40 51%, O8 13%, Cl35 10% |
| down | 413 | 2.81 | 0.00 | 4.6 | Cr88 32%, Cr96 28%, Cr82 14% |

VASP's potentials at the atoms were these, in eV.

```
       1 -74.6082       2 -74.6524       3 -74.5439       4 -74.6308       5 -74.6922
       6 -74.4467       7 -74.7304       8 -74.2889       9 -49.7249      10 -49.9953
      11 -49.5971      12 -50.1413      13 -50.0174      14 -50.0387      15 -49.9794
      16 -50.0254      17 -95.6932      18 -95.6531      19 -95.3016      20 -95.8898
      21 -95.6577      22 -95.7367      23 -95.8248      24 -95.4969      25 -95.5847
      26 -95.5999      27 -95.7268      28 -95.4860      29 -95.4677      30 -95.9193
      31 -95.8675      32 -95.8619      33 -95.8482      34 -95.7683      35 -95.1268
      36 -95.8888      37 -95.7227      38 -95.7657      39 -95.8417      40 -94.3490
      41 -95.4585      42 -94.6700      43 -95.7229      44 -95.4862      45 -95.3003
      46 -95.8612      47 -95.9747      48 -95.8132      49 -95.5712      50 -95.4343
      51 -95.4192      52 -95.7740      53 -95.8910      54 -95.8416      55 -95.7068
      56 -95.7912      57 -95.3280      58 -95.7297      59 -95.7704      60 -95.4233
      61 -95.6065      62 -95.7568      63 -95.8830      64 -95.9520      65 -95.6777
      66 -95.5707      67 -95.4262      68 -95.7130      69 -95.8454      70 -95.8174
      71 -95.7062      72 -95.8302      73 -95.3143      74 -95.8761      75 -95.8019
      76 -95.3900      77 -95.5264      78 -95.6905      79 -95.8672      80 -95.9746
      81 -95.2022      82-159.2350      83-158.4493      84-159.0325      85-158.2624
      86-158.7403      87-158.7353      88-159.2472      89-158.2242      90-159.0073
      91-158.2589      92-158.7073      93-158.6560      94-159.1234      95-158.6278
      96-159.2002      97-158.6390      98-158.6148      99-158.5517     100-159.1689
     101-158.6457     102-159.1711     103-158.6504     104-158.6286     105-158.3658
```

The point-charge model gives +0.273 eV for the images. Beyond 6.01 Å the 60 far atoms' potentials differ from the model's by −0.129 V, with a scatter of 0.063 V. So E_corr = 0.273 − (−1)(−0.129) = +0.144 eV.

E_defect − E_perfect = −944.7397 − (−944.0088) = −0.731 eV.

With the second sampling of k the same atoms gave this.

```
   1 F= -.94473767E+03 E0= -.94473767E+03  d E =-.189804E-20  mag=    71.9995
```

There the difference is −944.7377 − (−944.0068) = −0.731 eV. The error bar is √(0.000² + 0.063² + 0.001²), which is rounded to 0.06 eV.

Against the pure elements, with E_F = 0, E_f = −0.731 + (0.144) − (−5.951) + (−1)(2.575) = 2.79 ± 0.06 eV. It becomes 2.79 − (0.08) = 2.71 eV when O-rich and 2.79 − (−1.48) = 4.27 eV when O-poor.

##### Charge −1, another start, from void 7

VASP printed this energy after each step of the relaxation, in eV, and then these last iterations.

```
   1 F= -.94208291E+03 E0= -.94208184E+03  d E =-.213844E-02  mag=    72.0000
   1 F= -.94263286E+03 E0= -.94263152E+03  d E =-.942633E+03  mag=    72.0000
   2 F= -.94322690E+03 E0= -.94322514E+03  d E =-.943227E+03  mag=    72.0000
   3 F= -.94356797E+03 E0= -.94356625E+03  d E =-.943568E+03  mag=    72.0000
   4 F= -.94380748E+03 E0= -.94380532E+03  d E =-.943807E+03  mag=    72.0000
   5 F= -.94385136E+03 E0= -.94384887E+03  d E =-.943851E+03  mag=    72.0000
   6 F= -.94386680E+03 E0= -.94386410E+03  d E =-.943867E+03  mag=    72.0000
   7 F= -.94385933E+03 E0= -.94385750E+03  d E =-.943859E+03  mag=    72.0000
   8 F= -.94382509E+03 E0= -.94382509E+03  d E =-.943825E+03  mag=    72.0000
   9 F= -.94381464E+03 E0= -.94381464E+03  d E =-.943815E+03  mag=    72.0000
  10 F= -.94380674E+03 E0= -.94380674E+03  d E =-.943807E+03  mag=    72.0000
  11 F= -.94371552E+03 E0= -.94371552E+03  d E =-.943716E+03  mag=    72.0000
  12 F= -.94384382E+03 E0= -.94384331E+03  d E =-.943844E+03  mag=    72.0000
  13 F= -.94386816E+03 E0= -.94386815E+03  d E =-.943868E+03  mag=    72.0000
   1 F= -.94386849E+03 E0= -.94386816E+03  d E =-.660667E-03  mag=    72.0000

       N       E                     dE             d eps       ncg     rms          rms(c)
DAV:   1    -0.943868245716E+03   -0.94387E+03   -0.13122E-02  1785   0.230E-01    0.272E-01
DAV:   2    -0.943868476927E+03   -0.23121E-03   -0.27044E-03  1470   0.143E-01    0.334E-01
DAV:   3    -0.943868494478E+03   -0.17551E-04   -0.60081E-04  1425   0.815E-02
   1 F= -.94386849E+03 E0= -.94386816E+03  d E =-.660667E-03  mag=    72.0000

  free  energy   TOTEN  =      -943.86849448 eV
  energy  without entropy=     -943.86783381  energy(sigma->0) =     -943.86816414
```

At this charge every ion could keep its nominal one. It started from PET-OMat's structure, slightly shaken. In 15 steps F fell by 1.79 eV, E0 ended at −943.8682 eV, and the largest force ended at 0.448 eV/Å. The cell's moment is 72.00 μB, against 72.00 without the defect. The relaxation and the second sampling of k took 126 min of wall time on 60 CPU cores.

Its atoms are O 1 to 8, Na 9 to 16, Cl 17 to 81 and Cr 82 to 105. These are the relaxed atoms nearest to the defect, and any others that moved far, with the moments that VASP found in their spheres.

| Atom | From the defect (Å) | Offset x, y, z (Å) | Moved (Å) | Moment (μB) |
|---|---|---|---|---|
| Cl81 (the defect's) | 0.00 | 0.00 0.00 0.00 |  | −0.42 |
| O4 | 2.24 | −2.23 −0.17 −0.07 | 0.53 | −0.29 |
| Na9 | 2.58 | 0.85 −2.43 −0.02 | 1.51 | 0.00 |
| Cl40 | 2.81 | 2.12 1.84 −0.10 | 0.67 | −0.07 |
| Cl26 | 3.21 | 2.21 −1.29 1.94 | 0.18 | −0.03 |
| Cr97 | 3.28 | −2.86 0.65 1.46 | 0.18 | 2.72 |
| Cl33 | 3.32 | −1.27 −0.19 3.07 | 0.21 | −0.03 |
| Cr95 | 3.33 | −2.83 0.58 −1.66 | 0.20 | 2.71 |
| Cl21 | 3.34 | 2.29 −1.43 −1.96 | 0.10 | −0.03 |
| Cl18 | 3.35 | −1.19 −0.30 −3.12 | 0.21 | −0.04 |
| Cl36 | 3.44 | −1.53 2.58 −1.69 | 0.13 | −0.03 |
| Cl41 | 3.47 | −1.60 2.68 1.53 | 0.11 | −0.02 |
| Cl25 | 3.72 | −1.08 −3.20 1.57 | 0.17 | −0.01 |
| Cl20 | 3.83 | −1.02 −3.27 −1.71 | 0.18 | −0.03 |
| Cr90 | 5.82 | 3.14 3.53 −3.39 | 0.14 | 3.41 |

VASP's levels round the last filled one were these, in eV.

```
 spin component 1
 k-point     1 :       0.2300   -0.2720   -0.3750
  band No.  band energies     occupation
    479       2.5686      1.00000
    480       2.6269      1.00000
    481       2.6785      1.00000
    482       2.7331      1.00000
    483       2.9437      1.00000
    484       4.2085      0.99140
    485       4.2759      0.00860
    486       4.3683      0.00000
    487       4.4048      0.00000
    488       4.4283      0.00000
    489       4.4448      0.00000
    490       4.4644      0.00000
 spin component 2
 k-point     1 :       0.2300   -0.2720   -0.3750
  band No.  band energies     occupation
    407       1.4934      1.00000
    408       1.5196      1.00000
    409       1.5391      1.00000
    410       1.7507      1.00000
    411       1.8311      1.00000
    412       2.7332      1.00000
    413       5.4305      0.00000
    414       5.4880      0.00000
    415       5.5117      0.00000
    416       5.5486      0.00000
    417       5.6083      0.00000
    418       5.6598      0.00000
```

The mean potential at the atoms differs from the perfect cell's so that −0.099 eV is added to each, and the perfect cell's highest filled level, 2.559 eV, is taken away. The shares are from VASP's projections on the atoms.

| Spin | Band | Level (eV) | Filling | Atoms spanned | Largest shares |
|---|---|---|---|---|---|
| up | 483 | 0.29 | 1.00 | 1.3 | Cr90 87%, Cl68 4%, Cl37 4% |
| up | 484 | 1.55 | 0.99 | 1.9 | Cr90 73%, Cl71 9%, Cl37 6% |
| up | 485 | 1.62 | 0.01 | 2.2 | Cr96 67%, Cl39 8%, Cl53 6% |
| up | 486 | 1.71 | 0.00 | 4.5 | Cr88 35%, Cr97 31%, Cl54 4% |
| down | 412 | 0.08 | 1.00 | 2.9 | Cl81 53%, O4 21%, Cl40 15% |
| down | 413 | 2.77 | 0.00 | 3.6 | Cr96 37%, Cr88 35%, Cr82 8% |

But the nominal charges don't describe this state. The highest filled orbital is led by Cr90, where an electron's potential energy has changed by +3.3 eV, so that ion has been reduced.

VASP's potentials at the atoms were these, in eV.

```
       1 -74.6041       2 -74.7576       3 -74.6242       4 -75.7049       5 -74.7913
       6 -74.5803       7 -74.7792       8 -74.4561       9 -49.8196      10 -50.0845
      11 -49.9688      12 -50.0731      13 -49.9340      14 -50.0792      15 -49.8978
      16 -50.0057      17 -95.9557      18 -95.6188      19 -95.2729      20 -95.9913
      21 -95.6621      22 -95.6818      23 -95.8419      24 -96.0588      25 -95.7327
      26 -95.7683      27 -95.6379      28 -95.5027      29 -95.5961      30 -95.9053
      31 -95.9760      32 -95.8235      33 -95.7877      34 -95.7779      35 -94.7427
      36 -95.9923      37 -95.0446      38 -94.9302      39 -95.8595      40 -95.4335
      41 -95.7192      42 -95.8302      43 -95.4951      44 -95.5047      45 -95.5281
      46 -95.9343      47 -95.9555      48 -95.6170      49 -95.8755      50 -95.4984
      51 -95.5738      52 -95.7399      53 -95.9950      54 -95.8914      55 -95.6741
      56 -95.9281      57 -95.5935      58 -95.9436      59 -95.7913      60 -95.3141
      61 -95.7544      62 -95.7589      63 -95.8369      64 -96.0005      65 -95.7462
      66 -95.1481      67 -95.3972      68 -95.1345      69 -95.9063      70 -95.8366
      71 -94.5734      72 -95.8617      73 -95.5436      74 -95.9529      75 -95.8219
      76 -95.2035      77 -95.6076      78 -95.7942      79 -95.6177      80 -95.9723
      81 -94.2731      82-159.2319      83-158.4584      84-158.9865      85-158.6938
      86-158.7346      87-158.7356      88-159.2773      89-158.3112      90-155.8375
      91-158.4789      92-158.7770      93-158.8094      94-159.0688      95-158.9323
      96-159.3085      97-159.0228      98-158.5311      99-158.5746     100-158.6833
     101-158.7221     102-159.1802     103-158.7255     104-158.5728     105-158.6315
```

Cr90, 5.8 Å away, lies 3.3 V from the far atoms' median, and its moment has gone from 2.76 to 3.41 μB, so it holds a carrier. So the alignment leaves out Cl38, Cl66 and Cl71.

The point-charge model gives +0.273 eV for the images. Beyond 6.01 Å the 51 remaining far atoms' potentials differ from the model's by −0.140 V, with a scatter of 0.144 V. So E_corr = 0.273 − (−1)(−0.140) = +0.133 eV.

E_defect − E_perfect = −943.8682 − (−944.0088) = 0.141 eV.

With the second sampling of k the same atoms gave this.

```
   1 F= -.94386608E+03 E0= -.94386604E+03  d E =-.817358E-04  mag=    72.0000
```

There the difference is −943.8660 − (−944.0068) = 0.141 eV. The error bar is √(0.000² + 0.144² + 0.006²), which is rounded to 0.15 eV.

Against the pure elements, with E_F = 0, E_f = 0.141 + (0.133) − (−5.951) + (−1)(2.575) = 3.65 ± 0.15 eV. It becomes 3.65 − (0.08) = 3.57 eV when O-rich and 3.65 − (−1.48) = 5.13 eV when O-poor. The first start shown for this charge has a formation energy lower by 0.860 eV, and that one counts.

##### Its transition levels

Its lowest states cross where E_F = (2.79 − (1.98))/1 = 0.82 eV, from 0 to −1.

#### The Cl-on-O antisite, on site O1

##### Charge +1

VASP printed this energy after each step of the relaxation, in eV, and then these last iterations.

```
   1 F= -.94136196E+03 E0= -.94136196E+03  d E =-.235310E-30  mag=    72.0000
   1 F= -.94526448E+03 E0= -.94526448E+03  d E =-.945264E+03  mag=    72.0000
   2 F= -.94599448E+03 E0= -.94599448E+03  d E =-.945994E+03  mag=    72.0000
   3 F= -.94630119E+03 E0= -.94630119E+03  d E =-.946301E+03  mag=    72.0000
   4 F= -.94636828E+03 E0= -.94636828E+03  d E =-.946368E+03  mag=    72.0000
   5 F= -.94639768E+03 E0= -.94639768E+03  d E =-.946398E+03  mag=    72.0000
   6 F= -.94641915E+03 E0= -.94641915E+03  d E =-.946419E+03  mag=    72.0000
   7 F= -.94643785E+03 E0= -.94643785E+03  d E =-.946438E+03  mag=    72.0000
   8 F= -.94644966E+03 E0= -.94644966E+03  d E =-.946450E+03  mag=    72.0000
   9 F= -.94645915E+03 E0= -.94645915E+03  d E =-.946459E+03  mag=    72.0000
  10 F= -.94646252E+03 E0= -.94646252E+03  d E =-.946463E+03  mag=    72.0000
  11 F= -.94646462E+03 E0= -.94646462E+03  d E =-.946465E+03  mag=    72.0000
  12 F= -.94646575E+03 E0= -.94646575E+03  d E =-.946466E+03  mag=    72.0000
  13 F= -.94646697E+03 E0= -.94646697E+03  d E =-.946467E+03  mag=    72.0000
  14 F= -.94646758E+03 E0= -.94646758E+03  d E =-.946468E+03  mag=    72.0000
  15 F= -.94646806E+03 E0= -.94646806E+03  d E =-.946468E+03  mag=    72.0000
  16 F= -.94646778E+03 E0= -.94646778E+03  d E =-.946468E+03  mag=    72.0000
  17 F= -.94646918E+03 E0= -.94646918E+03  d E =-.946469E+03  mag=    72.0000
   1 F= -.94646923E+03 E0= -.94646923E+03  d E =-.999293E-14  mag=    72.0000

       N       E                     dE             d eps       ncg     rms          rms(c)
...
DAV:   4    -0.946464971841E+03    0.29765E-01   -0.14101E-01  3390   0.200E+00    0.636E-01
DAV:   5    -0.946469586386E+03   -0.46145E-02   -0.47646E-02  3150   0.614E-01    0.562E-01
DAV:   6    -0.946470073951E+03   -0.48756E-03   -0.70158E-03  3570   0.181E-01    0.420E-01
DAV:   7    -0.946469565053E+03    0.50890E-03   -0.97125E-04  1905   0.140E-01    0.237E-01
DAV:   8    -0.946469302772E+03    0.26228E-03   -0.20333E-03  2565   0.125E-01    0.112E-01
DAV:   9    -0.946469233664E+03    0.69107E-04   -0.37815E-04  1305   0.760E-02
   1 F= -.94646923E+03 E0= -.94646923E+03  d E =-.999293E-14  mag=    72.0000

  free  energy   TOTEN  =      -946.46923366 eV
  energy  without entropy=     -946.46923366  energy(sigma->0) =     -946.46923366
```

At this charge every ion could keep its nominal one. It started from the perfect crystal's positions, slightly shaken. In 19 steps F fell by 5.11 eV, E0 ended at −946.4692 eV, and the largest force ended at 0.037 eV/Å. The cell's moment is 72.00 μB, against 72.00 without the defect. The relaxation and the second sampling of k took 38 min of wall time on 60 CPU cores.

Its atoms are O 1 to 7, Na 8 to 15, Cl 16 to 80 and Cr 81 to 104. These are the relaxed atoms nearest to the defect, and any others that moved far, with the moments that VASP found in their spheres.

| Atom | From the defect (Å) | Offset x, y, z (Å) | Moved (Å) | Moment (μB) |
|---|---|---|---|---|
| Cl32 (the defect's) | 0.00 | 0.00 0.00 0.00 | 0.58 | −0.03 |
| Cr104 | 2.35 | 1.37 −0.88 −1.69 | 0.17 | 2.76 |
| Cr103 | 2.35 | 1.32 −0.81 1.77 | 0.24 | 2.76 |
| Na9 | 2.91 | −2.07 2.04 −0.03 | 1.33 | 0.00 |
| Cl78 | 3.23 | 2.84 −1.53 0.06 | 0.22 | −0.03 |
| Cl26 | 3.24 | −0.23 0.10 3.23 | 0.27 | −0.03 |
| Cl42 | 3.26 | −0.13 0.00 −3.26 | 0.21 | −0.03 |
| Cl48 | 3.31 | 0.11 −2.83 1.70 | 0.10 | −0.03 |
| Cl45 | 3.34 | 0.18 −2.90 −1.65 | 0.08 | −0.01 |
| Cl63 | 3.37 | 2.48 1.23 1.93 | 0.11 | −0.03 |
| Cl49 | 3.40 | 2.55 1.14 −1.94 | 0.04 | −0.03 |
| Cl46 | 3.47 | −3.02 −1.71 0.03 | 0.14 | −0.02 |
| Cl28 | 3.49 | −0.31 3.05 −1.68 | 0.08 | −0.01 |
| Cl31 | 3.56 | −0.38 3.10 1.69 | 0.10 | −0.02 |

VASP's levels round the last filled one were these, in eV.

```
 spin component 1
 k-point     1 :       0.2300   -0.2720   -0.3750
  band No.  band energies     occupation
    475       2.5194      1.00000
    476       2.5455      1.00000
    477       2.5749      1.00000
    478       2.6083      1.00000
    479       2.6742      1.00000
    480       2.7081      1.00000
    481       4.1546      0.00000
    482       4.2136      0.00000
    483       4.2329      0.00000
    484       4.2718      0.00000
    485       4.3831      0.00000
    486       4.4221      0.00000
 spin component 2
 k-point     1 :       0.2300   -0.2720   -0.3750
  band No.  band energies     occupation
    403       1.3198      1.00000
    404       1.3735      1.00000
    405       1.3984      1.00000
    406       1.4210      1.00000
    407       1.4838      1.00000
    408       1.5069      1.00000
    409       5.2290      0.00000
    410       5.2924      0.00000
    411       5.3470      0.00000
    412       5.4625      0.00000
    413       5.5213      0.00000
    414       5.5450      0.00000
```

The mean potential at the atoms differs from the perfect cell's so that −0.046 eV is added to each, and the perfect cell's highest filled level, 2.559 eV, is taken away. The shares are from VASP's projections on the atoms.

| Spin | Band | Level (eV) | Filling | Atoms spanned | Largest shares |
|---|---|---|---|---|---|
| up | 480 | 0.10 | 1.00 | 7.1 | O3 27%, O2 17%, Cr96 11% |
| up | 481 | 1.55 | 0.00 | 2.1 | Cr104 67%, Cl78 7%, Cr103 7% |
| up | 482 | 1.61 | 0.00 | 1.9 | Cr103 72%, Cl63 8%, Cl48 7% |
| up | 483 | 1.63 | 0.00 | 3.6 | Cr104 40%, Cr103 33%, Cl32 4% |
| up | 484 | 1.67 | 0.00 | 4 | Cr104 36%, Cr103 33%, Cl32 7% |
| down | 408 | −1.10 | 1.00 | 3.5 | O3 51%, O2 11%, Cl69 7% |
| down | 409 | 2.62 | 0.00 | 3.4 | Cr103 41%, Cr104 34%, Cr99 8% |

VASP's potentials at the atoms were these, in eV.

```
       1 -74.6937       2 -74.5206       3 -74.5021       4 -74.5476       5 -74.6495
       6 -74.6111       7 -74.6870       8 -49.8390       9 -50.3015      10 -49.8612
      11 -50.0917      12 -49.8394      13 -50.0025      14 -49.9047      15 -49.8816
      16 -95.8504      17 -95.5168      18 -95.3207      19 -95.6922      20 -95.7964
      21 -95.7640      22 -95.6383      23 -95.7551      24 -95.4599      25 -95.8646
      26 -95.8945      27 -95.3150      28 -95.6839      29 -96.0335      30 -95.9120
      31 -96.0014      32 -96.2523      33 -95.7163      34 -95.5142      35 -95.3234
      36 -95.6930      37 -95.7721      38 -95.7929      39 -95.6083      40 -95.7682
      41 -95.4069      42 -96.0093      43 -95.7914      44 -95.2904      45 -95.8412
      46 -95.5461      47 -95.7920      48 -96.1605      49 -96.0804      50 -95.6351
      51 -95.2213      52 -95.7863      53 -95.6798      54 -95.6336      55 -95.7712
      56 -95.6510      57 -95.5217      58 -95.6525      59 -95.6496      60 -95.4110
      61 -95.4511      62 -95.8269      63 -96.1459      64 -95.7932      65 -95.8383
      66 -95.6215      67 -95.2303      68 -95.8171      69 -95.7108      70 -95.6503
      71 -95.8000      72 -95.6739      73 -96.0048      74 -95.7420      75 -95.5557
      76 -95.9276      77 -95.4857      78 -96.2305      79 -95.9197      80 -95.8233
      81-159.0790      82-158.5767      83-159.0944      84-158.6710      85-158.6474
      86-158.6654      87-159.0649      88-158.6024      89-159.1183      90-158.7064
      91-158.5421      92-158.5514      93-159.2333      94-158.4861      95-159.0045
      96-158.5237      97-158.6986      98-158.6990      99-159.3180     100-158.4866
     101-159.0101     102-158.5450     103-159.5081     104-159.5269
```

The point-charge model gives +0.273 eV for the images. Beyond 6.01 Å the 57 far atoms' potentials differ from the model's by −0.041 V, with a scatter of 0.046 V. So E_corr = 0.273 − (+1)(−0.041) = +0.314 eV.

E_defect − E_perfect = −946.4692 − (−944.0088) = −2.460 eV.

With the second sampling of k the same atoms gave this.

```
   1 F= -.94646803E+03 E0= -.94646803E+03  d E =-.477015E-35  mag=    71.9997
```

There the difference is −946.4680 − (−944.0068) = −2.461 eV. The error bar is √(0.001² + 0.046² + 0.001²), which is rounded to 0.05 eV.

Against the pure elements, with E_F = 0, E_f = −2.460 + (0.314) − (−5.951) + (−5.676) + (+1)(2.575) = 0.70 ± 0.05 eV. It becomes 0.70 − (0.08) + (−0.36) = 0.27 eV when O-rich and 0.70 − (−1.48) + (−3.46) = −1.28 eV when O-poor.

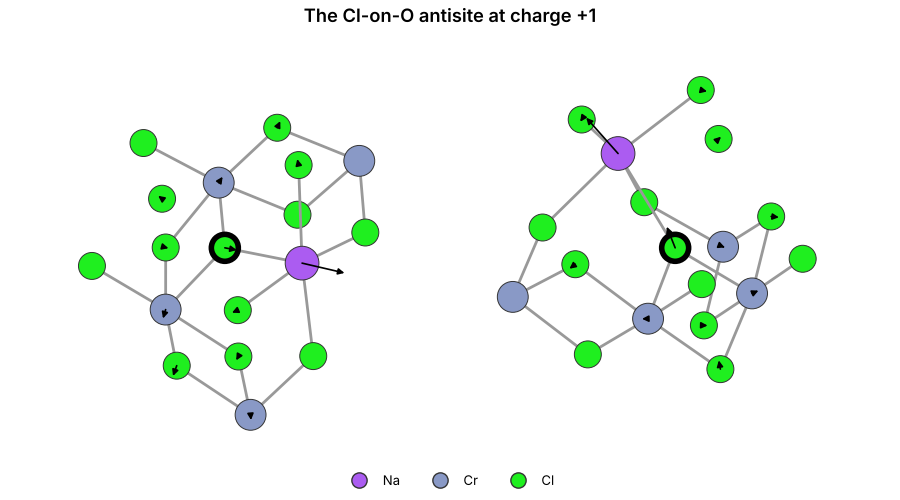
The relaxed atoms within 4.3 Å of the Cl-on-O antisite at charge +1, in two views. The defect's own atom has a thick black ring. An arrow starts at an atom's new place and shows the move that brought it there, at true scale, where that is over 0.1 Å.

##### Charge 0

VASP printed this energy after each step of the relaxation, in eV, and then these last iterations.

```
   1 F= -.94057760E+03 E0= -.94057760E+03  d E =-.656391E-31  mag=    73.0001
   1 F= -.94202138E+03 E0= -.94202138E+03  d E =-.942021E+03  mag=    66.9886
   2 F= -.94237911E+03 E0= -.94237911E+03  d E =-.942379E+03  mag=    66.9942
   3 F= -.94246156E+03 E0= -.94246156E+03  d E =-.942462E+03  mag=    67.0004
   4 F= -.94250028E+03 E0= -.94250028E+03  d E =-.942500E+03  mag=    67.0003
   5 F= -.94253257E+03 E0= -.94253257E+03  d E =-.942533E+03  mag=    67.0003
   6 F= -.94255396E+03 E0= -.94255396E+03  d E =-.942554E+03  mag=    67.0008
   7 F= -.94257442E+03 E0= -.94257442E+03  d E =-.942574E+03  mag=    66.9998
   8 F= -.94259121E+03 E0= -.94259121E+03  d E =-.942591E+03  mag=    67.0000
   9 F= -.94259759E+03 E0= -.94259759E+03  d E =-.942598E+03  mag=    67.0002
  10 F= -.94260084E+03 E0= -.94260084E+03  d E =-.942601E+03  mag=    66.9994
  11 F= -.94260332E+03 E0= -.94260332E+03  d E =-.942603E+03  mag=    67.0002
  12 F= -.94260185E+03 E0= -.94260185E+03  d E =-.942602E+03  mag=    66.9999
  13 F= -.94260600E+03 E0= -.94260600E+03  d E =-.942606E+03  mag=    67.0001
  14 F= -.94260642E+03 E0= -.94260642E+03  d E =-.942606E+03  mag=    66.9999
  15 F= -.94260779E+03 E0= -.94260779E+03  d E =-.942608E+03  mag=    67.0000
  16 F= -.94260816E+03 E0= -.94260816E+03  d E =-.942608E+03  mag=    67.0000
   1 F= -.94260905E+03 E0= -.94260905E+03  d E =-.187626E-67  mag=    67.0000

       N       E                     dE             d eps       ncg     rms          rms(c)
...
DAV:   5    -0.942612019110E+03   -0.23854E-02   -0.42603E-02  2940   0.503E-01    0.532E-01
DAV:   6    -0.942612076143E+03   -0.57033E-04   -0.53142E-03  3525   0.154E-01    0.435E-01
DAV:   7    -0.942611137358E+03    0.93879E-03   -0.75822E-04  1830   0.114E-01    0.337E-01
DAV:   8    -0.942609575310E+03    0.15620E-02   -0.40817E-03  2895   0.161E-01    0.150E-01
DAV:   9    -0.942609207500E+03    0.36781E-03   -0.13706E-03  2070   0.892E-02    0.120E-01
DAV:  10    -0.942609051371E+03    0.15613E-03   -0.30098E-04  1260   0.738E-02
   1 F= -.94260905E+03 E0= -.94260905E+03  d E =-.187626E-67  mag=    67.0000

  free  energy   TOTEN  =      -942.60905137 eV
  energy  without entropy=     -942.60905137  energy(sigma->0) =     -942.60905137
```

It has 1 electron more than the nominal charges would give. It started from PET-MAD's structure, with the bonds round one or two ions bent to hold the extra charge, slightly shaken. In 18 steps F fell by 2.03 eV, E0 ended at −942.6091 eV, and the largest force ended at 0.024 eV/Å. The cell's moment is 67.00 μB, against 72.00 without the defect. The relaxation and the second sampling of k took 58 min of wall time on 60 CPU cores.

Its atoms are O 1 to 7, Na 8 to 15, Cl 16 to 80 and Cr 81 to 104. These are the relaxed atoms nearest to the defect, and any others that moved far, with the moments that VASP found in their spheres.

| Atom | From the defect (Å) | Offset x, y, z (Å) | Moved (Å) | Moment (μB) |
|---|---|---|---|---|
| Cl32 (the defect's) | 0.00 | 0.00 0.00 0.00 | 0.49 | −0.03 |
| Cr103 | 2.34 | 1.32 −0.79 1.76 | 0.28 | 2.76 |
| Cr104 | 2.40 | 1.34 −0.92 −1.76 | 0.21 | 3.44 |
| Na9 | 2.75 | −2.02 1.86 −0.08 | 1.09 | 0.00 |
| Cl26 | 3.22 | −0.30 0.13 3.20 | 0.29 | −0.03 |
| Cl48 | 3.27 | 0.09 −2.82 1.65 | 0.11 | −0.03 |
| Cl78 | 3.34 | 2.97 −1.50 0.27 | 0.30 | 0.01 |
| Cl63 | 3.36 | 2.43 1.28 1.95 | 0.18 | −0.03 |
| Cl42 | 3.40 | −0.41 0.14 −3.37 | 0.31 | 0.01 |
| Cl45 | 3.42 | 0.10 −2.97 −1.70 | 0.03 | −0.01 |
| Cl49 | 3.46 | 2.49 1.18 −2.09 | 0.16 | −0.03 |
| Cl46 | 3.52 | −3.10 −1.67 −0.01 | 0.10 | −0.02 |
| Cl28 | 3.55 | −0.42 3.07 −1.72 | 0.08 | −0.01 |
| Cl31 | 3.57 | −0.47 3.13 1.65 | 0.11 | −0.02 |

On the way, 1 of the magnetic ions' moments turned over, so this energy also has that change of spin order in it.

VASP's levels round the last filled one were these, in eV.

```
 spin component 1
 k-point     1 :       0.2300   -0.2720   -0.3750
  band No.  band energies     occupation
    473       2.5302      1.00000
    474       2.5485      1.00000
    475       2.5858      1.00000
    476       2.6170      1.00000
    477       2.7211      1.00000
    478       3.6880      1.00000
    479       4.3962      0.00000
    480       4.4244      0.00000
    481       4.4484      0.00000
    482       4.4790      0.00000
    483       4.4952      0.00000
    484       4.5096      0.00000
 spin component 2
 k-point     1 :       0.2300   -0.2720   -0.3750
  band No.  band energies     occupation
    406       1.3275      1.00000
    407       1.3371      1.00000
    408       1.3745      1.00000
    409       1.3994      1.00000
    410       1.4463      1.00000
    411       1.5550      1.00000
    412       4.5160      0.00000
    413       4.6027      0.00000
    414       5.4677      0.00000
    415       5.4795      0.00000
    416       5.5265      0.00000
    417       5.5658      0.00000
```

The mean potential at the atoms differs from the perfect cell's so that −0.083 eV is added to each, and the perfect cell's highest filled level, 2.559 eV, is taken away. The shares are from VASP's projections on the atoms.

| Spin | Band | Level (eV) | Filling | Atoms spanned | Largest shares |
|---|---|---|---|---|---|
| up | 478 | 1.05 | 1.00 | 1.7 | Cr104 77%, Cl42 8%, Cl78 8% |
| up | 479 | 1.75 | 0.00 | 7.5 | Cr99 28%, Cr81 18%, Cr103 10% |
| down | 411 | −1.09 | 1.00 | 3 | O5 54%, Cl42 19%, Cr82 3% |
| down | 412 | 1.87 | 0.00 | 1.7 | Cr101 75%, Cl22 8%, Cl69 7% |

E_defect − E_perfect = −942.6091 − (−944.0088) = 1.400 eV.

With the second sampling of k the same atoms gave this.

```
   1 F= -.94260774E+03 E0= -.94260774E+03  d E =-.614677E-16  mag=    66.9998
```

There the difference is −942.6077 − (−944.0068) = 1.399 eV. The error bar is √(0.001² + 0.002²), which is rounded to 0.01 eV.

Against the pure elements, with E_F = 0, E_f = 1.400 − (−5.951) + (−5.676) = 1.67 ± 0.01 eV. It becomes 1.67 − (0.08) + (−0.36) = 1.24 eV when O-rich and 1.67 − (−1.48) + (−3.46) = −0.31 eV when O-poor.

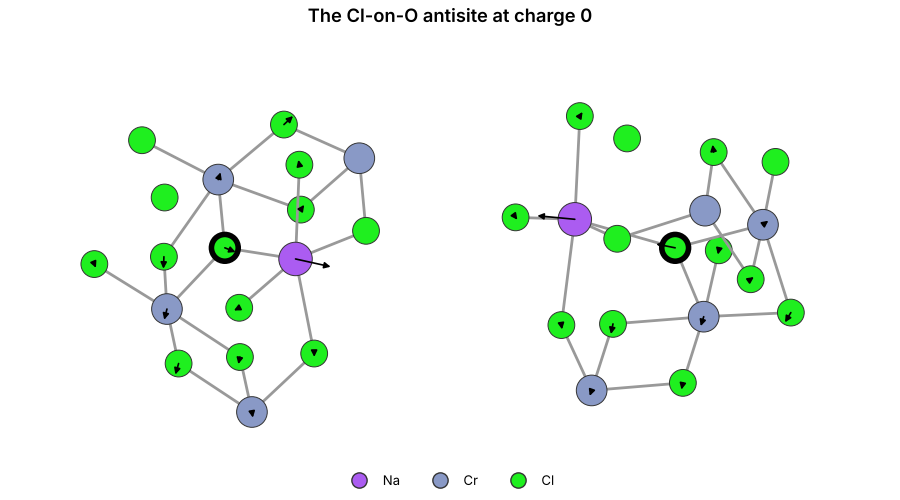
The relaxed atoms within 4.3 Å of the Cl-on-O antisite at charge 0, in two views. The defect's own atom has a thick black ring. An arrow starts at an atom's new place and shows the move that brought it there, at true scale, where that is over 0.1 Å.

##### Its transition levels

Its lowest states cross where E_F = (1.67 − (0.70))/1 = 0.97 eV, from +1 to 0. This leaves out charge −1, for which no run reached a usable energy, and which could add a level or replace one.

#### The O vacancy, on site O1

##### Charge +2

VASP printed this energy after each step of the relaxation, in eV, and then these last iterations.

```
   1 F= -.93982004E+03 E0= -.93981608E+03  d E =-.792635E-02  mag=    72.0000
   1 F= -.94034789E+03 E0= -.94034394E+03  d E =-.940348E+03  mag=    72.0000
   2 F= -.94038090E+03 E0= -.94037692E+03  d E =-.940381E+03  mag=    72.0000
   3 F= -.94038977E+03 E0= -.94038580E+03  d E =-.940390E+03  mag=    72.0000
   4 F= -.94039257E+03 E0= -.94038843E+03  d E =-.940393E+03  mag=    72.0000
   5 F= -.94039381E+03 E0= -.94038968E+03  d E =-.940394E+03  mag=    72.0000
   1 F= -.94039347E+03 E0= -.94038943E+03  d E =-.807885E-02  mag=    72.0000
   1 F= -.94039435E+03 E0= -.94039028E+03  d E =-.814546E-02  mag=    72.0000

       N       E                     dE             d eps       ncg     rms          rms(c)
...
DAV:  13    -0.940394368126E+03   -0.23023E-02   -0.13811E-02  2940   0.182E-01    0.811E-01
DAV:  14    -0.940394848435E+03   -0.48031E-03   -0.44940E-03  2385   0.118E-01    0.631E-01
DAV:  15    -0.940395301331E+03   -0.45290E-03   -0.13022E-02  2430   0.176E-01    0.119E+00
DAV:  16    -0.940393401834E+03    0.18995E-02   -0.82906E-03  2700   0.185E-01    0.331E-01
DAV:  17    -0.940394405286E+03   -0.10035E-02   -0.19311E-03  2070   0.954E-02    0.358E-01
DAV:  18    -0.940394348522E+03    0.56764E-04   -0.20047E-03  1680   0.873E-02
   1 F= -.94039435E+03 E0= -.94039028E+03  d E =-.814546E-02  mag=    72.0000

  free  energy   TOTEN  =      -940.39434852 eV
  energy  without entropy=     -940.38620306  energy(sigma->0) =     -940.39027579
```

It started from the perfect crystal's positions, slightly shaken. In 8 steps F fell by 0.57 eV, E0 ended at −940.3903 eV, and the largest force ended at 0.022 eV/Å. The cell's moment is 72.00 μB, against 72.00 without the defect. The relaxation and the second sampling of k took 44 min of wall time on 60 CPU cores.

Its atoms are O 1 to 7, Na 8 to 15, Cl 16 to 79 and Cr 80 to 103. These are the relaxed atoms nearest to the defect, and any others that moved far, with the moments that VASP found in their spheres.

| Atom | From the defect (Å) | Offset x, y, z (Å) | Moved (Å) | Moment (μB) |
|---|---|---|---|---|
| Cr103 | 2.07 | 1.04 −0.64 −1.68 | 0.22 | 3.10 |
| Cr102 | 2.12 | 1.00 −0.58 1.78 | 0.27 | 3.05 |
| Na9 | 2.47 | −2.01 1.44 0.04 | 0.27 | 0.00 |
| Cl77 | 2.78 | 2.48 −1.25 0.08 | 0.10 | −0.04 |
| Cl26 | 3.03 | −0.81 0.42 2.88 | 0.11 | −0.03 |
| Cl41 | 3.05 | −0.71 0.34 −2.94 | 0.11 | −0.03 |
| Cl47 | 3.05 | −0.29 −2.54 1.67 | 0.07 | −0.03 |
| Cl62 | 3.08 | 1.95 1.57 1.80 | 0.06 | −0.03 |
| Cl44 | 3.08 | −0.22 −2.62 −1.61 | 0.06 | −0.02 |
| Cl48 | 3.14 | 2.06 1.47 −1.85 | 0.03 | −0.03 |
| Cl45 | 3.60 | −3.38 −1.23 0.06 | 0.07 | −0.03 |
| Cl28 | 3.81 | −0.85 3.35 −1.61 | 0.02 | −0.02 |
| Cl31 | 3.94 | −0.95 3.44 1.65 | 0.04 | −0.03 |
| Cr92 | 4.18 | 0.34 2.48 3.34 | 0.04 | 2.76 |

VASP's levels round the last filled one were these, in eV.

```
 spin component 1
 k-point     1 :       0.2300   -0.2720   -0.3750
  band No.  band energies     occupation
    471       2.3779      1.00000
    472       2.4015      1.00000
    473       2.4031      1.00000
    474       2.4333      0.99986
    475       2.4606      0.95597
    476       2.4692      0.86324
    477       2.4976      0.18093
    478       3.1724      0.00000
    479       4.3404      0.00000
    480       4.3831      0.00000
    481       4.3904      0.00000
    482       4.4155      0.00000
 spin component 2
 k-point     1 :       0.2300   -0.2720   -0.3750
  band No.  band energies     occupation
    399       1.0248      1.00000
    400       1.0496      1.00000
    401       1.0649      1.00000
    402       1.0878      1.00000
    403       1.1009      1.00000
    404       1.1343      1.00000
    405       4.9935      0.00000
    406       5.4762      0.00000
    407       5.4992      0.00000
    408       5.5313      0.00000
    409       5.5763      0.00000
    410       5.5855      0.00000
```

The mean potential at the atoms differs from the perfect cell's so that +0.063 eV is added to each, and the perfect cell's highest filled level, 2.559 eV, is taken away. The shares are from VASP's projections on the atoms.

| Spin | Band | Level (eV) | Filling | Atoms spanned | Largest shares |
|---|---|---|---|---|---|
| up | 476 | −0.03 | 0.86 | 14.4 | O5 14%, O1 13%, O7 8% |
| up | 477 | 0.00 | 0.18 | 16.7 | O2 12%, O3 10%, O6 9% |
| up | 478 | 0.68 | 0.00 | 3.3 | Cr102 41%, Cr103 35%, Cl75 8% |
| down | 404 | −1.36 | 1.00 | 4.2 | O7 47%, Cl20 11%, Cl25 5% |
| down | 405 | 2.50 | 0.00 | 3.4 | Cr102 44%, Cr103 30%, Cr98 9% |

The defect, or an ion beside it, has taken one or more electrons from the host, each of which leaves a hole. The orbital that holds the hole, or part of it, spans 16.7 atoms and lies near the valence band's edge, so the hole has gone to the band. From this start the defect doesn't localise that carrier, so this isn't counted as a charge state of its own. The carrier is taken as free, which leaves out any weaker binding.

##### Charge +1

VASP printed this energy after each step of the relaxation, in eV, and then these last iterations.

```
   1 F= -.93682004E+03 E0= -.93681590E+03  d E =-.826573E-02  mag=    72.9998
   1 F= -.93774533E+03 E0= -.93774533E+03  d E =-.937745E+03  mag=    72.9991
   2 F= -.93780346E+03 E0= -.93780346E+03  d E =-.937803E+03  mag=    73.0028
   3 F= -.93783529E+03 E0= -.93783529E+03  d E =-.937835E+03  mag=    72.9992
   4 F= -.93784239E+03 E0= -.93784239E+03  d E =-.937842E+03  mag=    73.0007
   5 F= -.93784724E+03 E0= -.93784724E+03  d E =-.937847E+03  mag=    73.0011
   6 F= -.93784769E+03 E0= -.93784769E+03  d E =-.937848E+03  mag=    73.0000
   7 F= -.93784920E+03 E0= -.93784920E+03  d E =-.937849E+03  mag=    73.0008
   8 F= -.93784879E+03 E0= -.93784879E+03  d E =-.937849E+03  mag=    72.9995
   9 F= -.93784964E+03 E0= -.93784964E+03  d E =-.937850E+03  mag=    73.0000
   1 F= -.93784977E+03 E0= -.93784977E+03  d E =-.346538E-33  mag=    73.0000

       N       E                     dE             d eps       ncg     rms          rms(c)
...
DAV:   4    -0.937850263358E+03    0.83707E-01   -0.18984E-01  3660   0.252E+00    0.105E+00
DAV:   5    -0.937851422373E+03   -0.11590E-02   -0.94225E-02  3315   0.916E-01    0.877E-01
DAV:   6    -0.937851824190E+03   -0.40182E-03   -0.16777E-02  3690   0.326E-01    0.576E-01
DAV:   7    -0.937850908094E+03    0.91610E-03   -0.30203E-03  3015   0.220E-01    0.439E-01
DAV:   8    -0.937849904598E+03    0.10035E-02   -0.39168E-03  3285   0.168E-01    0.187E-01
DAV:   9    -0.937849770522E+03    0.13408E-03   -0.14443E-03  2370   0.120E-01
   1 F= -.93784977E+03 E0= -.93784977E+03  d E =-.346538E-33  mag=    73.0000

  free  energy   TOTEN  =      -937.84977052 eV
  energy  without entropy=     -937.84977052  energy(sigma->0) =     -937.84977052
```

It has 1 electron more than the nominal charges would give. It started from the perfect crystal's positions, with the bonds round one or two ions bent to hold the extra charge, slightly shaken. In 11 steps F fell by 1.03 eV, E0 ended at −937.8498 eV, and the largest force ended at 0.030 eV/Å. The cell's moment is 73.00 μB, against 72.00 without the defect. The relaxation and the second sampling of k took 29 min of wall time on 60 CPU cores.

Its atoms are O 1 to 7, Na 8 to 15, Cl 16 to 79 and Cr 80 to 103. These are the relaxed atoms nearest to the defect, and any others that moved far, with the moments that VASP found in their spheres.

| Atom | From the defect (Å) | Offset x, y, z (Å) | Moved (Å) | Moment (μB) |
|---|---|---|---|---|
| Cr103 | 2.09 | 1.04 −0.65 −1.69 | 0.24 | 3.07 |
| Cr102 | 2.10 | 0.99 −0.58 1.76 | 0.25 | 3.09 |
| Na9 | 2.53 | −2.06 1.48 0.04 | 0.33 | 0.00 |
| Cl77 | 2.78 | 2.48 −1.25 0.06 | 0.10 | −0.04 |
| Cl26 | 3.02 | −0.81 0.42 2.88 | 0.11 | −0.03 |
| Cl41 | 3.04 | −0.71 0.33 −2.94 | 0.11 | −0.03 |
| Cl47 | 3.06 | −0.29 −2.55 1.66 | 0.06 | −0.03 |
| Cl62 | 3.07 | 1.94 1.57 1.79 | 0.06 | −0.03 |
| Cl44 | 3.08 | −0.21 −2.62 −1.61 | 0.06 | −0.02 |
| Cl48 | 3.13 | 2.06 1.46 −1.85 | 0.04 | −0.03 |
| Cl45 | 3.59 | −3.37 −1.22 0.06 | 0.08 | −0.03 |
| Cl28 | 3.80 | −0.85 3.35 −1.60 | 0.02 | −0.01 |
| Cl31 | 3.93 | −0.95 3.44 1.65 | 0.04 | −0.03 |
| Cr92 | 4.17 | 0.34 2.47 3.34 | 0.04 | 2.76 |

VASP's levels round the last filled one were these, in eV.

```
 spin component 1
 k-point     1 :       0.2300   -0.2720   -0.3750
  band No.  band energies     occupation
    472       2.4278      1.00000
    473       2.4670      1.00000
    474       2.5167      1.00000
    475       2.5390      1.00000
    476       2.6071      1.00000
    477       2.6418      1.00000
    478       3.1039      0.00000
    479       4.2871      0.00000
    480       4.3293      0.00000
    481       4.3548      0.00000
    482       4.3719      0.00000
    483       4.4218      0.00000
 spin component 2
 k-point     1 :       0.2300   -0.2720   -0.3750
  band No.  band energies     occupation
    399       1.2423      1.00000
    400       1.2637      1.00000
    401       1.3578      1.00000
    402       1.3814      1.00000
    403       1.4213      1.00000
    404       1.4438      1.00000
    405       4.9449      0.00000
    406       5.4195      0.00000
    407       5.4455      0.00000
    408       5.4788      0.00000
    409       5.5294      0.00000
    410       5.5619      0.00000
```

The mean potential at the atoms differs from the perfect cell's so that +0.014 eV is added to each, and the perfect cell's highest filled level, 2.559 eV, is taken away. The shares are from VASP's projections on the atoms.

| Spin | Band | Level (eV) | Filling | Atoms spanned | Largest shares |
|---|---|---|---|---|---|
| up | 477 | 0.10 | 1.00 | 8.1 | O2 23%, O3 19%, Cr101 9% |
| up | 478 | 0.56 | 0.00 | 3.3 | Cr103 39%, Cr102 37%, Cl72 7% |
| down | 404 | −1.10 | 1.00 | 4.4 | O2 44%, O3 16%, Cl52 5% |
| down | 405 | 2.40 | 0.00 | 3.5 | Cr102 38%, Cr103 37%, Cr98 9% |

VASP's potentials at the atoms were these, in eV.

```
       1 -74.7639       2 -74.5740       3 -74.5753       4 -74.6385       5 -74.7518
       6 -74.6221       7 -74.7799       8 -49.9161       9 -50.9731      10 -49.9416
      11 -50.1017      12 -49.9494      13 -50.0424      14 -50.0285      15 -49.9651
      16 -95.8706      17 -95.5946      18 -95.3947      19 -95.7699      20 -95.8609
      21 -95.8469      22 -95.6931      23 -95.8681      24 -95.4965      25 -95.9292
      26 -96.0911      27 -95.3404      28 -95.7407      29 -95.8071      30 -95.9298
      31 -96.0691      32 -95.7630      33 -95.5844      34 -95.4063      35 -95.7607
      36 -95.8771      37 -95.8355      38 -95.6714      39 -95.8601      40 -95.5024
      41 -96.1750      42 -95.8416      43 -95.3447      44 -95.8942      45 -95.8784
      46 -95.8248      47 -96.1957      48 -96.1814      49 -95.6904      50 -95.2846
      51 -95.8590      52 -95.7592      53 -95.6734      54 -95.8426      55 -95.7288
      56 -95.6322      57 -95.7568      58 -95.6665      59 -95.5127      60 -95.5198
      61 -95.8883      62 -96.2397      63 -95.8422      64 -95.9222      65 -95.7381
      66 -95.2904      67 -95.9055      68 -95.7921      69 -95.7115      70 -95.8791
      71 -95.7428      72 -96.0320      73 -95.7684      74 -95.6525      75 -95.8652
      76 -95.5130      77 -96.4211      78 -95.9881      79 -95.8427      80-159.1343
      81-158.7044      82-159.1983      83-158.8004      84-158.6281      85-158.6454
      86-159.1158      87-158.7024      88-159.2119      89-158.7973      90-158.6616
      91-158.6826      92-159.3390      93-158.5627      94-159.0704      95-158.6068
      96-158.7583      97-158.7724      98-159.3662      99-158.5533     100-159.0818
     101-158.6099     102-158.7046     103-158.7697
```

The point-charge model gives +0.273 eV for the images. Beyond 6.01 Å the 56 far atoms' potentials differ from the model's by +0.027 V, with a scatter of 0.039 V. So E_corr = 0.273 − (+1)(0.027) = +0.247 eV.

E_defect − E_perfect = −937.8498 − (−944.0088) = 6.159 eV.

With the second sampling of k the same atoms gave this.

```
   1 F= -.93784989E+03 E0= -.93784989E+03  d E =-.220828E-39  mag=    72.9993
```

There the difference is −937.8499 − (−944.0068) = 6.157 eV. The error bar is √(0.002² + 0.039² + 0.001²), which is rounded to 0.04 eV.

Against the pure elements, with E_F = 0, E_f = 6.159 + (0.247) + (−5.676) + (+1)(2.575) = 3.30 ± 0.04 eV. It becomes 3.30 + (−0.36) = 2.95 eV when O-rich and 3.30 + (−3.46) = −0.15 eV when O-poor.

##### Charge 0

VASP printed this energy after each step of the relaxation, in eV, and then these last iterations.

```
   1 F= -.93241882E+03 E0= -.93241882E+03  d E =-.115853E-53  mag=    74.0002
   1 F= -.93390205E+03 E0= -.93390205E+03  d E =-.933902E+03  mag=    73.9978
   2 F= -.93449587E+03 E0= -.93449587E+03  d E =-.934496E+03  mag=    74.0012
   3 F= -.93461076E+03 E0= -.93461076E+03  d E =-.934611E+03  mag=    73.9999
   4 F= -.93463052E+03 E0= -.93463052E+03  d E =-.934631E+03  mag=    73.9996
   5 F= -.93465344E+03 E0= -.93465344E+03  d E =-.934653E+03  mag=    74.0001
   6 F= -.93467269E+03 E0= -.93467269E+03  d E =-.934673E+03  mag=    73.9997
   7 F= -.93469102E+03 E0= -.93469102E+03  d E =-.934691E+03  mag=    74.0000
   8 F= -.93469635E+03 E0= -.93469635E+03  d E =-.934696E+03  mag=    73.9996
   9 F= -.93470896E+03 E0= -.93470896E+03  d E =-.934709E+03  mag=    74.0001
  10 F= -.93471285E+03 E0= -.93471285E+03  d E =-.934713E+03  mag=    73.9999
  11 F= -.93471529E+03 E0= -.93471529E+03  d E =-.934715E+03  mag=    73.9999
  12 F= -.93471534E+03 E0= -.93471534E+03  d E =-.934715E+03  mag=    74.0001
  13 F= -.93471717E+03 E0= -.93471717E+03  d E =-.934717E+03  mag=    74.0001
   1 F= -.93471764E+03 E0= -.93471764E+03  d E =-.227626E-42  mag=    74.0000

       N       E                     dE             d eps       ncg     rms          rms(c)
...
DAV:   5    -0.934720444652E+03   -0.45675E-02   -0.72757E-02  3135   0.753E-01    0.668E-01
DAV:   6    -0.934720777917E+03   -0.33326E-03   -0.10985E-02  3750   0.232E-01    0.507E-01
DAV:   7    -0.934719633286E+03    0.11446E-02   -0.13757E-03  2145   0.151E-01    0.334E-01
DAV:   8    -0.934718139392E+03    0.14939E-02   -0.34217E-03  3000   0.164E-01    0.146E-01
DAV:   9    -0.934717789132E+03    0.35026E-03   -0.17476E-03  2370   0.139E-01    0.117E-01
DAV:  10    -0.934717642725E+03    0.14641E-03   -0.34432E-04  1365   0.710E-02
   1 F= -.93471764E+03 E0= -.93471764E+03  d E =-.227626E-42  mag=    74.0000

  free  energy   TOTEN  =      -934.71764272 eV
  energy  without entropy=     -934.71764272  energy(sigma->0) =     -934.71764272
```

It has 2 electrons more than the nominal charges would give. It started from PET-MAD's structure, with the bonds round one or two ions bent to hold the extra charge, slightly shaken. In 15 steps F fell by 2.30 eV, E0 ended at −934.7176 eV, and the largest force ended at 0.056 eV/Å. The cell's moment is 74.00 μB, against 72.00 without the defect. The relaxation and the second sampling of k took 40 min of wall time on 60 CPU cores.

Its atoms are O 1 to 7, Na 8 to 15, Cl 16 to 79 and Cr 80 to 103. These are the relaxed atoms nearest to the defect, and any others that moved far, with the moments that VASP found in their spheres.

| Atom | From the defect (Å) | Offset x, y, z (Å) | Moved (Å) | Moment (μB) |
|---|---|---|---|---|
| Cr103 | 2.08 | 1.02 −0.60 −1.72 | 0.23 | 3.40 |
| Cr102 | 2.09 | 0.98 −0.52 1.77 | 0.26 | 3.39 |
| Na9 | 2.40 | −1.95 1.39 0.05 | 0.20 | 0.00 |
| Cl77 | 2.78 | 2.52 −1.19 0.06 | 0.12 | −0.02 |
| Cl47 | 3.05 | −0.29 −2.53 1.67 | 0.08 | −0.03 |
| Cl26 | 3.07 | −0.86 0.48 2.90 | 0.13 | −0.03 |
| Cl62 | 3.10 | 1.93 1.66 1.78 | 0.14 | −0.03 |
| Cl44 | 3.11 | −0.22 −2.63 −1.65 | 0.06 | −0.01 |
| Cl41 | 3.15 | −0.74 0.36 −3.05 | 0.07 | −0.02 |
| Cl48 | 3.21 | 2.07 1.53 −1.93 | 0.08 | −0.03 |
| Cl45 | 3.60 | −3.38 −1.24 0.06 | 0.07 | −0.03 |
| Cl28 | 3.82 | −0.86 3.35 −1.63 | 0.02 | −0.01 |
| Cl31 | 3.95 | −0.98 3.47 1.63 | 0.08 | −0.03 |
| Cr92 | 4.17 | 0.33 2.50 3.32 | 0.08 | 2.76 |

VASP's levels round the last filled one were these, in eV.

```
 spin component 1
 k-point     1 :       0.2300   -0.2720   -0.3750
  band No.  band energies     occupation
    473       2.4735      1.00000
    474       2.5069      1.00000
    475       2.5141      1.00000
    476       2.5422      1.00000
    477       2.5988      1.00000
    478       3.1796      1.00000
    479       4.3696      0.00000
    480       4.4087      0.00000
    481       4.4375      0.00000
    482       4.4511      0.00000
    483       4.4586      0.00000
    484       4.4615      0.00000
 spin component 2
 k-point     1 :       0.2300   -0.2720   -0.3750
  band No.  band energies     occupation
    399       1.2719      1.00000
    400       1.2837      1.00000
    401       1.2929      1.00000
    402       1.3050      1.00000
    403       1.3183      1.00000
    404       1.4083      1.00000
    405       5.4765      0.00000
    406       5.4914      0.00000
    407       5.5162      0.00000
    408       5.5421      0.00000
    409       5.5672      0.00000
    410       5.5875      0.00000
```

The mean potential at the atoms differs from the perfect cell's so that −0.025 eV is added to each, and the perfect cell's highest filled level, 2.559 eV, is taken away. The shares are from VASP's projections on the atoms.

| Spin | Band | Level (eV) | Filling | Atoms spanned | Largest shares |
|---|---|---|---|---|---|
| up | 478 | 0.60 | 1.00 | 3.3 | Cr102 39%, Cr103 37%, Cl75 8% |
| up | 479 | 1.79 | 0.00 | 9.5 | Cr80 25%, Cr94 14%, Cr92 9% |
| down | 404 | −1.18 | 1.00 | 2.7 | O7 60%, Cl20 7%, Cl72 7% |
| down | 405 | 2.89 | 0.00 | 5.3 | Cr86 24%, Cr94 23%, Cr80 21% |

E_defect − E_perfect = −934.7176 − (−944.0088) = 9.291 eV.

With the second sampling of k the same atoms gave this.

```
   1 F= -.93471588E+03 E0= -.93471588E+03  d E =-.837699E-68  mag=    73.9999
```

There the difference is −934.7159 − (−944.0068) = 9.291 eV. The error bar is √(0.000² + 0.001²), which is rounded to 0.01 eV.

Against the pure elements, with E_F = 0, E_f = 9.291 + (−5.676) = 3.62 ± 0.01 eV. It becomes 3.62 + (−0.36) = 3.26 eV when O-rich and 3.62 + (−3.46) = 0.16 eV when O-poor.

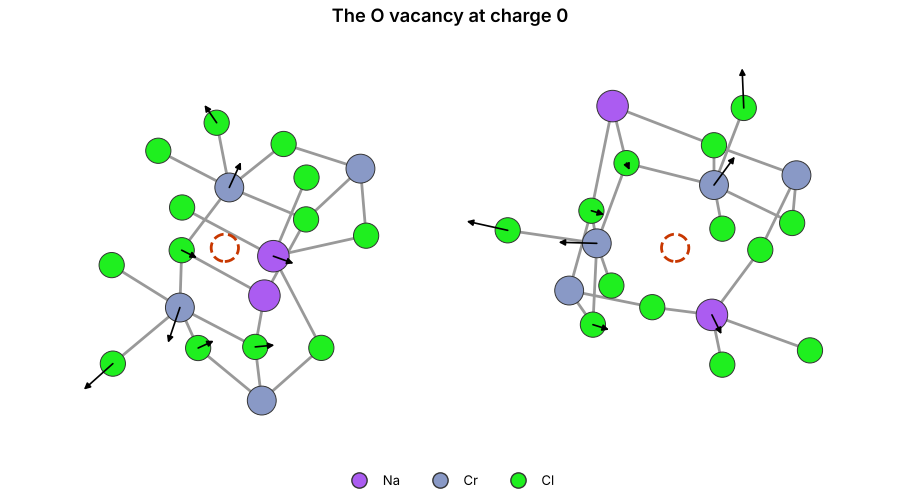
The relaxed atoms within 4.6 Å of the O vacancy at charge 0, in two views. The dashed ring is the site that was emptied. An arrow starts at an atom's new place and shows the move that brought it there, 4 times enlarged, where that is over 0.1 Å.

##### Charge −1

VASP printed this energy after each step of the relaxation, in eV, and then these last iterations.

```
   1 F= -.92951170E+03 E0= -.92951123E+03  d E =-.940577E-03  mag=    74.9997
   1 F= -.92927994E+03 E0= -.92927967E+03  d E =-.558317E-03  mag=    63.0000
   1 F= -.93033680E+03 E0= -.93033659E+03  d E =-.411232E-03  mag=    61.0003
   1 F= -.93055406E+03 E0= -.93055406E+03  d E =-.321132E-11  mag=    60.9975
   1 F= -.93063104E+03 E0= -.93063104E+03  d E =-.327448E-10  mag=    61.0012
   1 F= -.93064348E+03 E0= -.93064348E+03  d E =-.234428E-12  mag=    61.0000
   1 F= -.93064868E+03 E0= -.93064868E+03  d E =-.468626E-16  mag=    60.9994
   1 F= -.93065319E+03 E0= -.93065319E+03  d E =-.115386E-17  mag=    61.0000
   1 F= -.93064216E+03 E0= -.93064216E+03  d E =-.592559E-15  mag=    61.0009
   1 F= -.93065624E+03 E0= -.93065624E+03  d E =-.100593E-15  mag=    61.0010
   1 F= -.93062050E+03 E0= -.93062050E+03  d E =-.553163E-19  mag=    61.0016
   1 F= -.93065674E+03 E0= -.93065674E+03  d E =-.683067E-13  mag=    61.0003
   1 F= -.93065898E+03 E0= -.93065898E+03  d E =-.286783E-17  mag=    61.0000

       N       E                     dE             d eps       ncg     rms          rms(c)
...
DAV:  11    -0.930663438112E+03   -0.77474E-03   -0.11960E-02  2625   0.195E-01    0.454E-01
DAV:  12    -0.930661808301E+03    0.16298E-02   -0.18701E-03  2295   0.146E-01    0.380E-01
DAV:  13    -0.930658763518E+03    0.30448E-02   -0.69365E-03  2985   0.367E-01    0.259E-01
DAV:  14    -0.930658618527E+03    0.14499E-03   -0.79418E-03  3000   0.237E-01    0.263E-01
DAV:  15    -0.930658944521E+03   -0.32599E-03   -0.38765E-03  2445   0.140E-01    0.112E-01
DAV:  16    -0.930658981311E+03   -0.36790E-04   -0.33781E-04  1365   0.696E-02
   1 F= -.93065898E+03 E0= -.93065898E+03  d E =-.286783E-17  mag=    61.0000

  free  energy   TOTEN  =      -930.65898131 eV
  energy  without entropy=     -930.65898131  energy(sigma->0) =     -930.65898131
```

It has 3 electrons more than the nominal charges would give. It started from the perfect crystal's positions, with the bonds round one or two ions bent to hold the extra charge, slightly shaken. In 13 steps F fell by 1.15 eV, E0 ended at −930.6590 eV, and the largest force ended at 0.035 eV/Å. The cell's moment is 61.00 μB, against 72.00 without the defect. The relaxation and the second sampling of k took 83 min of wall time on 60 CPU cores.

Its atoms are O 1 to 7, Na 8 to 15, Cl 16 to 79 and Cr 80 to 103. These are the relaxed atoms nearest to the defect, and any others that moved far, with the moments that VASP found in their spheres.

| Atom | From the defect (Å) | Offset x, y, z (Å) | Moved (Å) | Moment (μB) |
|---|---|---|---|---|
| Cr102 | 2.00 | 1.02 −0.54 1.64 | 0.17 | −3.35 |
| Cr103 | 2.03 | 1.03 −0.62 −1.63 | 0.19 | 3.36 |
| Na9 | 2.28 | −1.82 1.37 0.14 | 0.15 | 0.00 |
| Cl26 | 2.87 | −0.87 0.42 2.71 | 0.31 | 0.01 |
| Cl77 | 2.90 | 2.58 −1.32 0.01 | 0.07 | 0.00 |
| Cl62 | 3.02 | 2.05 1.56 1.58 | 0.27 | 0.04 |
| Cl47 | 3.06 | −0.27 −2.57 1.63 | 0.08 | 0.00 |
| Cl41 | 3.08 | −0.73 0.36 −2.97 | 0.08 | −0.03 |
| Cl44 | 3.11 | −0.22 −2.64 −1.63 | 0.06 | −0.02 |
| Cl48 | 3.22 | 2.09 1.50 −1.93 | 0.08 | −0.03 |
| Cl45 | 3.61 | −3.39 −1.24 0.08 | 0.06 | −0.03 |
| Cl28 | 3.81 | −0.84 3.35 −1.60 | 0.02 | −0.01 |
| Cl31 | 4.04 | −1.05 3.54 1.63 | 0.18 | −0.03 |
| Cr92 | 4.16 | 0.30 2.51 3.31 | 0.10 | 3.43 |

On the way, 2 of the magnetic ions' moments turned over, so this energy also has that change of spin order in it.

VASP's levels round the last filled one were these, in eV.

```
 spin component 1
 k-point     1 :       0.2300   -0.2720   -0.3750
  band No.  band energies     occupation
    467       2.4801      1.00000
    468       2.5593      1.00000
    469       2.6077      1.00000
    470       2.7573      1.00000
    471       2.8211      1.00000
    472       4.0354      1.00000
    473       4.2821      0.00000
    474       4.3418      0.00000
    475       4.3577      0.00000
    476       4.3932      0.00000
    477       4.4184      0.00000
    478       4.4375      0.00000
 spin component 2
 k-point     1 :       0.2300   -0.2720   -0.3750
  band No.  band energies     occupation
    406       1.4227      1.00000
    407       1.4559      1.00000
    408       1.7025      1.00000
    409       2.1002      1.00000
    410       2.2439      1.00000
    411       2.9767      1.00000
    412       4.3338      0.00000
    413       4.4059      0.00000
    414       5.3930      0.00000
    415       5.4577      0.00000
    416       5.5294      0.00000
    417       5.5860      0.00000
```

The mean potential at the atoms differs from the perfect cell's so that −0.055 eV is added to each, and the perfect cell's highest filled level, 2.559 eV, is taken away. The shares are from VASP's projections on the atoms.

| Spin | Band | Level (eV) | Filling | Atoms spanned | Largest shares |
|---|---|---|---|---|---|
| up | 470 | 0.14 | 1.00 | 2.2 | Cr103 65%, Cl72 15%, Cr92 7% |
| up | 471 | 0.21 | 1.00 | 1.7 | Cr92 77%, Cl59 8%, Cr103 4% |
| up | 472 | 1.42 | 1.00 | 1.8 | Cr92 74%, Cl21 9%, Cl62 7% |
| up | 473 | 1.67 | 0.00 | 3.4 | Cr94 49%, Cr80 21%, Cl38 5% |
| down | 411 | 0.36 | 1.00 | 1.7 | Cr102 74%, Cl75 14%, Cl26 3% |
| down | 412 | 1.72 | 0.00 | 1.7 | Cr100 75%, Cl22 8%, Cl68 7% |

VASP's potentials at the atoms were these, in eV.

```
       1 -74.5617       2 -74.8693       3 -74.8682       4 -74.8618       5 -74.7252
       6 -74.8306       7 -74.7009       8 -50.1573       9 -50.9413      10 -50.2084
      11 -50.0623      12 -50.1227      13 -49.8494      14 -50.1317      15 -50.1566
      16 -96.0571      17 -95.8713      18 -95.3332      19 -96.0620      20 -95.7363
      21 -94.7165      22 -95.9115      23 -95.9062      24 -95.7635      25 -95.8582
      26 -95.1761      27 -95.5400      28 -95.6972      29 -95.9851      30 -96.0495
      31 -95.4370      32 -96.0241      33 -95.9022      34 -95.4032      35 -96.0770
      36 -95.9284      37 -95.7382      38 -95.9560      39 -95.8778      40 -95.7742
      41 -95.9607      42 -95.5856      43 -95.5623      44 -95.5607      45 -96.0714
      46 -96.0306      47 -95.6793      48 -95.8579      49 -95.6227      50 -95.5901
      51 -95.7492      52 -96.0766      53 -95.9278      54 -95.2070      55 -96.0191
      56 -95.6422      57 -96.0293      58 -95.8327      59 -94.7536      60 -95.7492
      61 -95.7717      62 -94.8858      63 -96.0002      64 -95.9078      65 -95.7326
      66 -95.5849      67 -95.9000      68 -96.0675      69 -95.9375      70 -95.7272
      71 -96.0167      72 -95.3099      73 -96.0077      74 -95.8646      75 -95.0034
      76 -95.7459      77 -95.4649      78 -95.7612      79 -96.0340      80-159.3195
      81-158.6913      82-158.8495      83-158.7387      84-158.8150      85-158.8467
      86-159.3194      87-158.6532      88-159.1424      89-158.6959      90-158.8387
      91-158.8940      92-155.9478      93-158.8554      94-159.3655      95-158.8824
      96-158.4975      97-158.6458      98-159.0484      99-158.8481     100-159.3540
     101-158.8879     102-156.6657     103-156.9828
```

Cr92, 4.2 Å away, lies 3.1 V from the far atoms' median, and its moment has gone from 2.76 to 3.43 μB, so it holds a carrier. So the alignment leaves out Cl21.

The point-charge model gives +0.273 eV for the images. Beyond 6.01 Å the 56 remaining far atoms' potentials differ from the model's by −0.020 V, with a scatter of 0.104 V. So E_corr = 0.273 − (−1)(−0.020) = +0.253 eV.

E_defect − E_perfect = −930.6590 − (−944.0088) = 13.350 eV.

With the second sampling of k the same atoms gave this.

```
   1 F= -.93065859E+03 E0= -.93065859E+03  d E =-.461651E-15  mag=    61.0000
```

There the difference is −930.6586 − (−944.0068) = 13.348 eV. The error bar is √(0.002² + 0.104² + 0.002²), which is rounded to 0.11 eV.

Against the pure elements, with E_F = 0, E_f = 13.350 + (0.253) + (−5.676) + (−1)(2.575) = 5.35 ± 0.11 eV. It becomes 5.35 + (−0.36) = 5.00 eV when O-rich and 5.35 + (−3.46) = 1.89 eV when O-poor.

##### Its transition levels

Its lowest states cross where E_F = (3.62 − (3.30))/1 = 0.31 eV, from +1 to 0 and E_F = (5.35 − (3.62))/1 = 1.74 eV, from 0 to −1.

#### The O interstitial, from void 1

##### Charge +1

VASP printed this energy after each step of the relaxation, in eV, and then these last iterations.

```
   1 F= -.94942515E+03 E0= -.94942123E+03  d E =-.785081E-02  mag=    69.0002
   1 F= -.95028453E+03 E0= -.95028052E+03  d E =-.950285E+03  mag=    69.0000
   2 F= -.95034549E+03 E0= -.95034147E+03  d E =-.950345E+03  mag=    69.0000
   3 F= -.95036593E+03 E0= -.95036192E+03  d E =-.950366E+03  mag=    69.0000
   4 F= -.95037645E+03 E0= -.95037236E+03  d E =-.950376E+03  mag=    69.0000
   5 F= -.95038092E+03 E0= -.95037684E+03  d E =-.950381E+03  mag=    69.0000
   6 F= -.95038306E+03 E0= -.95037901E+03  d E =-.950383E+03  mag=    69.0000
   7 F= -.95038246E+03 E0= -.95037845E+03  d E =-.950382E+03  mag=    69.0000
   8 F= -.95038468E+03 E0= -.95038064E+03  d E =-.950385E+03  mag=    69.0000
   9 F= -.95038490E+03 E0= -.95038086E+03  d E =-.950385E+03  mag=    69.0000
  10 F= -.95038582E+03 E0= -.95038179E+03  d E =-.950386E+03  mag=    69.0000
  11 F= -.95038571E+03 E0= -.95038166E+03  d E =-.950386E+03  mag=    69.0000
  12 F= -.95038638E+03 E0= -.95038234E+03  d E =-.950386E+03  mag=    69.0000
   1 F= -.95038674E+03 E0= -.95038272E+03  d E =-.803163E-02  mag=    69.0000

       N       E                     dE             d eps       ncg     rms          rms(c)
...
DAV:  10    -0.950383421459E+03   -0.39262E-03   -0.17350E-02  3435   0.284E-01    0.146E+00
DAV:  11    -0.950385779069E+03   -0.23576E-02   -0.77192E-03  3180   0.209E-01    0.171E+00
DAV:  12    -0.950382301015E+03    0.34781E-02   -0.14008E-02  3225   0.240E-01    0.714E-01
DAV:  13    -0.950385816433E+03   -0.35154E-02   -0.84410E-03  3195   0.194E-01    0.646E-01
DAV:  14    -0.950386605327E+03   -0.78889E-03   -0.30681E-03  2145   0.140E-01    0.262E-01
DAV:  15    -0.950386738700E+03   -0.13337E-03   -0.51754E-04  1545   0.101E-01
   1 F= -.95038674E+03 E0= -.95038272E+03  d E =-.803163E-02  mag=    69.0000

  free  energy   TOTEN  =      -950.38673870 eV
  energy  without entropy=     -950.37870707  energy(sigma->0) =     -950.38272289
```

It started from PET-MAD's structure, with the bonds round one or two ions bent to hold the extra charge, slightly shaken. In 14 steps F fell by 0.96 eV, E0 ended at −950.3827 eV, and the largest force ended at 0.045 eV/Å. The cell's moment is 69.00 μB, against 72.00 without the defect. The relaxation and the second sampling of k took 63 min of wall time on 60 CPU cores.

Its atoms are O 1 to 9, Na 10 to 17, Cl 18 to 81 and Cr 82 to 105. These are the relaxed atoms nearest to the defect, and any others that moved far, with the moments that VASP found in their spheres.

| Atom | From the defect (Å) | Offset x, y, z (Å) | Moved (Å) | Moment (μB) |
|---|---|---|---|---|
| O9 (the defect's) | 0.00 | 0.00 0.00 0.00 |  | −0.64 |
| Cr89 | 1.66 | 1.23 −0.05 1.12 | 0.27 | 2.00 |
| Cl36 | 2.24 | −0.46 1.69 −1.39 | 0.89 | −0.24 |
| Cl22 | 2.64 | 0.45 −2.30 1.21 | 0.70 | −0.05 |
| Cl41 | 2.84 | −0.46 0.88 2.66 | 0.15 | −0.04 |
| Cl51 | 3.07 | 2.94 −0.83 −0.24 | 0.19 | −0.04 |
| Cl69 | 3.11 | 2.14 2.09 0.84 | 0.37 | −0.03 |
| Cl23 | 3.12 | 0.57 −1.94 −2.38 | 0.19 | −0.04 |
| Cl19 | 3.20 | −3.10 −0.72 −0.37 | 0.02 | −0.04 |
| O8 | 3.45 | 2.11 −0.30 2.71 | 0.10 | 0.01 |
| Cr84 | 3.48 | 1.83 −2.90 −0.63 | 0.20 | 2.76 |
| Cr90 | 3.54 | 1.01 3.29 −0.86 | 0.20 | 2.73 |
| Na10 | 3.56 | −2.02 −1.52 2.51 | 0.09 | 0.00 |
| Cl38 | 4.23 | −0.51 4.13 0.77 | 0.05 | −0.03 |
| Cl39 | 5.16 | 0.04 4.42 −2.67 | 0.36 | −0.05 |

VASP's levels round the last filled one were these, in eV.

```
 spin component 1
 k-point     1 :       0.2300   -0.2720   -0.3750
  band No.  band energies     occupation
    476       2.3912      1.00000
    477       2.4093      1.00000
    478       2.4120      1.00000
    479       2.4405      0.99996
    480       2.4689      0.97475
    481       2.4824      0.84088
    482       2.5093      0.18441
    483       3.5308      0.00000
    484       4.1836      0.00000
    485       4.3819      0.00000
    486       4.4281      0.00000
    487       4.4638      0.00000
 spin component 2
 k-point     1 :       0.2300   -0.2720   -0.3750
  band No.  band energies     occupation
    407       1.0753      1.00000
    408       1.0862      1.00000
    409       1.1142      1.00000
    410       1.1486      1.00000
    411       1.2380      1.00000
    412       2.1176      1.00000
    413       5.1382      0.00000
    414       5.2298      0.00000
    415       5.4263      0.00000
    416       5.5554      0.00000
    417       5.5681      0.00000
    418       5.5868      0.00000
```

The mean potential at the atoms differs from the perfect cell's so that +0.038 eV is added to each, and the perfect cell's highest filled level, 2.559 eV, is taken away. The shares are from VASP's projections on the atoms.

| Spin | Band | Level (eV) | Filling | Atoms spanned | Largest shares |
|---|---|---|---|---|---|
| up | 481 | −0.04 | 0.84 | 15.2 | O6 13%, O1 13%, O7 8% |
| up | 482 | −0.01 | 0.18 | 21.1 | O7 8%, O4 8%, O2 7% |
| up | 483 | 1.01 | 0.00 | 2.9 | Cr89 48%, O9 33%, O8 5% |
| up | 484 | 1.66 | 0.00 | 2.4 | Cr89 63%, Cl51 7%, O9 7% |
| down | 412 | −0.40 | 1.00 | 3.6 | Cl36 47%, O9 20%, Cl39 12% |
| down | 413 | 2.62 | 0.00 | 1.5 | Cr89 80%, Cr84 10% |

The orbital that holds the hole, or part of it, spans 15.2 atoms and lies near the valence band's edge, so the hole has gone to the band. From this start the defect doesn't localise that carrier, so this isn't counted as a charge state of its own. The carrier is taken as free, which leaves out any weaker binding.

##### Charge 0

VASP printed this energy after each step of the relaxation, in eV, and then these last iterations.

```
   1 F= -.94697872E+03 E0= -.94697872E+03  d E =-.478974E-29  mag=    69.9980
   1 F= -.94769111E+03 E0= -.94769111E+03  d E =-.947691E+03  mag=    70.0000
   2 F= -.94779262E+03 E0= -.94779262E+03  d E =-.947793E+03  mag=    70.0000
   3 F= -.94781675E+03 E0= -.94781675E+03  d E =-.947817E+03  mag=    70.0000
   4 F= -.94782618E+03 E0= -.94782618E+03  d E =-.947826E+03  mag=    70.0002
   5 F= -.94783032E+03 E0= -.94783032E+03  d E =-.947830E+03  mag=    69.9999
   6 F= -.94783162E+03 E0= -.94783162E+03  d E =-.947832E+03  mag=    70.0002
   7 F= -.94783114E+03 E0= -.94783114E+03  d E =-.947831E+03  mag=    70.0000
   8 F= -.94783308E+03 E0= -.94783308E+03  d E =-.947833E+03  mag=    70.0000
   9 F= -.94783035E+03 E0= -.94783035E+03  d E =-.947830E+03  mag=    70.0000
  10 F= -.94783531E+03 E0= -.94783531E+03  d E =-.947835E+03  mag=    70.0000
   1 F= -.94783590E+03 E0= -.94783590E+03  d E =-.324145E-30  mag=    70.0000
   1 F= -.94783605E+03 E0= -.94783605E+03  d E =-.111513E-29  mag=    70.0000

       N       E                     dE             d eps       ncg     rms          rms(c)
...
DAV:   8    -0.947838958899E+03    0.52185E-02   -0.61046E-03  2865   0.262E-01    0.253E-01
DAV:   9    -0.947837466344E+03    0.14926E-02   -0.58068E-03  2775   0.194E-01    0.186E-01
DAV:  10    -0.947837040255E+03    0.42609E-03   -0.23443E-03  2655   0.113E-01    0.174E-01
DAV:  11    -0.947836732985E+03    0.30727E-03   -0.20515E-04  1395   0.699E-02    0.122E-01
DAV:  12    -0.947836163060E+03    0.56992E-03   -0.15852E-03  1995   0.136E-01    0.766E-02
DAV:  13    -0.947836054816E+03    0.10824E-03   -0.11024E-03  1905   0.947E-02
   1 F= -.94783605E+03 E0= -.94783605E+03  d E =-.111513E-29  mag=    70.0000

  free  energy   TOTEN  =      -947.83605482 eV
  energy  without entropy=     -947.83605482  energy(sigma->0) =     -947.83605482
```

It has 2 holes more than the nominal charges would give. It started from PET-MAD's structure, slightly shaken. In 13 steps F fell by 0.86 eV, E0 ended at −947.8361 eV, and the largest force ended at 0.052 eV/Å. The cell's moment is 70.00 μB, against 72.00 without the defect. The relaxation and the second sampling of k took 34 min of wall time on 60 CPU cores.

Its atoms are O 1 to 9, Na 10 to 17, Cl 18 to 81 and Cr 82 to 105. These are the relaxed atoms nearest to the defect, and any others that moved far, with the moments that VASP found in their spheres.

| Atom | From the defect (Å) | Offset x, y, z (Å) | Moved (Å) | Moment (μB) |
|---|---|---|---|---|
| O9 (the defect's) | 0.00 | 0.00 0.00 0.00 |  | −0.64 |
| Cr89 | 1.66 | 1.23 −0.05 1.12 | 0.27 | 1.99 |
| Cl36 | 2.25 | −0.46 1.69 −1.40 | 0.90 | −0.23 |
| Cl22 | 2.64 | 0.44 −2.30 1.21 | 0.70 | −0.05 |
| Cl41 | 2.83 | −0.45 0.87 2.65 | 0.15 | −0.04 |
| Cl51 | 3.06 | 2.94 −0.83 −0.24 | 0.19 | −0.04 |
| Cl69 | 3.10 | 2.14 2.09 0.83 | 0.37 | −0.03 |
| Cl23 | 3.12 | 0.57 −1.93 −2.38 | 0.18 | −0.04 |
| Cl19 | 3.21 | −3.10 −0.72 −0.38 | 0.02 | −0.04 |
| O8 | 3.45 | 2.12 −0.30 2.71 | 0.10 | 0.02 |
| Cr84 | 3.48 | 1.82 −2.90 −0.63 | 0.20 | 2.76 |
| Cr90 | 3.55 | 1.00 3.29 −0.87 | 0.20 | 2.73 |
| Na10 | 3.59 | −2.05 −1.54 2.52 | 0.06 | 0.00 |
| Cl38 | 4.23 | −0.52 4.13 0.75 | 0.06 | −0.03 |
| Cl39 | 5.17 | 0.04 4.42 −2.68 | 0.37 | −0.05 |

VASP's levels round the last filled one were these, in eV.

```
 spin component 1
 k-point     1 :       0.2300   -0.2720   -0.3750
  band No.  band energies     occupation
    477       2.4920      1.00000
    478       2.4976      1.00000
    479       2.5120      1.00000
    480       2.5398      1.00000
    481       2.5630      1.00000
    482       2.5860      1.00000
    483       3.4927      0.00000
    484       4.1476      0.00000
    485       4.3314      0.00000
    486       4.4038      0.00000
    487       4.4448      0.00000
    488       4.4687      0.00000
 spin component 2
 k-point     1 :       0.2300   -0.2720   -0.3750
  band No.  band energies     occupation
    407       1.3365      1.00000
    408       1.3457      1.00000
    409       1.3566      1.00000
    410       1.3670      1.00000
    411       1.3852      1.00000
    412       2.0689      1.00000
    413       5.0916      0.00000
    414       5.1899      0.00000
    415       5.3883      0.00000
    416       5.5355      0.00000
    417       5.5376      0.00000
    418       5.5765      0.00000
```

The mean potential at the atoms differs from the perfect cell's so that −0.010 eV is added to each, and the perfect cell's highest filled level, 2.559 eV, is taken away. The shares are from VASP's projections on the atoms.

| Spin | Band | Level (eV) | Filling | Atoms spanned | Largest shares |
|---|---|---|---|---|---|
| up | 482 | 0.02 | 1.00 | 17.6 | O4 13%, O5 9%, O7 7% |
| up | 483 | 0.92 | 0.00 | 2.9 | Cr89 48%, O9 33%, O8 6% |
| up | 484 | 1.58 | 0.00 | 2.4 | Cr89 63%, O9 8%, Cl51 7% |
| down | 412 | −0.50 | 1.00 | 3.6 | Cl36 47%, O9 20%, Cl39 12% |
| down | 413 | 2.52 | 0.00 | 1.5 | Cr89 80%, Cr84 10% |

E_defect − E_perfect = −947.8361 − (−944.0088) = −3.827 eV.

With the second sampling of k the same atoms gave this.

```
   1 F= -.94783402E+03 E0= -.94783402E+03  d E =-.266781E-34  mag=    70.0005
```

There the difference is −947.8340 − (−944.0068) = −3.827 eV. The error bar is √(0.000² + 0.002²), which is rounded to 0.01 eV.

Against the pure elements, with E_F = 0, E_f = −3.827 − (−5.676) = 1.85 ± 0.01 eV. It becomes 1.85 − (−0.36) = 2.20 eV when O-rich and 1.85 − (−3.46) = 5.31 eV when O-poor.

##### Charge 0, another start, from void 7

VASP printed this energy after each step of the relaxation, in eV, and then these last iterations.

```
   1 F= -.94688022E+03 E0= -.94688022E+03  d E =-.473834E-32  mag=    73.9988
   1 F= -.94696113E+03 E0= -.94696113E+03  d E =-.946961E+03  mag=    73.9995
   2 F= -.94698451E+03 E0= -.94698451E+03  d E =-.946985E+03  mag=    73.9998
   3 F= -.94699298E+03 E0= -.94699298E+03  d E =-.946993E+03  mag=    74.0004
   4 F= -.94699679E+03 E0= -.94699679E+03  d E =-.946997E+03  mag=    74.0001
   5 F= -.94699966E+03 E0= -.94699966E+03  d E =-.947000E+03  mag=    73.9999
   6 F= -.94700200E+03 E0= -.94700200E+03  d E =-.947002E+03  mag=    74.0001
   7 F= -.94700327E+03 E0= -.94700327E+03  d E =-.947003E+03  mag=    73.9999
   8 F= -.94700585E+03 E0= -.94700585E+03  d E =-.947006E+03  mag=    73.9999
   9 F= -.94700664E+03 E0= -.94700664E+03  d E =-.947007E+03  mag=    73.9999
  10 F= -.94700780E+03 E0= -.94700780E+03  d E =-.947008E+03  mag=    74.0002
  11 F= -.94700664E+03 E0= -.94700664E+03  d E =-.947007E+03  mag=    73.9999
  12 F= -.94700802E+03 E0= -.94700802E+03  d E =-.947008E+03  mag=    74.0000
  13 F= -.94700787E+03 E0= -.94700787E+03  d E =-.947008E+03  mag=    73.9998
   1 F= -.94700877E+03 E0= -.94700877E+03  d E =-.193344E-33  mag=    74.0000

       N       E                     dE             d eps       ncg     rms          rms(c)
...
DAV:   4    -0.947005499340E+03    0.39543E-01   -0.13580E-01  3570   0.214E+00    0.569E-01
DAV:   5    -0.947009889980E+03   -0.43906E-02   -0.63443E-02  3195   0.701E-01    0.527E-01
DAV:   6    -0.947010380297E+03   -0.49032E-03   -0.88792E-03  3600   0.203E-01    0.411E-01
DAV:   7    -0.947009853845E+03    0.52645E-03   -0.77758E-04  1830   0.110E-01    0.296E-01
DAV:   8    -0.947008938923E+03    0.91492E-03   -0.24167E-03  2640   0.140E-01    0.136E-01
DAV:   9    -0.947008765542E+03    0.17338E-03   -0.98888E-04  1860   0.108E-01
   1 F= -.94700877E+03 E0= -.94700877E+03  d E =-.193344E-33  mag=    74.0000

  free  energy   TOTEN  =      -947.00876554 eV
  energy  without entropy=     -947.00876554  energy(sigma->0) =     -947.00876554
```

It has 2 holes more than the nominal charges would give. It started from PET-OMat's structure, slightly shaken. In 15 steps F fell by 0.13 eV, E0 ended at −947.0088 eV, and the largest force ended at 0.032 eV/Å. The cell's moment is 74.00 μB, against 72.00 without the defect. The relaxation and the second sampling of k took 39 min of wall time on 60 CPU cores.

Its atoms are O 1 to 9, Na 10 to 17, Cl 18 to 81 and Cr 82 to 105. These are the relaxed atoms nearest to the defect, and any others that moved far, with the moments that VASP found in their spheres.

| Atom | From the defect (Å) | Offset x, y, z (Å) | Moved (Å) | Moment (μB) |
|---|---|---|---|---|
| O9 (the defect's) | 0.00 | 0.00 0.00 0.00 |  | 1.37 |
| Na10 | 2.25 | −0.10 −1.80 −1.34 | 0.20 | 0.00 |
| O4 | 2.27 | −1.91 −0.42 −1.14 | 0.08 | 0.18 |
| Cl41 | 2.48 | 1.76 1.09 −1.37 | 0.30 | 0.05 |
| Cl34 | 2.53 | −1.34 −0.65 2.05 | 0.27 | 0.05 |
| Cr97 | 2.86 | −2.83 0.23 0.35 | 0.08 | 2.71 |
| Cl27 | 2.88 | 2.12 −1.86 0.62 | 0.09 | −0.02 |
| Cl42 | 2.94 | −1.74 2.34 0.42 | 0.15 | −0.01 |
| Cl46 | 3.04 | 1.93 1.15 2.04 | 0.06 | 0.00 |
| Cr91 | 3.29 | 3.27 0.22 0.24 | 0.09 | 2.71 |
| Cl37 | 3.85 | −1.51 2.15 −2.82 | 0.05 | −0.03 |
| Cl26 | 3.86 | −1.06 −3.68 0.46 | 0.07 | −0.01 |
| Cr95 | 3.87 | −2.75 0.12 −2.73 | 0.03 | 2.74 |
| Na13 | 3.91 | 0.94 −0.93 3.69 | 0.07 | 0.00 |

VASP's levels round the last filled one were these, in eV.

```
 spin component 1
 k-point     1 :       0.2300   -0.2720   -0.3750
  band No.  band energies     occupation
    479       2.4943      1.00000
    480       2.5057      1.00000
    481       2.5224      1.00000
    482       2.5557      1.00000
    483       2.5622      1.00000
    484       2.5959      1.00000
    485       4.3815      0.00000
    486       4.4162      0.00000
    487       4.4499      0.00000
    488       4.4595      0.00000
    489       4.4690      0.00000
    490       4.4819      0.00000
 spin component 2
 k-point     1 :       0.2300   -0.2720   -0.3750
  band No.  band energies     occupation
    405       1.3426      1.00000
    406       1.3538      1.00000
    407       1.3679      1.00000
    408       1.3779      1.00000
    409       1.3950      1.00000
    410       1.9014      1.00000
    411       4.1608      0.00000
    412       4.3220      0.00000
    413       5.4923      0.00000
    414       5.5204      0.00000
    415       5.5325      0.00000
    416       5.5563      0.00000
```

The mean potential at the atoms differs from the perfect cell's so that −0.026 eV is added to each, and the perfect cell's highest filled level, 2.559 eV, is taken away. The shares are from VASP's projections on the atoms.

| Spin | Band | Level (eV) | Filling | Atoms spanned | Largest shares |
|---|---|---|---|---|---|
| up | 484 | 0.01 | 1.00 | 13.3 | O8 16%, O1 13%, O3 8% |
| up | 485 | 1.80 | 0.00 | 9.5 | Cr102 27%, Cr96 10%, Cr88 8% |
| down | 410 | −0.68 | 1.00 | 1.7 | O9 76%, Cl42 7%, Cl27 4% |
| down | 411 | 1.58 | 0.00 | 1.7 | O9 75%, O4 10%, Cr95 5% |

E_defect − E_perfect = −947.0088 − (−944.0088) = −3.000 eV.

With the second sampling of k the same atoms gave this.

```
   1 F= -.94700649E+03 E0= -.94700649E+03  d E =-.303305E-11  mag=    74.0004
```

There the difference is −947.0065 − (−944.0068) = −3.000 eV. The error bar is √(0.000² + 0.001²), which is rounded to 0.01 eV.

Against the pure elements, with E_F = 0, E_f = −3.000 − (−5.676) = 2.68 ± 0.01 eV. It becomes 2.68 − (−0.36) = 3.03 eV when O-rich and 2.68 − (−3.46) = 6.13 eV when O-poor. The first start shown for this charge has a formation energy lower by 0.827 eV, and that one counts.

##### Charge −1

VASP printed this energy after each step of the relaxation, in eV, and then these last iterations.

```
   1 F= -.94371491E+03 E0= -.94371491E+03  d E =-.119986E-29  mag=    71.0005
   1 F= -.94418782E+03 E0= -.94418782E+03  d E =-.944188E+03  mag=    71.0025
   2 F= -.94425650E+03 E0= -.94425650E+03  d E =-.944257E+03  mag=    71.0000
   3 F= -.94429373E+03 E0= -.94429373E+03  d E =-.944294E+03  mag=    70.9999
   4 F= -.94431315E+03 E0= -.94431315E+03  d E =-.944313E+03  mag=    70.9999
   5 F= -.94432309E+03 E0= -.94432309E+03  d E =-.944323E+03  mag=    71.0003
   6 F= -.94432919E+03 E0= -.94432919E+03  d E =-.944329E+03  mag=    70.9999
   7 F= -.94433439E+03 E0= -.94433439E+03  d E =-.944334E+03  mag=    71.0000
   8 F= -.94433798E+03 E0= -.94433798E+03  d E =-.944338E+03  mag=    71.0000
   9 F= -.94434102E+03 E0= -.94434102E+03  d E =-.944341E+03  mag=    71.0001
  10 F= -.94434003E+03 E0= -.94434003E+03  d E =-.944340E+03  mag=    71.0000
  11 F= -.94434623E+03 E0= -.94434623E+03  d E =-.944346E+03  mag=    71.0000
  12 F= -.94434944E+03 E0= -.94434944E+03  d E =-.944349E+03  mag=    70.9999
  13 F= -.94435288E+03 E0= -.94435288E+03  d E =-.944353E+03  mag=    70.9999
  14 F= -.94435840E+03 E0= -.94435840E+03  d E =-.944358E+03  mag=    71.0000
  15 F= -.94436323E+03 E0= -.94436323E+03  d E =-.944363E+03  mag=    71.0001
  16 F= -.94437688E+03 E0= -.94437688E+03  d E =-.944377E+03  mag=    71.0000
  17 F= -.94437820E+03 E0= -.94437820E+03  d E =-.944378E+03  mag=    71.0000
  18 F= -.94439133E+03 E0= -.94439133E+03  d E =-.944391E+03  mag=    71.0000
  19 F= -.94439614E+03 E0= -.94439614E+03  d E =-.944396E+03  mag=    71.0000
   1 F= -.94439872E+03 E0= -.94439872E+03  d E =-.783755E-90  mag=    71.0000
   1 F= -.94439360E+03 E0= -.94439360E+03  d E =-.660654-100  mag=    71.0000
   1 F= -.94439978E+03 E0= -.94439978E+03  d E =-.473371E-97  mag=    71.0000
   1 F= -.94439119E+03 E0= -.94439119E+03  d E =-.362118E-79  mag=    71.0000
   1 F= -.94440003E+03 E0= -.94440003E+03  d E =-.972284E-90  mag=    71.0000
   1 F= -.94437023E+03 E0= -.94437023E+03  d E =-.709336E-13  mag=    70.9918
   1 F= -.94439962E+03 E0= -.94439962E+03  d E =-.494888-105  mag=    71.0000

       N       E                     dE             d eps       ncg     rms          rms(c)
...
DAV:  12    -0.944431715110E+03    0.28470E-01   -0.18171E-02  3570   0.714E-01    0.880E-01
DAV:  13    -0.944396385344E+03    0.35330E-01   -0.71756E-02  3315   0.105E+00    0.560E-01
DAV:  14    -0.944397485581E+03   -0.11002E-02   -0.84698E-02  3420   0.629E-01    0.415E-01
DAV:  15    -0.944399460246E+03   -0.19747E-02   -0.20764E-02  2865   0.280E-01    0.371E-01
DAV:  16    -0.944399612390E+03   -0.15214E-03   -0.41745E-03  3015   0.156E-01    0.272E-01
DAV:  17    -0.944399618031E+03   -0.56410E-05   -0.89034E-04  1710   0.115E-01
   1 F= -.94439962E+03 E0= -.94439962E+03  d E =-.494888-105  mag=    71.0000

  free  energy   TOTEN  =      -944.39961803 eV
  energy  without entropy=     -944.39961803  energy(sigma->0) =     -944.39961803
```

It has 1 hole more than the nominal charges would give. It started from PET-MAD's structure, with the bonds round one or two ions bent to hold the extra charge, slightly shaken. In 27 steps F fell by 0.68 eV, E0 ended at −944.3996 eV, and the largest force ended at 0.069 eV/Å. The cell's moment is 71.00 μB, against 72.00 without the defect. The relaxation and the second sampling of k took 99 min of wall time on 60 CPU cores.

Its atoms are O 1 to 9, Na 10 to 17, Cl 18 to 81 and Cr 82 to 105. These are the relaxed atoms nearest to the defect, and any others that moved far, with the moments that VASP found in their spheres.

| Atom | From the defect (Å) | Offset x, y, z (Å) | Moved (Å) | Moment (μB) |
|---|---|---|---|---|
| O9 (the defect's) | 0.00 | 0.00 0.00 0.00 |  | −0.49 |
| Cr89 | 1.77 | 1.36 0.15 1.13 | 0.39 | 2.52 |
| Cl36 | 2.35 | −0.27 1.79 −1.49 | 0.78 | −0.12 |
| Na10 | 2.42 | −1.67 −0.84 1.54 | 0.98 | 0.00 |
| Cl22 | 2.61 | 0.72 −2.18 1.24 | 0.93 | −0.07 |
| Cl41 | 2.94 | −0.21 1.17 2.69 | 0.35 | −0.02 |
| Cl23 | 3.11 | 0.75 −1.72 −2.49 | 0.29 | −0.04 |
| Cl51 | 3.17 | 3.08 −0.63 −0.33 | 0.28 | −0.03 |
| Cl19 | 3.19 | −3.05 −0.48 −0.81 | 0.27 | −0.03 |
| Cl69 | 3.33 | 2.29 2.30 0.74 | 0.40 | −0.03 |
| Cr84 | 3.40 | 1.99 −2.66 −0.70 | 0.27 | 2.77 |
| O8 | 3.63 | 2.43 −0.11 2.69 | 0.32 | 0.08 |
| Cr90 | 3.74 | 1.15 3.43 −0.98 | 0.21 | 2.72 |
| Cl37 | 4.26 | −3.40 2.48 0.65 | 0.12 | −0.03 |
| Cl39 | 5.37 | 0.19 4.58 −2.79 | 0.30 | −0.04 |

VASP's levels round the last filled one were these, in eV.

```
 spin component 1
 k-point     1 :       0.2300   -0.2720   -0.3750
  band No.  band energies     occupation
    478       2.4877      1.00000
    479       2.4960      1.00000
    480       2.5127      1.00000
    481       2.5846      1.00000
    482       3.0531      1.00000
    483       3.4350      1.00000
    484       4.2788      0.00000
    485       4.3089      0.00000
    486       4.3827      0.00000
    487       4.3981      0.00000
    488       4.4207      0.00000
    489       4.4554      0.00000
 spin component 2
 k-point     1 :       0.2300   -0.2720   -0.3750
  band No.  band energies     occupation
    407       1.3724      1.00000
    408       1.4161      1.00000
    409       1.5270      1.00000
    410       1.7856      1.00000
    411       2.1029      1.00000
    412       2.7373      1.00000
    413       5.3882      0.00000
    414       5.4383      0.00000
    415       5.4687      0.00000
    416       5.5260      0.00000
    417       5.5325      0.00000
    418       5.6268      0.00000
```

The mean potential at the atoms differs from the perfect cell's so that −0.037 eV is added to each, and the perfect cell's highest filled level, 2.559 eV, is taken away. The shares are from VASP's projections on the atoms.

| Spin | Band | Level (eV) | Filling | Atoms spanned | Largest shares |
|---|---|---|---|---|---|
| up | 482 | 0.46 | 1.00 | 3.4 | O8 46%, Cr91 19%, Cr89 18% |
| up | 483 | 0.84 | 1.00 | 2.8 | O9 49%, Cr89 34%, O8 4% |
| up | 484 | 1.68 | 0.00 | 2.8 | Cr82 58%, Cl71 6%, Cl32 5% |
| down | 412 | 0.14 | 1.00 | 3.3 | Cl36 42%, O9 34%, Cl22 8% |
| down | 413 | 2.79 | 0.00 | 3.8 | Cr82 39%, Cr102 29%, Cr88 10% |

VASP's potentials at the atoms were these, in eV.

```
       1 -74.6512       2 -74.7302       3 -74.6881       4 -74.7216       5 -74.8316
       6 -74.6603       7 -74.7605       8 -74.0506       9 -74.1628      10 -49.5716
      11 -50.0986      12 -50.0463      13 -50.0637      14 -49.8627      15 -50.1094
      16 -50.0545      17 -50.0650      18 -95.9176      19 -95.8364      20 -95.3918
      21 -95.9052      22 -95.4945      23 -95.5985      24 -95.9332      25 -95.7912
      26 -95.4385      27 -95.5666      28 -95.7342      29 -95.5740      30 -95.5686
      31 -95.9399      32 -96.0937      33 -95.8549      34 -95.7826      35 -95.7720
      36 -94.5140      37 -95.9567      38 -95.8105      39 -95.6057      40 -95.9123
      41 -95.4090      42 -95.6827      43 -95.8390      44 -95.6640      45 -95.5976
      46 -95.4865      47 -95.9836      48 -96.0453      49 -95.8768      50 -95.8662
      51 -95.5551      52 -95.5142      53 -95.7756      54 -95.9667      55 -95.9208
      56 -95.7267      57 -95.8791      58 -95.5244      59 -95.8752      60 -95.9091
      61 -95.4069      62 -95.6111      63 -95.7817      64 -95.8278      65 -96.0870
      66 -95.7483      67 -95.6030      68 -95.5320      69 -95.6018      70 -95.9813
      71 -95.9460      72 -95.6688      73 -95.8466      74 -95.4814      75 -95.8774
      76 -95.9413      77 -95.4224      78 -95.6035      79 -95.8819      80 -95.8467
      81 -96.0775      82-159.3687      83-158.6165      84-159.0444      85-158.6613
      86-158.7992      87-158.7460      88-159.3134      89-158.0841      90-158.7523
      91-158.2391      92-158.8333      93-158.8129      94-159.1085      95-158.7323
      96-159.2751      97-158.7428      98-158.6162      99-158.5826     100-159.1122
     101-158.7288     102-159.2827     103-158.6989     104-158.6653     105-158.6590
```

The point-charge model gives +0.273 eV for the images. Beyond 6.01 Å the 62 far atoms' potentials differ from the model's by −0.053 V, with a scatter of 0.068 V. So E_corr = 0.273 − (−1)(−0.053) = +0.220 eV.

E_defect − E_perfect = −944.3996 − (−944.0088) = −0.391 eV.

With the second sampling of k the same atoms gave this.

```
   1 F= -.94439731E+03 E0= -.94439731E+03  d E =-.453356E-36  mag=    71.0002
```

There the difference is −944.3973 − (−944.0068) = −0.391 eV. The error bar is √(0.000² + 0.068² + 0.002²), which is rounded to 0.07 eV.

Against the pure elements, with E_F = 0, E_f = −0.391 + (0.220) − (−5.676) + (−1)(2.575) = 2.93 ± 0.07 eV. It becomes 2.93 − (−0.36) = 3.29 eV when O-rich and 2.93 − (−3.46) = 6.39 eV when O-poor.

##### Charge −2

VASP printed this energy after each step of the relaxation, in eV, and then these last iterations.

```
   1 F= -.93927439E+03 E0= -.93927195E+03  d E =-.487259E-02  mag=    72.0000
   1 F= -.93993158E+03 E0= -.93993016E+03  d E =-.939932E+03  mag=    72.0000
   2 F= -.94008663E+03 E0= -.94008494E+03  d E =-.940087E+03  mag=    72.0000
   3 F= -.94017687E+03 E0= -.94017539E+03  d E =-.940177E+03  mag=    72.0000
   4 F= -.94024332E+03 E0= -.94024332E+03  d E =-.940243E+03  mag=    72.0000
   5 F= -.94024618E+03 E0= -.94024618E+03  d E =-.940246E+03  mag=    72.0000
   6 F= -.94031175E+03 E0= -.94031175E+03  d E =-.940312E+03  mag=    72.0000
   7 F= -.94032785E+03 E0= -.94032785E+03  d E =-.940328E+03  mag=    72.0000
   8 F= -.94034707E+03 E0= -.94034707E+03  d E =-.940347E+03  mag=    72.0000
   9 F= -.94036127E+03 E0= -.94036127E+03  d E =-.940361E+03  mag=    72.0000
  10 F= -.94038313E+03 E0= -.94038313E+03  d E =-.940383E+03  mag=    72.0000
  11 F= -.94040758E+03 E0= -.94040758E+03  d E =-.940408E+03  mag=    72.0000
  12 F= -.94041652E+03 E0= -.94041652E+03  d E =-.940417E+03  mag=    72.0000
  13 F= -.94042288E+03 E0= -.94042288E+03  d E =-.940423E+03  mag=    72.0000
  14 F= -.94042744E+03 E0= -.94042744E+03  d E =-.940427E+03  mag=    72.0000
  15 F= -.94042890E+03 E0= -.94042890E+03  d E =-.940429E+03  mag=    72.0000
  16 F= -.94042880E+03 E0= -.94042880E+03  d E =-.940429E+03  mag=    72.0000
  17 F= -.94043105E+03 E0= -.94043105E+03  d E =-.940431E+03  mag=    72.0000
  18 F= -.94043016E+03 E0= -.94043016E+03  d E =-.940430E+03  mag=    72.0000
  19 F= -.94043237E+03 E0= -.94043237E+03  d E =-.940432E+03  mag=    72.0000
   1 F= -.94043249E+03 E0= -.94043249E+03  d E =-.958446E-18  mag=    72.0000

       N       E                     dE             d eps       ncg     rms          rms(c)
...
DAV:   5    -0.940438119889E+03   -0.10110E-01   -0.15378E-01  3045   0.108E+00    0.918E-01
DAV:   6    -0.940438278172E+03   -0.15828E-03   -0.19038E-02  3765   0.317E-01    0.712E-01
DAV:   7    -0.940435768350E+03    0.25098E-02   -0.50133E-03  3510   0.221E-01    0.436E-01
DAV:   8    -0.940433240367E+03    0.25280E-02   -0.43549E-03  3060   0.200E-01    0.197E-01
DAV:   9    -0.940432605817E+03    0.63455E-03   -0.31658E-03  2895   0.146E-01    0.170E-01
DAV:  10    -0.940432485520E+03    0.12030E-03   -0.71986E-04  1770   0.692E-02
   1 F= -.94043249E+03 E0= -.94043249E+03  d E =-.958446E-18  mag=    72.0000

  free  energy   TOTEN  =      -940.43248552 eV
  energy  without entropy=     -940.43248552  energy(sigma->0) =     -940.43248552
```

At this charge every ion could keep its nominal one. It started from PET-MAD's structure, slightly shaken. In 21 steps F fell by 1.16 eV, E0 ended at −940.4325 eV, and the largest force ended at 0.060 eV/Å. The cell's moment is 72.00 μB, against 72.00 without the defect. The relaxation and the second sampling of k took 87 min of wall time on 60 CPU cores.

Its atoms are O 1 to 9, Na 10 to 17, Cl 18 to 81 and Cr 82 to 105. These are the relaxed atoms nearest to the defect, and any others that moved far, with the moments that VASP found in their spheres.

| Atom | From the defect (Å) | Offset x, y, z (Å) | Moved (Å) | Moment (μB) |
|---|---|---|---|---|
| O9 (the defect's) | 0.00 | 0.00 0.00 0.00 |  | −0.38 |
| Cr89 | 1.61 | 1.48 −0.07 0.62 | 0.37 | 2.27 |
| Na10 | 2.39 | −1.53 −1.11 1.46 | 0.68 | 0.00 |
| Cl36 | 2.59 | −0.08 1.59 −2.04 | 0.85 | −0.02 |
| Cl22 | 2.68 | 0.84 −2.47 0.64 | 0.86 | −0.02 |
| Cl41 | 2.83 | −0.26 1.15 2.58 | 0.65 | 0.01 |
| Cl19 | 3.12 | −2.86 −0.65 −1.07 | 0.16 | −0.04 |
| Cl69 | 3.22 | 2.44 2.09 0.31 | 0.43 | −0.02 |
| O8 | 3.25 | 2.38 −0.30 2.20 | 0.20 | −0.01 |
| Cl51 | 3.54 | 3.33 −0.89 −0.78 | 0.30 | 0.00 |
| Cl23 | 3.61 | 0.95 −1.93 −2.90 | 0.27 | −0.03 |
| Cr90 | 3.75 | 1.30 3.21 −1.43 | 0.23 | 2.73 |
| Cr84 | 3.86 | 2.23 −2.93 −1.17 | 0.29 | 2.75 |
| Cl37 | 3.98 | −3.22 2.32 0.30 | 0.08 | −0.03 |
| Cl53 | 5.39 | 3.63 −3.97 0.39 | 0.37 | −0.03 |
| Cl46 | 5.79 | 0.42 1.23 5.64 | 0.37 | −0.02 |
| Cr82 | 6.39 | −3.54 −2.44 −4.73 | 0.10 | 3.44 |

VASP's levels round the last filled one were these, in eV.

```
 spin component 1
 k-point     1 :       0.2300   -0.2720   -0.3750
  band No.  band energies     occupation
    479       2.5508      1.00000
    480       2.5850      1.00000
    481       2.6261      1.00000
    482       2.7629      1.00000
    483       2.8002      1.00000
    484       3.9224      1.00000
    485       4.3261      0.00000
    486       4.3751      0.00000
    487       4.4105      0.00000
    488       4.4366      0.00000
    489       4.4604      0.00000
    490       4.4702      0.00000
 spin component 2
 k-point     1 :       0.2300   -0.2720   -0.3750
  band No.  band energies     occupation
    407       1.3634      1.00000
    408       1.4149      1.00000
    409       1.4402      1.00000
    410       1.5604      1.00000
    411       1.6905      1.00000
    412       2.1745      1.00000
    413       5.4776      0.00000
    414       5.5177      0.00000
    415       5.5379      0.00000
    416       5.5647      0.00000
    417       5.5819      0.00000
    418       5.6156      0.00000
```

The mean potential at the atoms differs from the perfect cell's so that −0.076 eV is added to each, and the perfect cell's highest filled level, 2.559 eV, is taken away. The shares are from VASP's projections on the atoms.

| Spin | Band | Level (eV) | Filling | Atoms spanned | Largest shares |
|---|---|---|---|---|---|
| up | 482 | 0.13 | 1.00 | 1.5 | Cr82 81%, Cl29 8%, Cl71 5% |
| up | 483 | 0.17 | 1.00 | 4.3 | Cr89 44%, O9 11%, Cl36 10% |
| up | 484 | 1.29 | 1.00 | 1.7 | Cr82 75%, Cl71 10%, Cl32 6% |
| up | 485 | 1.69 | 0.00 | 3.6 | Cr94 48%, Cr89 17%, O9 8% |
| down | 412 | −0.46 | 1.00 | 2.7 | Cl36 59%, O9 14%, Cl39 10% |
| down | 413 | 2.84 | 0.00 | 3.4 | Cr94 44%, Cr84 29%, Cr100 7% |

But the nominal charges don't describe this state. The highest filled orbital is led by Cr82, where an electron's potential energy has changed by +3.2 eV, so that ion has been reduced.

VASP's potentials at the atoms were these, in eV.

```
       1 -74.7970       2 -74.7263       3 -74.8328       4 -74.7254       5 -74.6497
       6 -74.8172       7 -74.5972       8 -74.9091       9 -75.7783      10 -49.7906
      11 -49.9191      12 -50.1529      13 -50.1820      14 -50.3048      15 -50.1165
      16 -50.1704      17 -49.9923      18 -95.9029      19 -95.6967      20 -95.5224
      21 -95.7279      22 -95.4955      23 -95.8025      24 -95.2740      25 -95.9556
      26 -95.4790      27 -95.8085      28 -95.8396      29 -94.8509      30 -95.7054
      31 -95.8464      32 -95.0220      33 -95.9320      34 -95.8079      35 -95.7981
      36 -94.2901      37 -95.9420      38 -95.9072      39 -95.7126      40 -95.8465
      41 -94.7820      42 -95.6774      43 -95.9791      44 -95.7816      45 -95.4291
      46 -95.6709      47 -95.7690      48 -95.8731      49 -95.9836      50 -96.0154
      51 -95.6558      52 -95.4856      53 -95.9230      54 -95.9672      55 -95.8783
      56 -95.8860      57 -95.8874      58 -95.7268      59 -95.8810      60 -95.7836
      61 -95.5348      62 -95.6363      63 -95.8879      64 -96.0146      65 -95.8566
      66 -95.8661      67 -95.7286      68 -95.4012      69 -95.7480      70 -95.8151
      71 -94.7845      72 -95.7404      73 -95.9275      74 -95.6898      75 -95.8840
      76 -95.2446      77 -95.5194      78 -95.6068      79 -96.0006      80 -95.9586
      81 -95.4962      82-155.9837      83-158.7760      84-159.1536      85-158.8257
      86-158.5884      87-158.6683      88-159.1866      89-158.8054      90-158.8314
      91-158.6153      92-158.4677      93-158.6760      94-159.2950      95-158.6932
      96-159.2337      97-158.7291      98-158.7208      99-158.7371     100-159.1962
     101-158.7138     102-158.8855     103-158.7172     104-158.7819     105-158.7987
```

Cr82, 6.4 Å away, lies 3.3 V from the far atoms' median, and its moment has gone from 2.76 to 3.44 μB, so it holds a carrier. So the alignment leaves out Cl32, Cr82, Cl71, Cl76 and Cl81.

The point-charge model gives +1.093 eV for the images. Beyond 6.01 Å the 53 remaining far atoms' potentials differ from the model's by −0.150 V, with a scatter of 0.123 V. So E_corr = 1.093 − (−2)(−0.150) = +0.793 eV.

E_defect − E_perfect = −940.4325 − (−944.0088) = 3.576 eV.

With the second sampling of k the same atoms gave this.

```
   1 F= -.94042924E+03 E0= -.94042924E+03  d E =-.307350E-15  mag=    71.9998
```

There the difference is −940.4292 − (−944.0068) = 3.578 eV. The error bar is √(0.001² + 0.246² + 0.001²), which is rounded to 0.25 eV.

Against the pure elements, with E_F = 0, E_f = 3.576 + (0.793) − (−5.676) + (−2)(2.575) = 4.90 ± 0.25 eV. It becomes 4.90 − (−0.36) = 5.25 eV when O-rich and 4.90 − (−3.46) = 8.36 eV when O-poor.

##### Charge −2, another start, from void 7

VASP printed this energy after each step of the relaxation, in eV, and then these last iterations.

```
   1 F= -.93831086E+03 E0= -.93830627E+03  d E =-.917881E-02  mag=    72.0000
   1 F= -.93856042E+03 E0= -.93855663E+03  d E =-.938560E+03  mag=    72.0000
   2 F= -.93870040E+03 E0= -.93869748E+03  d E =-.938700E+03  mag=    72.0000
   3 F= -.93873973E+03 E0= -.93873782E+03  d E =-.938740E+03  mag=    72.0000
   4 F= -.93881924E+03 E0= -.93881695E+03  d E =-.938819E+03  mag=    72.0000
   5 F= -.93884466E+03 E0= -.93884197E+03  d E =-.938845E+03  mag=    72.0000
   6 F= -.93885293E+03 E0= -.93885004E+03  d E =-.938853E+03  mag=    72.0000
   7 F= -.93886115E+03 E0= -.93885782E+03  d E =-.938861E+03  mag=    72.0000
   8 F= -.93887478E+03 E0= -.93887038E+03  d E =-.938875E+03  mag=    72.0000
   9 F= -.93860111E+03 E0= -.93860111E+03  d E =-.938601E+03  mag=    72.0000
  10 F= -.93889201E+03 E0= -.93888766E+03  d E =-.938892E+03  mag=    72.0000
  11 F= -.93877772E+03 E0= -.93877772E+03  d E =-.938778E+03  mag=    72.0000
  12 F= -.93887966E+03 E0= -.93887920E+03  d E =-.938880E+03  mag=    72.0000
  13 F= -.93882357E+03 E0= -.93882144E+03  d E =-.938824E+03  mag=    72.0000
  14 F= -.93888883E+03 E0= -.93888879E+03  d E =-.938889E+03  mag=    72.0000
  15 F= -.93891378E+03 E0= -.93891166E+03  d E =-.938914E+03  mag=    72.0000
  16 F= -.93892778E+03 E0= -.93892643E+03  d E =-.938928E+03  mag=    72.0000
  17 F= -.93894363E+03 E0= -.93894363E+03  d E =-.938944E+03  mag=    72.0000
  18 F= -.93895104E+03 E0= -.93895104E+03  d E =-.938951E+03  mag=    72.0000
  19 F= -.93895864E+03 E0= -.93895864E+03  d E =-.938959E+03  mag=    72.0000
  20 F= -.93896124E+03 E0= -.93896124E+03  d E =-.938961E+03  mag=    72.0000
   1 F= -.93896273E+03 E0= -.93896273E+03  d E =-.175569E-15  mag=    72.0000

       N       E                     dE             d eps       ncg     rms          rms(c)
...
DAV:   5    -0.938965121767E+03   -0.37974E-02   -0.82659E-02  3420   0.785E-01    0.854E-01
DAV:   6    -0.938965234817E+03   -0.11305E-03   -0.11472E-02  3840   0.280E-01    0.645E-01
DAV:   7    -0.938964326794E+03    0.90802E-03   -0.31796E-03  2910   0.179E-01    0.409E-01
DAV:   8    -0.938963415595E+03    0.91120E-03   -0.21633E-03  2760   0.131E-01    0.199E-01
DAV:   9    -0.938962857796E+03    0.55780E-03   -0.11921E-03  2010   0.142E-01    0.903E-02
DAV:  10    -0.938962734048E+03    0.12375E-03   -0.55697E-04  1485   0.945E-02
   1 F= -.93896273E+03 E0= -.93896273E+03  d E =-.175569E-15  mag=    72.0000

  free  energy   TOTEN  =      -938.96273405 eV
  energy  without entropy=     -938.96273405  energy(sigma->0) =     -938.96273405
```

At this charge every ion could keep its nominal one. It started from PET-OMat's structure, slightly shaken. In 22 steps F fell by 0.65 eV, E0 ended at −938.9627 eV, and the largest force ended at 0.034 eV/Å. The cell's moment is 72.00 μB, against 72.00 without the defect. The relaxation and the second sampling of k took 100 min of wall time on 60 CPU cores.

Its atoms are O 1 to 9, Na 10 to 17, Cl 18 to 81 and Cr 82 to 105. These are the relaxed atoms nearest to the defect, and any others that moved far, with the moments that VASP found in their spheres.

| Atom | From the defect (Å) | Offset x, y, z (Å) | Moved (Å) | Moment (μB) |
|---|---|---|---|---|
| O9 (the defect's) | 0.00 | 0.00 0.00 0.00 |  | −1.28 |
| O4 | 2.19 | −1.91 −0.57 −0.90 | 0.19 | −0.19 |
| Na10 | 2.21 | −0.06 −1.92 −1.11 | 0.27 | 0.01 |
| Cl41 | 2.45 | 1.84 1.14 −1.14 | 0.38 | −0.11 |
| Cl34 | 2.66 | −1.25 −0.72 2.24 | 0.21 | −0.07 |
| Cr97 | 2.84 | −2.77 0.17 0.58 | 0.07 | 2.73 |
| Cl42 | 2.93 | −1.70 2.29 0.66 | 0.15 | −0.02 |
| Cl27 | 2.97 | 2.15 −1.87 0.84 | 0.09 | −0.04 |
| Cl46 | 3.18 | 1.96 1.13 2.24 | 0.09 | −0.02 |
| Cr91 | 3.35 | 3.32 0.20 0.45 | 0.10 | 2.71 |
| Cl37 | 3.52 | −1.37 1.99 −2.55 | 0.21 | −0.02 |
| Cr95 | 3.65 | −2.67 0.05 −2.49 | 0.07 | 2.70 |
| Cl26 | 3.94 | −0.99 −3.74 0.71 | 0.07 | −0.01 |
| Cl22 | 4.00 | 2.22 −1.91 −2.72 | 0.13 | −0.03 |
| Cr94 | 9.16 | 4.15 −2.63 −7.73 | 0.09 | 3.43 |

VASP's levels round the last filled one were these, in eV.

```
 spin component 1
 k-point     1 :       0.2300   -0.2720   -0.3750
  band No.  band energies     occupation
    479       2.5323      1.00000
    480       2.5566      1.00000
    481       2.5857      1.00000
    482       2.7567      1.00000
    483       3.8681      1.00000
    484       3.9486      1.00000
    485       4.1754      0.00000
    486       4.3305      0.00000
    487       4.3671      0.00000
    488       4.4162      0.00000
    489       4.4272      0.00000
    490       4.4319      0.00000
 spin component 2
 k-point     1 :       0.2300   -0.2720   -0.3750
  band No.  band energies     occupation
    407       1.3175      1.00000
    408       1.3316      1.00000
    409       1.3664      1.00000
    410       1.3805      1.00000
    411       1.4296      1.00000
    412       1.4715      1.00000
    413       5.4526      0.00000
    414       5.5184      0.00000
    415       5.5255      0.00000
    416       5.5864      0.00000
    417       5.6154      0.00000
    418       5.6590      0.00000
```

The mean potential at the atoms differs from the perfect cell's so that −0.093 eV is added to each, and the perfect cell's highest filled level, 2.559 eV, is taken away. The shares are from VASP's projections on the atoms.

| Spin | Band | Level (eV) | Filling | Atoms spanned | Largest shares |
|---|---|---|---|---|---|
| up | 482 | 0.11 | 1.00 | 1.5 | Cr94 81%, Cl61 8%, Cl23 5% |
| up | 483 | 1.22 | 1.00 | 1.8 | Cr96 74%, Cl40 10%, Cl54 6% |
| up | 484 | 1.30 | 1.00 | 1.7 | Cr94 75%, Cl23 9%, Cl64 7% |
| up | 485 | 1.52 | 0.00 | 2.9 | O9 56%, O4 14%, Cr87 8% |
| up | 486 | 1.68 | 0.00 | 2.8 | Cr97 58%, Cr102 5%, Cr95 4% |
| down | 412 | −1.18 | 1.00 | 5.6 | O9 32%, O4 24%, Cl41 13% |
| down | 413 | 2.80 | 0.00 | 2.6 | Cr102 47%, Cr82 41% |

But the nominal charges don't describe this state. The highest filled orbital is led by Cr94, where an electron's potential energy has changed by +3.1 eV, so that ion has been reduced.

VASP's potentials at the atoms were these, in eV.

```
       1 -74.6320       2 -74.7401       3 -74.6796       4 -75.4483       5 -74.7565
       6 -74.7748       7 -74.8208       8 -74.7464       9 -75.4586      10 -49.7648
      11 -50.0909      12 -50.1634      13 -50.1260      14 -49.8855      15 -49.9143
      16 -50.2334      17 -50.1795      18 -95.9659      19 -95.8838      20 -95.3827
      21 -96.0058      22 -95.7715      23 -94.7853      24 -95.8891      25 -95.9663
      26 -95.7853      27 -95.8372      28 -95.2293      29 -95.4774      30 -95.6682
      31 -95.9562      32 -95.9731      33 -95.4876      34 -96.0573      35 -95.3628
      36 -95.4440      37 -95.6385      38 -95.9676      39 -95.8284      40 -94.8068
      41 -95.9744      42 -95.6864      43 -95.9492      44 -95.7060      45 -95.3748
      46 -95.6877      47 -95.9363      48 -95.7932      49 -95.8412      50 -95.9446
      51 -95.6193      52 -95.0713      53 -95.7882      54 -95.1148      55 -95.2331
      56 -95.2371      57 -96.0450      58 -95.7080      59 -95.9939      60 -95.6507
      61 -94.8432      62 -95.7880      63 -95.8533      64 -95.0137      65 -95.7690
      66 -95.9510      67 -95.7982      68 -95.4790      69 -95.9764      70 -96.0080
      71 -95.9228      72 -95.8585      73 -95.8383      74 -95.7369      75 -96.0780
      76 -95.7843      77 -95.4164      78 -95.7702      79 -95.7754      80 -95.9028
      81 -95.9961      82-159.2398      83-158.7335      84-158.8749      85-158.7970
      86-158.7205      87-158.8151      88-158.8886      89-158.6454      90-159.2195
      91-158.7675      92-158.7157      93-158.7808      94-155.9850      95-158.9001
      96-156.1029      97-159.0540      98-158.5896      99-158.6830     100-159.1902
     101-158.5565     102-159.2945     103-158.7736     104-158.4695     105-158.7058
```

Cr94, 9.2 Å away, lies 3.3 V from the far atoms' median, and its moment has gone from 2.76 to 3.43 μB, so it holds a carrier. So the alignment leaves out Cl23, Cl28, Cl33, Cl56, Cl61, Cl64 and Cr94. Cr96, 5.9 Å away, lies 3.0 V from the far atoms' median, and its moment has gone from 2.76 to 3.43 μB, so it holds a carrier. So the alignment leaves out Cl35, Cl40, Cl54 and Cl55.

The point-charge model gives +1.093 eV for the images. Beyond 6.01 Å the 47 remaining far atoms' potentials differ from the model's by −0.175 V, with a scatter of 0.144 V. So E_corr = 1.093 − (−2)(−0.175) = +0.742 eV.

E_defect − E_perfect = −938.9627 − (−944.0088) = 5.046 eV.

With the second sampling of k the same atoms gave this.

```
   1 F= -.93896399E+03 E0= -.93896399E+03  d E =-.281588E-17  mag=    72.0002
```

There the difference is −938.9640 − (−944.0068) = 5.043 eV. The error bar is √(0.003² + 0.289² + 0.001²), which is rounded to 0.29 eV.

Against the pure elements, with E_F = 0, E_f = 5.046 + (0.742) − (−5.676) + (−2)(2.575) = 6.32 ± 0.29 eV. It becomes 6.32 − (−0.36) = 6.67 eV when O-rich and 6.32 − (−3.46) = 9.77 eV when O-poor. The first start shown for this charge has a formation energy lower by 1.418 eV, and that one counts.

##### Its transition levels

Its lowest states cross where E_F = (2.93 − (1.85))/1 = 1.08 eV, from 0 to −1.

#### The O-on-Cl antisite, on site Cl6

##### Charge +1

VASP printed this energy after each step of the relaxation, in eV, and then these last iterations.

```
   1 F= -.94343254E+03 E0= -.94342855E+03  d E =-.798104E-02  mag=    69.9974
   1 F= -.94486279E+03 E0= -.94485875E+03  d E =-.944863E+03  mag=    66.0031
   1 F= -.94535349E+03 E0= -.94534892E+03  d E =-.914281E-02  mag=    65.8665
   1 F= -.94378621E+03 E0= -.94378211E+03  d E =-.820726E-02  mag=    66.0052
   1 F= -.94542383E+03 E0= -.94541898E+03  d E =-.969691E-02  mag=    65.8909
   1 F= -.94546463E+03 E0= -.94546030E+03  d E =-.866378E-02  mag=    65.9707
   1 F= -.94548543E+03 E0= -.94548139E+03  d E =-.807442E-02  mag=    66.0001
   1 F= -.94550009E+03 E0= -.94549600E+03  d E =-.817615E-02  mag=    65.9987
   1 F= -.94550150E+03 E0= -.94549740E+03  d E =-.819223E-02  mag=    66.0158
   1 F= -.94550326E+03 E0= -.94549918E+03  d E =-.816464E-02  mag=    66.0000
   1 F= -.94549318E+03 E0= -.94548910E+03  d E =-.816823E-02  mag=    66.0000
   1 F= -.94550322E+03 E0= -.94549915E+03  d E =-.814514E-02  mag=    66.0153
   1 F= -.94538173E+03 E0= -.94537759E+03  d E =-.826852E-02  mag=    66.0053
   1 F= -.94550289E+03 E0= -.94549884E+03  d E =-.810900E-02  mag=    65.9904

       N       E                     dE             d eps       ncg     rms          rms(c)
...
DAV:  19    -0.945519055682E+03    0.12284E-01   -0.10262E-01  3450   0.634E-01    0.991E-01
DAV:  20    -0.945508894818E+03    0.10161E-01   -0.25029E-02  3645   0.527E-01    0.687E-01
DAV:  21    -0.945501832903E+03    0.70619E-02   -0.29453E-02  3390   0.548E-01    0.692E-01
DAV:  22    -0.945502842944E+03   -0.10100E-02   -0.23749E-02  2940   0.294E-01    0.620E-01
DAV:  23    -0.945503065966E+03   -0.22302E-03   -0.38547E-03  3120   0.130E-01    0.587E-01
DAV:  24    -0.945502893897E+03    0.17207E-03   -0.84785E-04  1470   0.841E-02
   1 F= -.94550289E+03 E0= -.94549884E+03  d E =-.810900E-02  mag=    65.9904

  free  energy   TOTEN  =      -945.50289390 eV
  energy  without entropy=     -945.49478490  energy(sigma->0) =     -945.49883940
```

It started from the perfect crystal's positions, with the bonds round one or two ions bent to hold the extra charge, slightly shaken. In 14 steps F fell by 2.07 eV, E0 ended at −945.4988 eV, and the largest force ended at 0.102 eV/Å. The cell's moment is 66.00 μB, against 72.00 without the defect. The relaxation and the second sampling of k took 75 min of wall time on 60 CPU cores.

Its atoms are O 1 to 9, Na 10 to 17, Cl 18 to 80 and Cr 81 to 104. These are the relaxed atoms nearest to the defect, and any others that moved far, with the moments that VASP found in their spheres.

| Atom | From the defect (Å) | Offset x, y, z (Å) | Moved (Å) | Moment (μB) |
|---|---|---|---|---|
| O5 (the defect's) | 0.00 | 0.00 0.00 0.00 | 0.58 | 0.27 |
| Cr89 | 1.72 | 0.70 −0.53 1.47 | 0.25 | −2.19 |
| Cr99 | 1.97 | 1.14 −0.43 −1.56 | 0.12 | 2.72 |
| Cl71 | 2.80 | 2.46 −1.33 0.17 | 0.16 | −0.01 |
| Cl36 | 3.05 | −0.38 −2.58 1.58 | 0.09 | 0.03 |
| Cl66 | 3.10 | 1.87 1.42 2.02 | 0.07 | 0.02 |
| Cl76 | 3.13 | 2.21 1.65 −1.49 | 0.10 | 0.00 |
| Cl43 | 3.14 | −0.03 −2.45 −1.97 | 0.06 | −0.03 |
| Cl38 | 3.15 | −0.95 0.35 2.99 | 0.24 | −0.01 |
| Cl48 | 3.25 | −0.25 0.56 −3.19 | 0.18 | −0.03 |
| Cl39 | 3.84 | −3.64 −1.21 0.16 | 0.06 | −0.03 |
| Cl20 | 3.88 | −1.00 3.39 1.59 | 0.06 | −0.02 |
| Cl28 | 4.14 | −0.64 3.58 −1.99 | 0.05 | −0.04 |
| Cl68 | 4.19 | 1.94 −1.48 3.40 | 0.08 | −0.01 |

On the way, 1 of the magnetic ions' moments turned over, so this energy also has that change of spin order in it.

VASP's levels round the last filled one were these, in eV.

```
 spin component 1
 k-point     1 :       0.2300   -0.2720   -0.3750
  band No.  band energies     occupation
    471       2.3210      1.00000
    472       2.3253      1.00000
    473       2.3292      1.00000
    474       2.3538      0.99998
    475       2.3864      0.96352
    476       2.3969      0.85415
    477       2.4246      0.18235
    478       4.3435      0.00000
    479       4.3883      0.00000
    480       4.4155      0.00000
    481       4.4438      0.00000
    482       4.4499      0.00000
 spin component 2
 k-point     1 :       0.2300   -0.2720   -0.3750
  band No.  band energies     occupation
    405       0.9850      1.00000
    406       1.0001      1.00000
    407       1.0097      1.00000
    408       1.0217      1.00000
    409       1.0358      1.00000
    410       1.2415      1.00000
    411       2.6444      0.00000
    412       3.9491      0.00000
    413       4.7826      0.00000
    414       5.4818      0.00000
    415       5.5027      0.00000
    416       5.5189      0.00000
```

The mean potential at the atoms differs from the perfect cell's so that +0.119 eV is added to each, and the perfect cell's highest filled level, 2.559 eV, is taken away. The shares are from VASP's projections on the atoms.

| Spin | Band | Level (eV) | Filling | Atoms spanned | Largest shares |
|---|---|---|---|---|---|
| up | 476 | −0.04 | 0.85 | 18.2 | O9 12%, O3 10%, O6 8% |
| up | 477 | −0.01 | 0.18 | 22.8 | O9 7%, O2 7%, O8 7% |
| down | 410 | −1.20 | 1.00 | 4.4 | Cr89 38%, O5 27%, Cl38 8% |
| down | 411 | 0.20 | 0.00 | 2.4 | Cr89 56%, O5 33%, Cl66 3% |
| down | 412 | 1.51 | 0.00 | 2 | Cr89 70%, Cl36 9%, Cl66 8% |

The orbital that holds the hole, or part of it, spans 22.8 atoms and lies near the valence band's edge, so the hole has gone to the band. From this start the defect doesn't localise that carrier, so this isn't counted as a charge state of its own. The carrier is taken as free, which leaves out any weaker binding.

##### Charge 0, from Cl4

VASP printed this energy after each step of the relaxation, in eV, and then these last iterations.

```
   1 F= -.94323518E+03 E0= -.94323518E+03  d E =-.933731E-35  mag=    71.0002
   1 F= -.94354733E+03 E0= -.94354733E+03  d E =-.943547E+03  mag=    70.9999
   2 F= -.94364557E+03 E0= -.94364557E+03  d E =-.943646E+03  mag=    71.0003
   3 F= -.94366364E+03 E0= -.94366364E+03  d E =-.943664E+03  mag=    70.9998
   4 F= -.94366685E+03 E0= -.94366685E+03  d E =-.943667E+03  mag=    70.9999
   5 F= -.94366769E+03 E0= -.94366769E+03  d E =-.943668E+03  mag=    70.9999
   6 F= -.94366694E+03 E0= -.94366694E+03  d E =-.943667E+03  mag=    71.0000
   7 F= -.94366808E+03 E0= -.94366808E+03  d E =-.943668E+03  mag=    71.0000
   8 F= -.94366756E+03 E0= -.94366756E+03  d E =-.943668E+03  mag=    71.0000
   9 F= -.94366861E+03 E0= -.94366861E+03  d E =-.943669E+03  mag=    71.0000
   1 F= -.94366870E+03 E0= -.94366870E+03  d E =-.447718E-17  mag=    71.0000

       N       E                     dE             d eps       ncg     rms          rms(c)
...
DAV:   4    -0.943667703742E+03    0.16164E-01   -0.61011E-02  3390   0.125E+00    0.393E-01
DAV:   5    -0.943669405497E+03   -0.17018E-02   -0.22767E-02  2955   0.408E-01    0.337E-01
DAV:   6    -0.943669365552E+03    0.39945E-04   -0.25533E-03  2850   0.139E-01    0.248E-01
DAV:   7    -0.943669016189E+03    0.34936E-03   -0.88354E-04  1875   0.105E-01    0.147E-01
DAV:   8    -0.943668785234E+03    0.23095E-03   -0.10049E-03  1860   0.838E-02    0.710E-02
DAV:   9    -0.943668697382E+03    0.87853E-04   -0.30583E-04  1215   0.830E-02
   1 F= -.94366870E+03 E0= -.94366870E+03  d E =-.447718E-17  mag=    71.0000

  free  energy   TOTEN  =      -943.66869738 eV
  energy  without entropy=     -943.66869738  energy(sigma->0) =     -943.66869738
```

It has 1 hole more than the nominal charges would give. It started from PET-OMat's structure, with the bonds round one or two ions bent to hold the extra charge, slightly shaken. In 11 steps F fell by 0.43 eV, E0 ended at −943.6687 eV, and the largest force ended at 0.023 eV/Å. The cell's moment is 71.00 μB, against 72.00 without the defect. The relaxation and the second sampling of k took 35 min of wall time on 60 CPU cores.

Its atoms are O 1 to 9, Na 10 to 17, Cl 18 to 80 and Cr 81 to 104. These are the relaxed atoms nearest to the defect, and any others that moved far, with the moments that VASP found in their spheres.

| Atom | From the defect (Å) | Offset x, y, z (Å) | Moved (Å) | Moment (μB) |
|---|---|---|---|---|
| O5 (the defect's) | 0.00 | 0.00 0.00 0.00 | 0.53 | −0.03 |
| Cr94 | 1.77 | −0.65 −1.62 0.29 | 0.28 | 2.11 |
| Cr95 | 1.92 | −0.90 0.97 −1.39 | 0.20 | 2.73 |
| Na12 | 2.51 | 1.03 1.85 1.34 | 0.73 | 0.00 |
| Cl51 | 2.81 | −2.11 −1.00 −1.56 | 0.17 | −0.03 |
| O4 | 2.86 | 0.11 −2.24 1.76 | 0.18 | −0.14 |
| Cl19 | 3.08 | 0.95 −2.71 −1.12 | 0.11 | −0.03 |
| Cl39 | 3.11 | 0.73 0.35 −3.00 | 0.13 | −0.03 |
| Cl56 | 3.18 | −2.42 −1.01 1.80 | 0.10 | −0.03 |
| Cl53 | 3.21 | −2.50 2.02 0.04 | 0.06 | −0.03 |
| Cl35 | 3.23 | 0.31 3.03 −1.08 | 0.16 | −0.03 |
| Cl41 | 3.47 | 0.38 0.27 3.44 | 0.03 | −0.02 |
| Cr96 | 3.86 | −0.80 −1.75 3.34 | 0.07 | 2.73 |
| O2 | 4.01 | −0.44 3.53 1.84 | 0.06 | 0.06 |

VASP's levels round the last filled one were these, in eV.

```
 spin component 1
 k-point     1 :       0.2300   -0.2720   -0.3750
  band No.  band energies     occupation
    474       2.3747      1.00000
    475       2.4086      1.00000
    476       2.4318      1.00000
    477       2.4451      1.00000
    478       2.4830      1.00000
    479       2.5227      1.00000
    480       3.0318      0.00000
    481       4.2171      0.00000
    482       4.3251      0.00000
    483       4.3809      0.00000
    484       4.3908      0.00000
    485       4.4090      0.00000
 spin component 2
 k-point     1 :       0.2300   -0.2720   -0.3750
  band No.  band energies     occupation
    403       1.2057      1.00000
    404       1.2511      1.00000
    405       1.2659      1.00000
    406       1.2822      1.00000
    407       1.2922      1.00000
    408       1.3243      1.00000
    409       4.9311      0.00000
    410       5.2980      0.00000
    411       5.4654      0.00000
    412       5.4744      0.00000
    413       5.4946      0.00000
    414       5.5162      0.00000
```

The mean potential at the atoms differs from the perfect cell's so that +0.085 eV is added to each, and the perfect cell's highest filled level, 2.559 eV, is taken away. The shares are from VASP's projections on the atoms.

| Spin | Band | Level (eV) | Filling | Atoms spanned | Largest shares |
|---|---|---|---|---|---|
| up | 479 | 0.05 | 1.00 | 8.2 | O7 27%, Cr84 11%, O1 11% |
| up | 480 | 0.56 | 0.00 | 2.5 | Cr94 60%, O4 17%, O5 9% |
| down | 408 | −1.15 | 1.00 | 4.4 | O7 45%, O1 7%, Cl42 7% |
| down | 409 | 2.46 | 0.00 | 1.7 | Cr94 77%, Cr96 6%, Cr95 5% |

E_defect − E_perfect = −943.6687 − (−944.0088) = 0.340 eV.

With the second sampling of k the same atoms gave this.

```
   1 F= -.94366737E+03 E0= -.94366737E+03  d E =-.359556E-49  mag=    71.0000
```

There the difference is −943.6674 − (−944.0068) = 0.339 eV. The error bar is √(0.001² + 0.001²), which is rounded to 0.01 eV.

Against the pure elements, with E_F = 0, E_f = 0.340 + (−5.951) − (−5.676) = 0.06 ± 0.01 eV. It becomes 0.06 + (0.08) − (−0.36) = 0.50 eV when O-rich and 0.06 + (−1.48) − (−3.46) = 2.05 eV when O-poor.

##### Charge 0, another start

VASP printed this energy after each step of the relaxation, in eV, and then these last iterations.

```
   1 F= -.94269201E+03 E0= -.94269201E+03  d E =-.187852E-49  mag=    70.9996
   1 F= -.94309730E+03 E0= -.94309730E+03  d E =-.943097E+03  mag=    70.9979
   2 F= -.94328839E+03 E0= -.94328832E+03  d E =-.943288E+03  mag=    70.9997
   3 F= -.94333120E+03 E0= -.94333102E+03  d E =-.943331E+03  mag=    71.0021
   4 F= -.94333829E+03 E0= -.94333810E+03  d E =-.943338E+03  mag=    70.9995
   5 F= -.94333936E+03 E0= -.94333917E+03  d E =-.943339E+03  mag=    70.9996
   6 F= -.94333921E+03 E0= -.94333904E+03  d E =-.943339E+03  mag=    70.9999
   7 F= -.94334044E+03 E0= -.94334026E+03  d E =-.943340E+03  mag=    70.9998
   8 F= -.94333948E+03 E0= -.94333931E+03  d E =-.943339E+03  mag=    71.0001
   9 F= -.94334081E+03 E0= -.94334065E+03  d E =-.943341E+03  mag=    70.9999
  10 F= -.94334056E+03 E0= -.94334038E+03  d E =-.943341E+03  mag=    71.0000
   1 F= -.94334083E+03 E0= -.94334069E+03  d E =-.290388E-03  mag=    71.0000

       N       E                     dE             d eps       ncg     rms          rms(c)
...
DAV:   3    -0.943372190144E+03    0.14122E-01   -0.25417E-02  3075   0.758E-01    0.143E+00
DAV:   4    -0.943350077603E+03    0.22113E-01   -0.71990E-02  3690   0.115E+00    0.181E+00
DAV:   5    -0.943338859402E+03    0.11218E-01   -0.49199E-02  3540   0.849E-01    0.462E-01
DAV:   6    -0.943340868581E+03   -0.20092E-02   -0.13882E-02  3345   0.421E-01    0.395E-01
DAV:   7    -0.943340910081E+03   -0.41499E-04   -0.31742E-03  2970   0.164E-01    0.317E-01
DAV:   8    -0.943340833090E+03    0.76990E-04   -0.79789E-04  1815   0.933E-02
   1 F= -.94334083E+03 E0= -.94334069E+03  d E =-.290388E-03  mag=    71.0000

  free  energy   TOTEN  =      -943.34083309 eV
  energy  without entropy=     -943.34054270  energy(sigma->0) =     -943.34068790
```

It has 1 hole more than the nominal charges would give. It started from PET-MAD's structure, with the bonds round one or two ions bent to hold the extra charge, slightly shaken. In 12 steps F fell by 0.65 eV, E0 ended at −943.3407 eV, and the largest force ended at 0.043 eV/Å. The cell's moment is 71.00 μB, against 72.00 without the defect. The relaxation and the second sampling of k took 34 min of wall time on 60 CPU cores.

Its atoms are O 1 to 9, Na 10 to 17, Cl 18 to 80 and Cr 81 to 104. These are the relaxed atoms nearest to the defect, and any others that moved far, with the moments that VASP found in their spheres.

| Atom | From the defect (Å) | Offset x, y, z (Å) | Moved (Å) | Moment (μB) |
|---|---|---|---|---|
| O5 (the defect's) | 0.00 | 0.00 0.00 0.00 | 0.60 | −0.38 |
| Cr99 | 1.82 | 1.07 −0.38 −1.42 | 0.18 | 2.61 |
| Cr89 | 1.83 | 0.73 −0.54 1.59 | 0.20 | 2.62 |
| Cl71 | 2.80 | 2.46 −1.31 0.23 | 0.18 | −0.03 |
| Cl43 | 3.09 | −0.03 −2.43 −1.91 | 0.06 | −0.05 |
| Cl36 | 3.09 | −0.41 −2.59 1.64 | 0.07 | −0.03 |
| Cl76 | 3.13 | 2.23 1.65 −1.46 | 0.06 | −0.03 |
| Cl66 | 3.15 | 1.86 1.49 2.07 | 0.07 | −0.05 |
| Cl48 | 3.18 | −0.27 0.59 −3.11 | 0.20 | −0.03 |
| Cl38 | 3.23 | −0.95 0.36 3.06 | 0.23 | −0.03 |
| Cl39 | 3.84 | −3.65 −1.18 0.23 | 0.06 | −0.03 |
| Cl20 | 3.93 | −1.02 3.41 1.65 | 0.05 | −0.02 |
| Cl28 | 4.13 | −0.64 3.59 −1.93 | 0.04 | −0.04 |
| Cl68 | 4.23 | 1.93 −1.46 3.48 | 0.08 | −0.02 |

VASP's levels round the last filled one were these, in eV.

```
 spin component 1
 k-point     1 :       0.2300   -0.2720   -0.3750
  band No.  band energies     occupation
    474       2.3911      1.00000
    475       2.3999      1.00000
    476       2.4058      1.00000
    477       2.4382      1.00000
    478       2.4528      1.00000
    479       2.4852      0.99659
    480       2.5617      0.00341
    481       4.2697      0.00000
    482       4.3055      0.00000
    483       4.3598      0.00000
    484       4.3748      0.00000
    485       4.3931      0.00000
 spin component 2
 k-point     1 :       0.2300   -0.2720   -0.3750
  band No.  band energies     occupation
    403       1.1848      1.00000
    404       1.2133      1.00000
    405       1.2300      1.00000
    406       1.2424      1.00000
    407       1.2532      1.00000
    408       1.2719      1.00000
    409       5.4364      0.00000
    410       5.4413      0.00000
    411       5.4622      0.00000
    412       5.4814      0.00000
    413       5.5003      0.00000
    414       5.5410      0.00000
```

The mean potential at the atoms differs from the perfect cell's so that +0.070 eV is added to each, and the perfect cell's highest filled level, 2.559 eV, is taken away. The shares are from VASP's projections on the atoms.

| Spin | Band | Level (eV) | Filling | Atoms spanned | Largest shares |
|---|---|---|---|---|---|
| up | 479 | 0.00 | 1.00 | 12.9 | O6 15%, O2 12%, O8 10% |
| up | 480 | 0.07 | 0.00 | 4.3 | O5 40%, Cr99 19%, Cr89 18% |
| down | 408 | −1.22 | 1.00 | 9.3 | O2 23%, O6 14%, O8 14% |
| down | 409 | 2.95 | 0.00 | 5.3 | Cr95 25%, Cr87 24%, Cr101 19% |

E_defect − E_perfect = −943.3407 − (−944.0088) = 0.668 eV.

With the second sampling of k the same atoms gave this.

```
   1 F= -.94333558E+03 E0= -.94333523E+03  d E =-.706518E-03  mag=    70.9997
```

There the difference is −943.3352 − (−944.0068) = 0.672 eV. The error bar is √(0.003² + 0.003²), which is rounded to 0.01 eV.

Against the pure elements, with E_F = 0, E_f = 0.668 + (−5.951) − (−5.676) = 0.39 ± 0.01 eV. It becomes 0.39 + (0.08) − (−0.36) = 0.82 eV when O-rich and 0.39 + (−1.48) − (−3.46) = 2.38 eV when O-poor. The first start shown for this charge has a formation energy lower by 0.328 eV, and that one counts.

##### Charge −1, from Cl4

VASP printed this energy after each step of the relaxation, in eV, and then these last iterations.

```
   1 F= -.93803285E+03 E0= -.93803285E+03  d E =-.701440E-12  mag=    72.0000
   1 F= -.94006971E+03 E0= -.94006971E+03  d E =-.940070E+03  mag=    72.0000
   2 F= -.94018824E+03 E0= -.94018824E+03  d E =-.940188E+03  mag=    72.0000
   3 F= -.94058818E+03 E0= -.94058818E+03  d E =-.940588E+03  mag=    72.0000
   4 F= -.94067401E+03 E0= -.94067401E+03  d E =-.940674E+03  mag=    72.0000
   5 F= -.94074099E+03 E0= -.94074099E+03  d E =-.940741E+03  mag=    72.0000
   6 F= -.94077468E+03 E0= -.94077468E+03  d E =-.940775E+03  mag=    72.0000
   7 F= -.94079294E+03 E0= -.94079294E+03  d E =-.940793E+03  mag=    72.0000
   8 F= -.94080245E+03 E0= -.94080245E+03  d E =-.940802E+03  mag=    72.0000
   9 F= -.94080599E+03 E0= -.94080599E+03  d E =-.940806E+03  mag=    72.0000
  10 F= -.94080672E+03 E0= -.94080672E+03  d E =-.940807E+03  mag=    72.0000
  11 F= -.94080824E+03 E0= -.94080824E+03  d E =-.940808E+03  mag=    72.0000
  12 F= -.94080736E+03 E0= -.94080736E+03  d E =-.940807E+03  mag=    72.0000
  13 F= -.94080891E+03 E0= -.94080891E+03  d E =-.940809E+03  mag=    72.0000
  14 F= -.94080874E+03 E0= -.94080874E+03  d E =-.940809E+03  mag=    72.0000
  15 F= -.94080906E+03 E0= -.94080906E+03  d E =-.940809E+03  mag=    72.0000
   1 F= -.94080915E+03 E0= -.94080915E+03  d E =-.360280E-14  mag=    72.0000

       N       E                     dE             d eps       ncg     rms          rms(c)
...
DAV:   3    -0.940829847777E+03    0.12980E+00   -0.14554E-01  3570   0.286E+00    0.134E+00
DAV:   4    -0.940805196026E+03    0.24652E-01   -0.13156E-01  3375   0.180E+00    0.565E-01
DAV:   5    -0.940809486715E+03   -0.42907E-02   -0.42383E-02  3105   0.545E-01    0.500E-01
DAV:   6    -0.940809782890E+03   -0.29617E-03   -0.55354E-03  3390   0.178E-01    0.361E-01
DAV:   7    -0.940809256470E+03    0.52642E-03   -0.17388E-03  2370   0.194E-01    0.172E-01
DAV:   8    -0.940809150022E+03    0.10645E-03   -0.12528E-03  2115   0.983E-02
   1 F= -.94080915E+03 E0= -.94080915E+03  d E =-.360280E-14  mag=    72.0000

  free  energy   TOTEN  =      -940.80915002 eV
  energy  without entropy=     -940.80915002  energy(sigma->0) =     -940.80915002
```

At this charge every ion could keep its nominal one. It started from the perfect crystal's positions, slightly shaken. In 17 steps F fell by 2.78 eV, E0 ended at −940.8092 eV, and the largest force ended at 0.022 eV/Å. The cell's moment is 72.00 μB, against 72.00 without the defect. The relaxation and the second sampling of k took 47 min of wall time on 60 CPU cores.

Its atoms are O 1 to 9, Na 10 to 17, Cl 18 to 80 and Cr 81 to 104. These are the relaxed atoms nearest to the defect, and any others that moved far, with the moments that VASP found in their spheres.

| Atom | From the defect (Å) | Offset x, y, z (Å) | Moved (Å) | Moment (μB) |
|---|---|---|---|---|
| O5 (the defect's) | 0.00 | 0.00 0.00 0.00 | 0.50 | 0.05 |
| Cr95 | 1.85 | −0.84 0.86 −1.41 | 0.22 | 2.71 |
| Cr94 | 1.88 | −0.69 −1.73 0.22 | 0.26 | 2.71 |
| Na12 | 2.30 | 0.96 1.65 1.28 | 0.84 | 0.00 |
| Cl51 | 2.89 | −2.11 −1.07 −1.66 | 0.16 | −0.01 |
| O4 | 2.94 | 0.16 −2.33 1.79 | 0.18 | 0.05 |
| Cl53 | 3.15 | −2.49 1.94 0.01 | 0.08 | −0.03 |
| Cl39 | 3.15 | 0.77 0.25 −3.05 | 0.11 | −0.03 |
| Cl35 | 3.18 | 0.34 2.96 −1.11 | 0.14 | −0.03 |
| Cl19 | 3.22 | 0.94 −2.86 −1.17 | 0.07 | −0.03 |
| Cl56 | 3.24 | −2.45 −1.13 1.79 | 0.10 | −0.02 |
| Cl41 | 3.48 | 0.39 0.20 3.45 | 0.07 | −0.02 |
| Cr96 | 3.85 | −0.77 −1.85 3.28 | 0.07 | 2.70 |
| O2 | 3.90 | −0.42 3.43 1.83 | 0.07 | 0.06 |

VASP's levels round the last filled one were these, in eV.

```
 spin component 1
 k-point     1 :       0.2300   -0.2720   -0.3750
  band No.  band energies     occupation
    475       2.3641      1.00000
    476       2.3816      1.00000
    477       2.4249      1.00000
    478       2.5303      1.00000
    479       2.9065      1.00000
    480       2.9733      1.00000
    481       4.2337      0.00000
    482       4.2482      0.00000
    483       4.3134      0.00000
    484       4.3239      0.00000
    485       4.3525      0.00000
    486       4.3705      0.00000
 spin component 2
 k-point     1 :       0.2300   -0.2720   -0.3750
  band No.  band energies     occupation
    403       1.2177      1.00000
    404       1.2334      1.00000
    405       1.2545      1.00000
    406       1.3388      1.00000
    407       1.5914      1.00000
    408       1.6269      1.00000
    409       5.3335      0.00000
    410       5.3748      0.00000
    411       5.4030      0.00000
    412       5.4671      0.00000
    413       5.4721      0.00000
    414       5.5236      0.00000
```

The mean potential at the atoms differs from the perfect cell's so that +0.044 eV is added to each, and the perfect cell's highest filled level, 2.559 eV, is taken away. The shares are from VASP's projections on the atoms.

| Spin | Band | Level (eV) | Filling | Atoms spanned | Largest shares |
|---|---|---|---|---|---|
| up | 479 | 0.39 | 1.00 | 4.6 | O5 30%, Cr94 29%, O4 17% |
| up | 480 | 0.46 | 1.00 | 4.7 | Cr94 31%, O5 24%, O4 22% |
| up | 481 | 1.72 | 0.00 | 5.3 | Cr99 36%, Cr93 20%, Cr83 9% |
| down | 408 | −0.89 | 1.00 | 2.2 | O5 67%, Cl53 9%, Cr95 4% |
| down | 409 | 2.82 | 0.00 | 4.8 | Cr93 31%, Cr83 25%, Cr99 18% |

VASP's potentials at the atoms were these, in eV.

```
       1 -74.8871       2 -74.6626       3 -74.8602       4 -74.4074       5 -74.2545
       6 -74.8049       7 -74.7844       8 -74.8039       9 -74.8403      10 -50.0506
      11 -50.1996      12 -49.5464      13 -50.2248      14 -50.1361      15 -50.2039
      16 -50.0929      17 -50.2364      18 -95.8738      19 -95.4557      20 -95.5596
      21 -95.8593      22 -96.0219      23 -95.9942      24 -95.8168      25 -95.7791
      26 -95.6411      27 -95.9755      28 -95.9466      29 -95.5458      30 -95.7245
      31 -95.9807      32 -96.0084      33 -96.1341      34 -95.8908      35 -95.5430
      36 -95.5686      37 -95.9776      38 -95.9810      39 -95.5350      40 -95.9634
      41 -95.6655      42 -95.8246      43 -95.9504      44 -95.4726      45 -95.7227
      46 -95.9704      47 -95.9442      48 -96.1185      49 -95.9682      50 -95.8783
      51 -95.0604      52 -96.0135      53 -95.6743      54 -95.3423      55 -95.9833
      56 -95.6082      57 -95.6962      58 -95.9533      59 -95.8004      60 -95.6384
      61 -95.6276      62 -96.0422      63 -96.1260      64 -95.9446      65 -96.0177
      66 -95.8394      67 -95.3724      68 -96.0150      69 -95.3760      70 -95.8383
      71 -95.9687      72 -95.8588      73 -95.7069      74 -95.8781      75 -95.8350
      76 -95.6473      77 -95.6647      78 -96.0083      79 -96.1284      80 -96.0250
      81-159.2940      82-158.7576      83-159.3564      84-158.7630      85-158.8036
      86-158.8159      87-159.1480      88-158.8137      89-159.3294      90-158.8462
      91-158.7997      92-158.7992      93-159.4164      94-157.8770      95-158.3046
      96-158.5550      97-158.8926      98-158.8820      99-159.4137     100-158.6363
     101-159.1384     102-158.7284     103-158.8776     104-158.8309
```

The point-charge model gives +0.273 eV for the images. Beyond 6.01 Å the 58 far atoms' potentials differ from the model's by +0.042 V, with a scatter of 0.031 V. So E_corr = 0.273 − (−1)(0.042) = +0.315 eV.

E_defect − E_perfect = −940.8092 − (−944.0088) = 3.200 eV.

With the second sampling of k the same atoms gave this.

```
   1 F= -.94080806E+03 E0= -.94080806E+03  d E =-.319466E-30  mag=    71.9999
```

There the difference is −940.8081 − (−944.0068) = 3.199 eV. The error bar is √(0.001² + 0.031² + 0.000²), which is rounded to 0.03 eV.

Against the pure elements, with E_F = 0, E_f = 3.200 + (0.315) + (−5.951) − (−5.676) + (−1)(2.575) = 0.66 ± 0.03 eV. It becomes 0.66 + (0.08) − (−0.36) = 1.10 eV when O-rich and 0.66 + (−1.48) − (−3.46) = 2.65 eV when O-poor.

##### Charge −1, another start

VASP printed this energy after each step of the relaxation, in eV, and then these last iterations.

```
   1 F= -.93805006E+03 E0= -.93805006E+03  d E =-.880549E-19  mag=    72.0000
   1 F= -.93970141E+03 E0= -.93970141E+03  d E =-.939701E+03  mag=    72.0000
   2 F= -.94038498E+03 E0= -.94038498E+03  d E =-.940385E+03  mag=    72.0000
   3 F= -.94045954E+03 E0= -.94045954E+03  d E =-.940460E+03  mag=    72.0000
   4 F= -.94049423E+03 E0= -.94049423E+03  d E =-.940494E+03  mag=    72.0000
   5 F= -.94050029E+03 E0= -.94050029E+03  d E =-.940500E+03  mag=    72.0000
   6 F= -.94050485E+03 E0= -.94050485E+03  d E =-.940505E+03  mag=    72.0000
   7 F= -.94050675E+03 E0= -.94050675E+03  d E =-.940507E+03  mag=    72.0000
   8 F= -.94050779E+03 E0= -.94050779E+03  d E =-.940508E+03  mag=    72.0000
   9 F= -.94050812E+03 E0= -.94050812E+03  d E =-.940508E+03  mag=    72.0000
  10 F= -.94050805E+03 E0= -.94050805E+03  d E =-.940508E+03  mag=    72.0000
  11 F= -.94050850E+03 E0= -.94050850E+03  d E =-.940509E+03  mag=    72.0000
  12 F= -.94050855E+03 E0= -.94050855E+03  d E =-.940509E+03  mag=    72.0000
  13 F= -.94050862E+03 E0= -.94050862E+03  d E =-.940509E+03  mag=    72.0000
   1 F= -.94050884E+03 E0= -.94050884E+03  d E =-.557593E-15  mag=    72.0000

       N       E                     dE             d eps       ncg     rms          rms(c)
...
DAV:   5    -0.940510958437E+03   -0.18294E-02   -0.37746E-02  3195   0.504E-01    0.497E-01
DAV:   6    -0.940510720975E+03    0.23746E-03   -0.38927E-03  3120   0.192E-01    0.341E-01
DAV:   7    -0.940509947199E+03    0.77378E-03   -0.18527E-03  2295   0.147E-01    0.224E-01
DAV:   8    -0.940509204996E+03    0.74220E-03   -0.19558E-03  2490   0.128E-01    0.104E-01
DAV:   9    -0.940508908943E+03    0.29605E-03   -0.80278E-04  1725   0.969E-02    0.110E-01
DAV:  10    -0.940508835136E+03    0.73807E-04   -0.28004E-04  1305   0.812E-02
   1 F= -.94050884E+03 E0= -.94050884E+03  d E =-.557593E-15  mag=    72.0000

  free  energy   TOTEN  =      -940.50883514 eV
  energy  without entropy=     -940.50883514  energy(sigma->0) =     -940.50883514
```

At this charge every ion could keep its nominal one. It started from the perfect crystal's positions, slightly shaken. In 15 steps F fell by 2.46 eV, E0 ended at −940.5088 eV, and the largest force ended at 0.051 eV/Å. The cell's moment is 72.00 μB, against 72.00 without the defect. The relaxation and the second sampling of k took 31 min of wall time on 60 CPU cores.

Its atoms are O 1 to 9, Na 10 to 17, Cl 18 to 80 and Cr 81 to 104. These are the relaxed atoms nearest to the defect, and any others that moved far, with the moments that VASP found in their spheres.

| Atom | From the defect (Å) | Offset x, y, z (Å) | Moved (Å) | Moment (μB) |
|---|---|---|---|---|
| O5 (the defect's) | 0.00 | 0.00 0.00 0.00 | 0.55 | 0.06 |
| Cr99 | 1.83 | 1.10 −0.39 −1.41 | 0.20 | 2.72 |
| Cr89 | 1.83 | 0.76 −0.57 1.57 | 0.21 | 2.71 |
| Cl71 | 2.85 | 2.51 −1.34 0.21 | 0.19 | −0.02 |
| Cl36 | 3.14 | −0.39 −2.65 1.65 | 0.06 | −0.01 |
| Cl43 | 3.15 | −0.01 −2.47 −1.95 | 0.04 | −0.03 |
| Cl76 | 3.18 | 2.27 1.67 −1.47 | 0.06 | −0.02 |
| Cl66 | 3.20 | 1.91 1.50 2.09 | 0.06 | −0.03 |
| Cl48 | 3.21 | −0.25 0.59 −3.14 | 0.19 | −0.03 |
| Cl38 | 3.26 | −0.91 0.35 3.11 | 0.17 | −0.03 |
| Cl39 | 3.80 | −3.60 −1.20 0.22 | 0.07 | −0.03 |
| Cl20 | 3.90 | −0.97 3.39 1.65 | 0.05 | −0.02 |
| Cl28 | 4.11 | −0.61 3.57 −1.93 | 0.05 | −0.04 |
| Cr82 | 4.24 | 0.25 2.37 3.51 | 0.06 | 2.72 |

VASP's levels round the last filled one were these, in eV.

```
 spin component 1
 k-point     1 :       0.2300   -0.2720   -0.3750
  band No.  band energies     occupation
    475       2.4211      1.00000
    476       2.4355      1.00000
    477       2.4542      1.00000
    478       2.4909      1.00000
    479       2.5287      1.00000
    480       3.2587      1.00000
    481       4.2395      0.00000
    482       4.2521      0.00000
    483       4.3024      0.00000
    484       4.3136      0.00000
    485       4.3418      0.00000
    486       4.3731      0.00000
 spin component 2
 k-point     1 :       0.2300   -0.2720   -0.3750
  band No.  band energies     occupation
    403       1.2501      1.00000
    404       1.2987      1.00000
    405       1.3423      1.00000
    406       1.3616      1.00000
    407       1.4501      1.00000
    408       1.8809      1.00000
    409       5.3187      0.00000
    410       5.3640      0.00000
    411       5.3861      0.00000
    412       5.4544      0.00000
    413       5.4617      0.00000
    414       5.5212      0.00000
```

The mean potential at the atoms differs from the perfect cell's so that +0.052 eV is added to each, and the perfect cell's highest filled level, 2.559 eV, is taken away. The shares are from VASP's projections on the atoms.

| Spin | Band | Level (eV) | Filling | Atoms spanned | Largest shares |
|---|---|---|---|---|---|
| up | 480 | 0.75 | 1.00 | 2.8 | O5 52%, Cr99 21%, Cr89 20% |
| up | 481 | 1.73 | 0.00 | 6.8 | Cr95 29%, Cr101 16%, Cr81 14% |
| down | 408 | −0.63 | 1.00 | 2.1 | O5 68%, Cl76 9%, Cr89 5% |
| down | 409 | 2.81 | 0.00 | 5.2 | Cr101 24%, Cr81 23%, Cr95 21% |

VASP's potentials at the atoms were these, in eV.

```
       1 -74.7095       2 -74.8946       3 -74.6869       4 -74.9046       5 -74.1287
       6 -74.8823       7 -74.7333       8 -74.8902       9 -74.6751      10 -50.2408
      11 -50.1640      12 -50.2102      13 -50.0915      14 -50.1950      15 -50.2371
      16 -50.1005      17 -50.1243      18 -96.0452      19 -95.9415      20 -95.4202
      21 -96.1127      22 -95.8859      23 -95.8318      24 -96.0004      25 -95.9159
      26 -95.7875      27 -95.9334      28 -95.7240      29 -95.6156      30 -95.6864
      31 -96.0241      32 -96.0966      33 -95.8886      34 -96.0260      35 -95.9344
      36 -95.0849      37 -96.1165      38 -95.5784      39 -95.9449      40 -95.8888
      41 -95.7699      42 -95.9461      43 -95.3907      44 -95.5924      45 -95.6845
      46 -96.0307      47 -96.0861      48 -95.5844      49 -95.9414      50 -95.7520
      51 -95.6350      52 -95.9199      53 -96.0992      54 -96.0015      55 -95.8280
      56 -96.0484      57 -95.6795      58 -96.0568      59 -95.9067      60 -95.4215
      61 -95.7912      62 -95.8608      63 -95.9028      64 -96.0927      65 -95.9346
      66 -95.4069      67 -95.6216      68 -95.4003      69 -96.1030      70 -95.9813
      71 -95.2518      72 -96.0461      73 -95.6453      74 -96.0459      75 -95.9079
      76 -95.0884      77 -95.7751      78 -95.8899      79 -95.3650      80 -96.0801
      81-159.3840      82-158.6580      83-159.2274      84-158.8039      85-158.8671
      86-158.9036      87-159.3770      88-158.6373      89-158.1300      90-158.7486
      91-158.8698      92-158.9002      93-159.2077      94-158.8970      95-159.3978
      96-158.9122      97-158.5857      98-158.7680      99-158.0925     100-158.8830
     101-159.4024     102-158.9108     103-158.6660     104-158.7649
```

The point-charge model gives +0.273 eV for the images. Beyond 6.01 Å the 62 far atoms' potentials differ from the model's by +0.057 V, with a scatter of 0.050 V. So E_corr = 0.273 − (−1)(0.057) = +0.330 eV.

E_defect − E_perfect = −940.5088 − (−944.0088) = 3.500 eV.

With the second sampling of k the same atoms gave this.

```
   1 F= -.94050781E+03 E0= -.94050781E+03  d E =-.913947E-36  mag=    71.9996
```

There the difference is −940.5078 − (−944.0068) = 3.499 eV. The error bar is √(0.001² + 0.050² + 0.001²), which is rounded to 0.05 eV.

Against the pure elements, with E_F = 0, E_f = 3.500 + (0.330) + (−5.951) − (−5.676) + (−1)(2.575) = 0.98 ± 0.05 eV. It becomes 0.98 + (0.08) − (−0.36) = 1.41 eV when O-rich and 0.98 + (−1.48) − (−3.46) = 2.96 eV when O-poor. The first start shown for this charge has a formation energy lower by 0.315 eV, and that one counts.

##### Its transition levels

Its lowest states cross where E_F = (0.66 − (0.06))/1 = 0.60 eV, from 0 to −1.

### Self-trapping

A carrier can trap itself in the perfect crystal, if the ions' relaxation pays for its confinement. To test that, it's added to the perfect supercell and started on one ion of the kind that makes up its band's edge, which needn't be the best site.

#### An added hole

VASP printed this energy after each step of the relaxation, in eV, and then these last iterations.

```
   1 F= -.94606339E+03 E0= -.94605951E+03  d E =-.775696E-02  mag=    70.9999
   1 F= -.94651122E+03 E0= -.94650728E+03  d E =-.946511E+03  mag=    71.0000
   2 F= -.94653143E+03 E0= -.94652751E+03  d E =-.946531E+03  mag=    71.0000
   3 F= -.94653328E+03 E0= -.94652936E+03  d E =-.946533E+03  mag=    71.0000
   4 F= -.94653376E+03 E0= -.94652982E+03  d E =-.946534E+03  mag=    71.0000
   1 F= -.94653381E+03 E0= -.94652988E+03  d E =-.786098E-02  mag=    71.0000

       N       E                     dE             d eps       ncg     rms          rms(c)
...
DAV:  15    -0.946535220563E+03   -0.23252E-02   -0.28764E-02  3165   0.247E-01    0.101E+00
DAV:  16    -0.946534509808E+03    0.71076E-03   -0.11346E-02  2805   0.211E-01    0.573E-01
DAV:  17    -0.946534332360E+03    0.17745E-03   -0.31679E-03  2670   0.120E-01    0.410E-01
DAV:  18    -0.946534044700E+03    0.28766E-03   -0.41076E-03  1950   0.124E-01    0.370E-01
DAV:  19    -0.946533761819E+03    0.28288E-03   -0.28987E-03  2175   0.113E-01    0.259E-01
DAV:  20    -0.946533807319E+03   -0.45500E-04   -0.14586E-03  1650   0.839E-02
   1 F= -.94653381E+03 E0= -.94652988E+03  d E =-.786098E-02  mag=    71.0000

  free  energy   TOTEN  =      -946.53380732 eV
  energy  without entropy=     -946.52594634  energy(sigma->0) =     -946.52987683
```

It started from the perfect crystal's positions, with the bonds round one or two ions bent to hold the extra charge, slightly shaken. In 6 steps F fell by 0.47 eV, E0 ended at −946.5299 eV, and the largest force ended at 0.037 eV/Å. The cell's moment is 71.00 μB, against 72.00 without the defect. The relaxation and the second sampling of k took 49 min of wall time on 60 CPU cores.

Its atoms are O 1 to 8, Na 9 to 16, Cl 17 to 80 and Cr 81 to 104. None ended more than 0.02 Å from its place in the perfect crystal.

VASP's levels round the last filled one were these, in eV.

```
 spin component 1
 k-point     1 :       0.2300   -0.2720   -0.3750
  band No.  band energies     occupation
    474       2.3825      1.00000
    475       2.3847      1.00000
    476       2.3859      1.00000
    477       2.4146      0.99998
    478       2.4479      0.95939
    479       2.4567      0.86839
    480       2.4859      0.17224
    481       4.4040      0.00000
    482       4.4174      0.00000
    483       4.4457      0.00000
    484       4.4609      0.00000
    485       4.4787      0.00000
 spin component 2
 k-point     1 :       0.2300   -0.2720   -0.3750
  band No.  band energies     occupation
    403       1.0410      1.00000
    404       1.0482      1.00000
    405       1.0525      1.00000
    406       1.0710      1.00000
    407       1.0750      1.00000
    408       1.0911      1.00000
    409       5.5367      0.00000
    410       5.5385      0.00000
    411       5.5473      0.00000
    412       5.5742      0.00000
    413       5.5913      0.00000
    414       5.5969      0.00000
```

The mean potential at the atoms differs from the perfect cell's so that +0.051 eV is added to each, and the perfect cell's highest filled level, 2.559 eV, is taken away. The shares are from VASP's projections on the atoms.

| Spin | Band | Level (eV) | Filling | Atoms spanned | Largest shares |
|---|---|---|---|---|---|
| up | 479 | −0.05 | 0.87 | 21.5 | O2 8%, O8 8%, O3 8% |
| up | 480 | −0.02 | 0.17 | 23.2 | O2 7%, O8 7%, O7 6% |
| down | 408 | −1.42 | 1.00 | 39.8 | O2 7%, O7 5%, O8 4% |
| down | 409 | 3.03 | 0.00 | 5.6 | Cr83 21%, Cr89 21%, Cr99 21% |

The orbital that holds the hole, or part of it, spans 23.2 atoms and lies near the valence band's edge, so the hole has gone to the band. It didn't trap itself from this one start, though another start might find a trapped state.

#### An added electron

VASP printed this energy after each step of the relaxation, in eV, and then these last iterations.

```
   1 F= -.93963675E+03 E0= -.93963585E+03  d E =-.181451E-02  mag=    73.0000
   1 F= -.93979558E+03 E0= -.93979478E+03  d E =-.939796E+03  mag=    73.0000
   2 F= -.93982030E+03 E0= -.93982028E+03  d E =-.939820E+03  mag=    73.0000
   3 F= -.93983440E+03 E0= -.93983440E+03  d E =-.939834E+03  mag=    73.0000
   4 F= -.93984016E+03 E0= -.93984016E+03  d E =-.939840E+03  mag=    73.0000
   5 F= -.93984515E+03 E0= -.93984515E+03  d E =-.939845E+03  mag=    73.0000
   6 F= -.93984724E+03 E0= -.93984724E+03  d E =-.939847E+03  mag=    73.0000
   7 F= -.93984875E+03 E0= -.93984875E+03  d E =-.939849E+03  mag=    73.0000
   8 F= -.93984880E+03 E0= -.93984880E+03  d E =-.939849E+03  mag=    73.0000
   9 F= -.93984986E+03 E0= -.93984986E+03  d E =-.939850E+03  mag=    73.0000
  10 F= -.93985024E+03 E0= -.93985024E+03  d E =-.939850E+03  mag=    73.0000
  11 F= -.93985035E+03 E0= -.93985035E+03  d E =-.939850E+03  mag=    73.0000
  12 F= -.93985044E+03 E0= -.93985044E+03  d E =-.939850E+03  mag=    73.0000
   1 F= -.93985061E+03 E0= -.93985061E+03  d E =-.425360E-12  mag=    73.0000

       N       E                     dE             d eps       ncg     rms          rms(c)
...
DAV:   5    -0.939852509851E+03   -0.32491E-02   -0.55438E-02  3270   0.599E-01    0.596E-01
DAV:   6    -0.939852833841E+03   -0.32399E-03   -0.88660E-03  3630   0.196E-01    0.440E-01
DAV:   7    -0.939851994699E+03    0.83914E-03   -0.18106E-03  2220   0.162E-01    0.289E-01
DAV:   8    -0.939851065426E+03    0.92927E-03   -0.24835E-03  2775   0.133E-01    0.134E-01
DAV:   9    -0.939850728149E+03    0.33728E-03   -0.98589E-04  1950   0.957E-02    0.113E-01
DAV:  10    -0.939850606790E+03    0.12136E-03   -0.26912E-04  1305   0.708E-02
   1 F= -.93985061E+03 E0= -.93985061E+03  d E =-.425360E-12  mag=    73.0000

  free  energy   TOTEN  =      -939.85060679 eV
  energy  without entropy=     -939.85060679  energy(sigma->0) =     -939.85060679
```

It started from the perfect crystal's positions, with the bonds round one or two ions bent to hold the extra charge, slightly shaken. In 14 steps F fell by 0.21 eV, E0 ended at −939.8506 eV, and the largest force ended at 0.036 eV/Å. The cell's moment is 73.00 μB, against 72.00 without the defect. The relaxation and the second sampling of k took 76 min of wall time on 60 CPU cores.

Its atoms are O 1 to 8, Na 9 to 16, Cl 17 to 80 and Cr 81 to 104. These are the relaxed atoms nearest to the carrier, which is placed at the centre of the change in the moments, and any others that moved far, with the moments that VASP found in their spheres.

| Atom | From the carrier (Å) | Offset x, y, z (Å) | Moved (Å) | Moment (μB) |
|---|---|---|---|---|
| Cr81 | 0.01 | 0.00 0.00 0.00 | 0.08 | 3.43 |
| Cl80 | 2.39 | −1.33 0.98 −1.72 | 0.13 | −0.03 |
| Cl23 | 2.39 | 1.20 −0.90 1.86 | 0.08 | −0.03 |
| Cl28 | 2.41 | 1.20 2.08 0.05 | 0.12 | −0.01 |
| Cl75 | 2.44 | −1.11 −2.13 −0.47 | 0.10 | −0.03 |
| Cl70 | 2.58 | −1.76 0.68 1.75 | 0.30 | 0.01 |
| Cl31 | 2.66 | 1.80 −1.05 −1.66 | 0.22 | 0.01 |
| Cr101 | 3.41 | −0.42 −0.22 3.37 | 0.07 | 2.76 |
| Cr85 | 3.46 | −0.05 2.96 −1.80 | 0.02 | 2.72 |
| Cr91 | 3.59 | 0.58 −3.02 −1.85 | 0.05 | 2.73 |
| Na16 | 4.03 | −2.07 −1.24 −3.22 | 0.12 | 0.00 |
| Cl18 | 4.23 | 0.76 1.82 3.74 | 0.04 | −0.04 |
| O5 | 4.26 | −0.31 −2.54 −3.41 | 0.05 | 0.06 |
| Cl59 | 4.28 | −1.70 3.91 −0.37 | 0.04 | −0.04 |

VASP's levels round the last filled one were these, in eV.

```
 spin component 1
 k-point     1 :       0.2300   -0.2720   -0.3750
  band No.  band energies     occupation
    476       2.4708      1.00000
    477       2.6078      1.00000
    478       2.6288      1.00000
    479       2.6660      1.00000
    480       2.8298      1.00000
    481       4.0520      1.00000
    482       4.2926      0.00000
    483       4.3100      0.00000
    484       4.3710      0.00000
    485       4.3724      0.00000
    486       4.4006      0.00000
    487       4.4265      0.00000
 spin component 2
 k-point     1 :       0.2300   -0.2720   -0.3750
  band No.  band energies     occupation
    403       1.2562      1.00000
    404       1.3161      1.00000
    405       1.3670      1.00000
    406       1.4055      1.00000
    407       1.4696      1.00000
    408       1.5310      1.00000
    409       5.3833      0.00000
    410       5.4229      0.00000
    411       5.4504      0.00000
    412       5.5132      0.00000
    413       5.5200      0.00000
    414       5.5883      0.00000
```

The mean potential at the atoms differs from the perfect cell's so that −0.037 eV is added to each, and the perfect cell's highest filled level, 2.559 eV, is taken away. The shares are from VASP's projections on the atoms.

| Spin | Band | Level (eV) | Filling | Atoms spanned | Largest shares |
|---|---|---|---|---|---|
| up | 480 | 0.23 | 1.00 | 1.5 | Cr81 81%, Cl28 8%, Cl70 4% |
| up | 481 | 1.46 | 1.00 | 1.8 | Cr81 74%, Cl70 9%, Cl31 7% |
| up | 482 | 1.70 | 0.00 | 3.6 | Cr83 51%, Cr99 10%, Cr89 6% |
| down | 408 | −1.06 | 1.00 | 3.2 | O5 50%, Cl31 23%, Cr92 4% |
| down | 409 | 2.79 | 0.00 | 5.1 | Cr83 28%, Cr93 23%, Cr89 20% |

VASP's potentials at the atoms were these, in eV.

```
       1 -74.8031       2 -74.7000       3 -74.8087       4 -74.7261       5 -74.5627
       6 -74.8624       7 -74.5498       8 -74.8575       9 -50.1415      10 -49.8555
      11 -50.1576      12 -50.1385      13 -50.1972      14 -50.0408      15 -50.1464
      16 -49.9515      17 -95.8532      18 -95.6388      19 -95.5935      20 -95.7573
      21 -96.0707      22 -95.9163      23 -95.1804      24 -96.0134      25 -95.6127
      26 -95.9966      27 -95.7946      28 -94.7595      29 -95.7169      30 -95.7744
      31 -94.9035      32 -95.9618      33 -95.8864      34 -95.7413      35 -95.5986
      36 -95.9340      37 -96.0801      38 -95.9338      39 -95.7644      40 -96.0121
      41 -95.6366      42 -96.0012      43 -95.8277      44 -95.3003      45 -95.7245
      46 -95.6691      47 -95.7728      48 -96.0071      49 -96.0010      50 -95.9074
      51 -95.4201      52 -96.0790      53 -95.9339      54 -95.7738      55 -95.9377
      56 -95.8778      57 -95.7407      58 -95.8589      59 -95.6314      60 -95.5293
      61 -95.6094      62 -95.9389      63 -96.0039      64 -95.7268      65 -95.9706
      66 -95.8795      67 -95.3222      68 -96.0754      69 -95.7449      70 -94.7045
      71 -95.9006      72 -95.8882      73 -95.7470      74 -95.8694      75 -95.1120
      76 -95.5161      77 -95.5838      78 -95.9527      79 -95.9776      80 -95.3658
      81-155.9106      82-158.8522      83-159.3600      84-158.8701      85-158.4966
      86-158.6404      87-159.1076      88-158.8556      89-159.3499      90-158.8633
      91-158.3633      92-158.6059      93-159.2923      94-158.6698      95-159.1760
      96-158.7279      97-158.7680      98-158.8230      99-159.2878     100-158.6818
     101-158.8353     102-158.7133     103-158.7840     104-158.8282
```

The point-charge model gives +0.273 eV for the images. Beyond 6.01 Å the 60 far atoms' potentials differ from the model's by +0.008 V, with a scatter of 0.036 V. So E_corr = 0.273 − (−1)(0.008) = +0.281 eV.

E_defect − E_perfect = −939.8506 − (−944.0088) = 4.158 eV.

With the second sampling of k the same atoms gave this.

```
   1 F= -.93984997E+03 E0= -.93984997E+03  d E =-.139899E-12  mag=    72.9999
```

There the difference is −939.8500 − (−944.0068) = 4.157 eV. The error bar is √(0.001² + 0.036² + 0.001²), which is rounded to 0.04 eV.

Against a free electron at the band's edge its energy is 4.158 + 0.281 + (−1)(4.362) = +0.08 ± 0.04 eV. A negative value means that it traps itself.

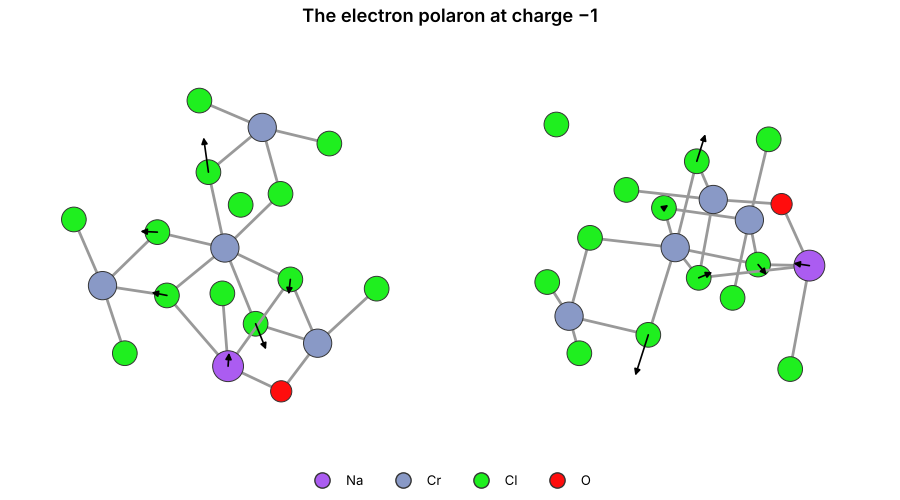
The relaxed atoms within 4.7 Å of the electron polaron at charge −1, in two views. An arrow starts at an atom's new place and shows the move that brought it there, 4 times enlarged, where that is over 0.1 Å.

### All the formation energies

| Defect | Charge | O-rich (eV) | O-poor (eV) | Error bar (eV) |
|---|---|---|---|---|
| Na vacancy | −1 | 0.44 | 1.99 | 0.05 |
| Na interstitial | +1 | 0.94 | −0.61 | 0.05 |
| Na interstitial | 0 | 2.09 | 0.54 | 0.01 |
| Na-on-Cr antisite | −1 | 1.12 | 4.22 | 0.04 |
| Na-on-Cr antisite | −2 | 1.93 | 5.03 | 0.14 |
| Cr vacancy | −1 | 1.40 | 6.05 | 0.06 |
| Cr vacancy | −2 | 2.17 | 6.82 | 0.14 |
| Cr interstitial | +2 | 4.53 | −0.13 | 0.20 |
| Cr interstitial | +1 | 4.67 | 0.01 | 0.08 |
| Cr interstitial | 0 | 5.78 | 1.12 | 0.01 |
| Cr interstitial | −1 | 7.13 | 2.47 | 0.12 |
| Cr-on-Na antisite | +1 | 2.62 | −0.48 | 0.06 |
| Cl vacancy | +1 | 2.14 | 0.59 | 0.06 |
| Cl vacancy | 0 | 2.97 | 1.41 | 0.01 |
| Cl vacancy | −1 | 4.80 | 3.25 | 0.09 |
| Cl interstitial | 0 | 1.90 | 3.45 | 0.01 |
| Cl interstitial | −1 | 2.71 | 4.27 | 0.06 |
| Cl-on-O antisite | +1 | 0.27 | −1.28 | 0.05 |
| Cl-on-O antisite | 0 | 1.24 | −0.31 | 0.01 |
| O vacancy | +1 | 2.95 | −0.15 | 0.04 |
| O vacancy | 0 | 3.26 | 0.16 | 0.01 |
| O vacancy | −1 | 5.00 | 1.89 | 0.11 |
| O interstitial | 0 | 2.20 | 5.31 | 0.01 |
| O interstitial | −1 | 3.29 | 6.39 | 0.07 |
| O interstitial | −2 | 5.25 | 8.36 | 0.25 |
| O-on-Cl antisite | 0 | 0.50 | 2.05 | 0.01 |
| O-on-Cl antisite | −1 | 1.10 | 2.65 | 0.03 |

These are for a Fermi level at the valence band's top, and each grows by its charge times the Fermi level.

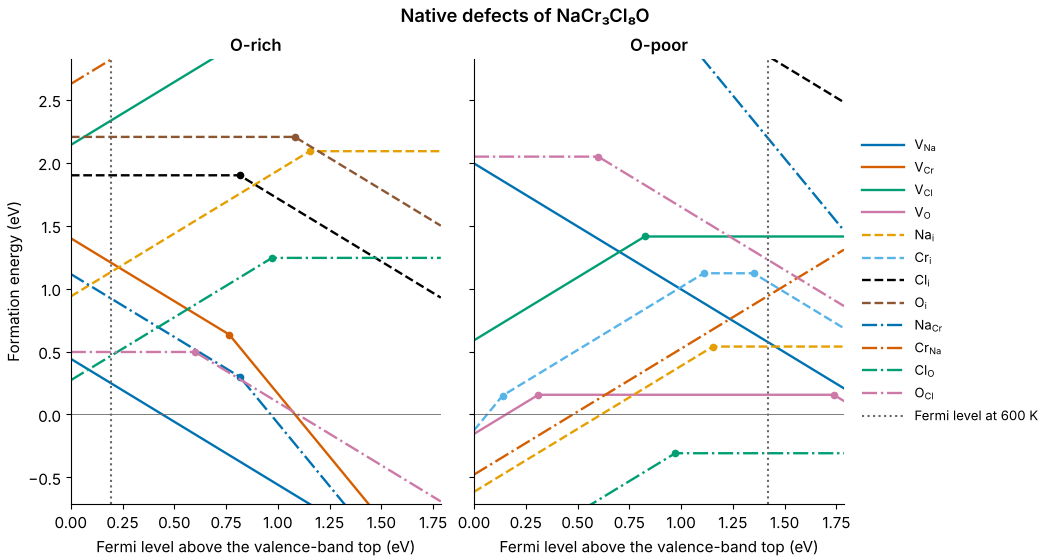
Each defect's formation energy against the Fermi level, in the lowest of the charge states that gave an energy, under O-rich and O-poor conditions. A line's slope is the charge, and a dot is a transition level. Vacancies (V) are solid, interstitials (i) dashed and antisites dash-dotted. The dotted line is the Fermi level at which the undoped crystal is neutral at 600 K. Lines above 2.8 eV or below −0.7 eV are cut off.

| Defect | Transition levels (eV above the valence band's top) |
|---|---|
| Na vacancy | −1 throughout, of the charges tried |
| Na interstitial | (+1/0) at 1.15 ± 0.05 (at 0 the electron is on a host Cr 3.4 Å away) (no energy for charge −1) |
| Na-on-Cr antisite | (−1/−2) at 0.82 ± 0.14 |
| Cr vacancy | (−1/−2) at 0.77 ± 0.15 (doubtful: partly filled orbitals at −1) (no energy for charge −3) |
| Cr interstitial | (+2/+1) at 0.14 ± 0.21; (+1/0) at 1.11 ± 0.08; (0/−1) at 1.35 ± 0.12 (at +1 an electron is on a host Cr 3.5 Å away) (at 0 an electron is on a host Cr 3.6 Å away) (at −1 an electron is on a host Cr 3.6 Å away) |
| Cr-on-Na antisite | only +1 is known (no energy for charge 0) |
| Cl vacancy | (+1/0) at 0.82 ± 0.05 |
| Cl interstitial | (0/−1) at 0.82 ± 0.06 (at 0 an electron is on a host Cr 3.0 Å away) |
| Cl-on-O antisite | (+1/0) at 0.97 ± 0.05 (no energy for charge −1) |
| O vacancy | (+1/0) at 0.31 ± 0.04; (0/−1) at 1.74 ± 0.10 (at −1 an electron is on a host Cr 4.2 Å away) |
| O interstitial | (0/−1) at 1.08 ± 0.07 |
| O-on-Cl antisite | (0/−1) at 0.60 ± 0.03 |

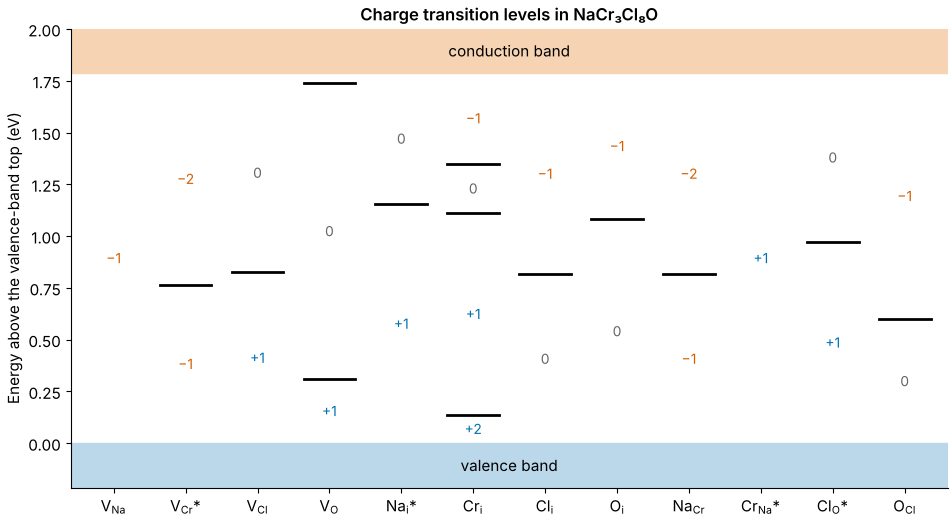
Each defect's transition levels in the gap, as black bars, with the charge that it takes for a Fermi level between them. Only some charges were tried, so a level can be missing, most of all for a dear defect. A defect without a bar keeps one of those charges across the gap, and a range too narrow for a label has none. A star marks one for which some charge gave no energy, so that its levels may be incomplete or misplaced.

### Disorder that keeps the composition

A set of defects that changes neither the composition nor the charge has an energy that depends on no chemical potential or band edge. Its members are far apart, and take the cheapest of their calculated charges that cancel, one for each kind. Where a charge gave no energy, that can force unlikely ones, and the sum is only an upper bound. In its error bar their changes with k add with their signs.

| Set | Defects | Their E_f against the pure elements (eV) | Sum (eV) | For each defect (eV) |
|---|---|---|---|---|
| Cl–O exchange | Cl-on-O antisite at +1, O-on-Cl antisite at −1 | (0.70) + (0.66) | 1.37 ± 0.06 | 0.68 |
| Na Frenkel pair | Na vacancy at −1, Na interstitial at +1 | (4.46) + (−3.08) | 1.38 ± 0.07 | 0.69 |
| Na–Cr exchange | Na-on-Cr antisite at −1, Cr-on-Na antisite at +1 | (4.21) + (−0.47) | 3.74 ± 0.07 | 1.87 |
| Schottky set | 8 × Cl vacancy at +1, 3 × Cr vacancy at −2, Na vacancy at −1, O vacancy at −1 | 8 × (2.06) + 3 × (9.27) + (4.46) + (5.35), with 13 atoms returned to the crystal at −1.930 each | 29.06 ± 0.61 | 2.24 |
| Cl Frenkel pair | Cl vacancy at +1, Cl interstitial at −1 | (2.06) + (2.79) | 4.86 ± 0.09 | 2.43 |
| O Frenkel pair | O vacancy at 0, O interstitial at 0 | (3.62) + (1.85) | 5.46 ± 0.01 | 2.73 |
| Cr Frenkel pair | Cr vacancy at −1, Cr interstitial at +1 | (8.51) + (−2.44) | 6.07 ± 0.11 | 3.03 |

### Equilibrium

A charge state's concentration is its sites per cm³ times exp(−E_f/kT), held below the number of sites, which a defect's charges share, and the Fermi level is where all charges cancel. Different defects don't compete for a site. Only the chosen site and its equivalents are counted. The entropy of vibrations and of spins is left out, as are clusters of defects. Free carriers follow Boltzmann's statistics in one parabolic valley, whose mass comes from the curvatures along x, y and z at the band's very edge. Those are taken from the calculation that relaxed the crystal with no Hubbard term. In a band this undercounts the states, and so the carriers, if there are several valleys, other bands near the edge, or a heavy direction between the axes. For holes the inverse masses along x, y and z are 0.105, 0.199 and 0.042, so the mass is (1² × 9.52 × 5.03 × 23.81)^(1/3) = 10.44, where the first factor is the edge's degeneracy. For electrons the inverse masses along x, y and z are 0.378, 0.304 and 0.136, so the mass is (1² × 2.65 × 3.29 × 7.35)^(1/3) = 4.00, where the first factor is the edge's degeneracy. With a net moment each edge is taken to have one spin, so a band offers (2πmkT/h²)^(3/2) states, which at 600 K is 1.2×10²¹ cm⁻³ for holes and 2.8×10²⁰ cm⁻³ for electrons. The temperatures are chosen to show the trend, and aren't a recipe for growth. The crystal may not survive the higher ones.

#### O-rich

|  | 450 K | 600 K | 750 K | 900 K | E_f at 600 K (eV) |
|---|---|---|---|---|---|
| Fermi level (eV) | 0.19 | 0.19 | 0.20 | 0.20 |  |
| Na vacancy at −1 (cm⁻³) | 5.7×10¹⁸ | 2.9×10¹⁹ | 8.2×10¹⁹ | 1.7×10²⁰ | 0.25 |
| Cl-on-O antisite at +1 (cm⁻³) | 2.5×10¹⁶ | 4.7×10¹⁷ | 2.6×10¹⁸ | 8.0×10¹⁸ | 0.46 |
| O-on-Cl antisite at 0 (cm⁻³) | 1.0×10¹⁶ | 2.5×10¹⁷ | 1.7×10¹⁸ | 6.2×10¹⁸ | 0.50 |
| O-on-Cl antisite at −1 (cm⁻³) | 2.7×10¹¹ | 9.5×10¹³ | 3.4×10¹⁵ | 3.8×10¹⁶ | 0.90 |
| Na-on-Cr antisite at −1 (cm⁻³) | 1.6×10¹¹ | 6.6×10¹³ | 2.5×10¹⁵ | 2.9×10¹⁶ | 0.92 |
| Na interstitial at +1 (cm⁻³) | 8.7×10⁸ | 1.2×10¹² | 8.9×10¹³ | 1.5×10¹⁵ | 1.13 |
| Cr vacancy at −1 (cm⁻³) | 1.1×10⁸ | 2.7×10¹¹ | 3.1×10¹³ | 7.5×10¹⁴ | 1.21 |
| Cl-on-O antisite at 0 (cm⁻³) | 4.4×10⁷ | 1.3×10¹¹ | 1.6×10¹³ | 4.0×10¹⁴ | 1.24 |
| Na-on-Cr antisite at −2 (cm⁻³) | 1.7×10⁴ | 3.8×10⁸ | 1.8×10¹¹ | 1.1×10¹³ | 1.55 |
| Cr vacancy at −2 (cm⁻³) | 4.0×10¹ | 4.1×10⁶ | 4.7×10⁹ | 5.4×10¹¹ | 1.78 |
| Cl interstitial at 0 (cm⁻³) | 2.0×10⁰ | 4.1×10⁵ | 6.4×10⁸ | 8.6×10¹⁰ | 1.90 |
| Na interstitial at 0 (cm⁻³) | under 1 | 1.0×10⁴ | 3.3×10⁷ | 7.3×10⁹ | 2.09 |
| O interstitial at 0 (cm⁻³) | under 1 | 1.1×10³ | 5.7×10⁶ | 1.7×10⁹ | 2.20 |
| Cl vacancy at +1 (cm⁻³) | under 1 | 9.5×10¹ | 7.3×10⁵ | 2.8×10⁸ | 2.33 |
| Free holes (cm⁻³) | 5.7×10¹⁸ | 2.9×10¹⁹ | 7.9×10¹⁹ | 1.6×10²⁰ |  |
| Free electrons (cm⁻³) | 2.4×10² | 1.1×10⁷ | 8.2×10⁹ | 7.2×10¹¹ |  |
| Fermi level after cooling to 300 K (eV) | 0.11 | 0.07 | 0.04 | 0.03 |  |
| Free holes after cooling (cm⁻³) | 5.7×10¹⁸ | 2.9×10¹⁹ | 7.9×10¹⁹ | 1.6×10²⁰ |  |
| Free electrons after cooling (cm⁻³) | under 1 | under 1 | under 1 | under 1 |  |

For example, the Na vacancy at −1 has 3.7×10²¹ sites per cm³, and at 600 K it costs 0.250 eV, where kT is 0.0517 eV. That gives 2.9×10¹⁹ cm⁻³.

The neutrality was solved again 300 times, with each formation energy drawn independently from its error bar. The middle 68% of those put the Fermi level at 600 K at 0.17 to 0.22 eV and the Na vacancy at −1 at 1.8×10¹⁹ to 4.7×10¹⁹ cm⁻³, and after cooling gave 1.7×10¹⁹ to 4.6×10¹⁹ free holes and under 1 free electrons per cm³.

#### O-poor

|  | 450 K | 600 K | 750 K | 900 K | E_f at 600 K (eV) |
|---|---|---|---|---|---|
| Fermi level (eV) | 1.42 | 1.42 | 1.42 | 1.41 |  |
| Cl-on-O antisite at 0 (cm⁻³) | 3.7×10²¹ | 3.7×10²¹ | 3.7×10²¹ | 3.6×10²¹ | −0.31 |
| O vacancy at 0 (cm⁻³) | 6.5×10¹⁹ | 1.7×10²⁰ | 3.0×10²⁰ | 4.4×10²⁰ | 0.16 |
| Cl-on-O antisite at +1 (cm⁻³) | 3.5×10¹⁶ | 6.5×10¹⁷ | 3.8×10¹⁸ | 1.3×10¹⁹ | 0.14 |
| O vacancy at −1 (cm⁻³) | 1.9×10¹⁶ | 3.7×10¹⁷ | 2.1×10¹⁸ | 6.6×10¹⁸ | 0.47 |
| Na interstitial at 0 (cm⁻³) | 3.4×10¹⁵ | 1.1×10¹⁷ | 8.8×10¹⁷ | 3.6×10¹⁸ | 0.54 |
| Na vacancy at −1 (cm⁻³) | 1.4×10¹⁵ | 5.5×10¹⁶ | 4.8×10¹⁷ | 2.0×10¹⁸ | 0.58 |
| Na interstitial at +1 (cm⁻³) | 3.5×10¹² | 6.5×10¹⁴ | 1.5×10¹⁶ | 1.3×10¹⁷ | 0.80 |
| Cr-on-Na antisite at +1 (cm⁻³) | 1.0×10¹¹ | 4.6×10¹³ | 1.9×10¹⁵ | 2.2×10¹⁶ | 0.94 |
| Cr interstitial at −1 (cm⁻³) | 6.4×10⁹ | 5.4×10¹² | 3.0×10¹⁴ | 4.3×10¹⁵ | 1.05 |
| Cr interstitial at 0 (cm⁻³) | 1.0×10⁹ | 1.4×10¹² | 1.1×10¹⁴ | 2.0×10¹⁵ | 1.12 |
| O-on-Cl antisite at −1 (cm⁻³) | 6.8×10⁷ | 1.8×10¹¹ | 2.0×10¹³ | 4.4×10¹⁴ | 1.23 |
| O vacancy at +1 (cm⁻³) | 2.4×10⁷ | 8.5×10¹⁰ | 1.1×10¹³ | 3.0×10¹⁴ | 1.26 |
| Cl vacancy at 0 (cm⁻³) | 5.5×10⁵ | 5.0×10⁹ | 1.2×10¹² | 4.5×10¹³ | 1.41 |
| Cr interstitial at +1 (cm⁻³) | 3.4×10⁵ | 3.6×10⁹ | 9.5×10¹¹ | 4.0×10¹³ | 1.43 |
| Free holes (cm⁻³) | 9.5×10⁴ | 1.4×10⁹ | 5.1×10¹¹ | 2.7×10¹³ |  |
| Free electrons (cm⁻³) | 1.5×10¹⁶ | 2.3×10¹⁷ | 1.3×10¹⁸ | 4.1×10¹⁸ |  |
| Fermi level after cooling to 300 K (eV) | 1.35 | 1.26 | 1.21 | 1.18 |  |
| Free holes after cooling (cm⁻³) | under 1 | under 1 | 2.1×10⁰ | 5.9×10⁰ |  |
| Free electrons after cooling (cm⁻³) | 5.2×10¹² | 1.4×10¹¹ | 1.9×10¹⁰ | 6.8×10⁹ |  |

The neutrality was solved again 300 times, with each formation energy drawn independently from its error bar. The middle 68% of those put the Fermi level at 600 K at 1.36 to 1.45 eV and the Cl-on-O antisite at 0 at 3.7×10²¹ cm⁻³, and after cooling gave under 1 to 1.2×10⁰ free holes and 3.4×10¹⁰ to 9.7×10¹¹ free electrons per cm³.

When O-poor, the Cl-on-O antisite at 0 fills 100% of the sites equivalent to its own at 600 K, which is beyond the dilute limit, so the figures only show that such disorder is easy.

In cooling, each kind of defect keeps the number that it had when hot, and only its charge changes.

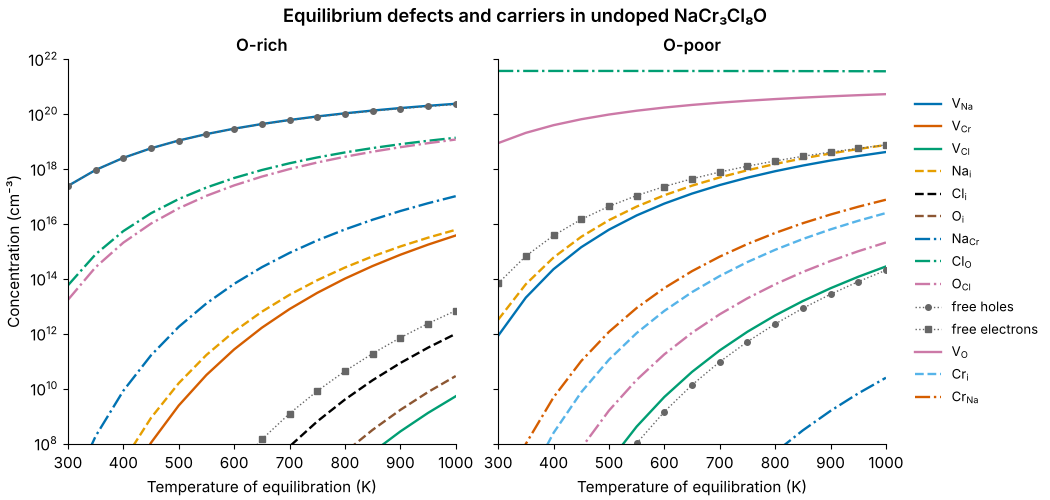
The concentrations of defects, summed over their charge states, and of carriers, if the crystal reaches equilibrium at each temperature. The formation energies and chemical potentials are those at 0 K. Two defects that compensate each other have nearly the same curve, so one can hide the other. What stays below the axis is left out.

#### With the masses of the whole bands

The calculation of the carriers' transport fitted the whole of its own r²SCAN+U bands, and gave density-of-states masses at 300 K of 6.31 for holes and 5.59 for electrons. Such masses change with the temperature, but held at those values they make 2(2πmkT/h²)^(3/2) at 600 K 1.1×10²¹ and 9.4×10²⁰ cm⁻³. Solving the neutrality again with them shows how much the masses matter.

| Condition | Fermi level at 600 K (eV) | Free holes (cm⁻³) | Free electrons (cm⁻³) | Holes after cooling (cm⁻³) | Electrons after cooling (cm⁻³) |
|---|---|---|---|---|---|
| O-rich | 0.19 | 2.8×10¹⁹ | 3.7×10⁷ | 2.8×10¹⁹ | under 1 |
| O-poor | 1.40 | 1.8×10⁹ | 5.6×10¹⁷ | under 1 | 6.3×10¹¹ |

Everything else here keeps the masses at the edges.

### Limits on doping

Doping moves the Fermi level towards a band, which makes the defects of opposite sign cheaper, and it stops where one of them costs nothing. Each limit is taken at the point of the chemical potentials' region that favours it most, which a linear programme finds, and which can lie between corners. For p-type doping that is Δμ = −4.02 eV for Na, −7.11 eV for Cr, 0.08 eV for Cl and −0.36 eV for O. For n-type doping that is Δμ = −2.50 eV for Na, −2.55 eV for Cr, −1.44 eV for Cl and −3.39 eV for O. No native donor forbids p-type doping under the best conditions: the first, the Cl-on-O antisite at +1, would cost nothing only with the Fermi level 0.27 eV inside the band. No native acceptor forbids n-type doping under the best conditions: the first, the Na vacancy at −1 (tied with the O vacancy at −1), would cost nothing only with the Fermi level 0.17 eV inside the band. This says nothing of whether a suitable dopant exists.

### Limits

The supercell has 104 atoms, and a larger one gave no usable comparison. Each kind was calculated on one site, from one start for each charge, except for the few that were started again, where the lowest corrected formation energy counts. Clusters and impurities are left out, so the commonest defect is only that among defects of single atoms. The diagrams, the sets and the equilibrium lack the Na interstitial at −1, Cr vacancy at −3, Cr-on-Na antisite at 0 and Cl-on-O antisite at −1, for which no run reached a usable energy. The error bars cover the k-points, the charge correction and the unfinished relaxation, and leave out the cell's size, the functional and any lower minimum that no start found. The gap of 1.79 eV is that of r²SCAN+rVV10+U, against 2.86 eV in HSE06, and the free carriers and doping limits depend on it. Charges beyond those listed weren't tried. Semilocal DFT tends to bind holes on anions too weakly. The filling of the shells with U wasn't controlled, so part of an energy's change with k may be a change of filling. Spin–orbit coupling is left out. The balance between an ion's charges, and so the levels and chemical potentials, depends on U. The ions' moments start parallel. A Hubbard term is added, with U − J = 2.2 eV on the d shell of Cr (fitted so that the shell has HSE06's moment), in the crystal and in every phase that holds that element.

